# Simulated properties of CaAlSClO, polymorph S2 (part 3 of 4)

The nominal charges in CaAlSClO are Ca +2, Al +3, S -2, Cl -1 and O -2. A structure search gave the polymorphs and their orderings their names. “The learned potential” is the interatomic potential of that search. PET-MAD and PET-OMat are open learned potentials, and are named wherever they're used. Our DFT code, like VASP, is a plane-wave DFT code. These logs supplement a report on the compound, whose other calculations supply the inputs that aren't derived here.

## Molecular dynamics of CaAlSClO, polymorph S2

Classical molecular dynamics in a learned interatomic potential, by velocity Verlet with stochastic rescaling of the velocities and of the cell, which sample the constant-temperature, constant-pressure ensemble. It asks whether the structure survives heat, where it melts, and how its atoms move. The nuclei are classical, which overstates the heat capacity and the expansion of light or stiffly bound atoms near room temperature, and understates their motion. The potential has no explicit electrons. The runs last tens of picoseconds in small boxes, so surviving them shows that nothing happens quickly, and says nothing of slow decomposition.

### The box

Relaxed again in the learned potential, the cell has 60 atoms, with a = 7.381, b = 11.363 and c = 15.717 Å, α = 96.8°, β = 97.9° and γ = 102.3°. Its volume is 21.019 Å³ per atom, 0.3% more than in r²SCAN+rVV10. This is the smallest cell with its shortest edges, and all directions below refer to it.

| Atom | Element | x | y | z |
| --- | --- | --- | --- | --- |
| 1 | O | 0.7316 | 0.3463 | 0.9553 |
| 2 | O | 0.7538 | 0.8587 | 0.0151 |
| 3 | O | 0.0882 | 0.7747 | 0.0316 |
| 4 | O | 0.0673 | 0.2647 | 0.9750 |
| 5 | O | 0.4084 | 0.6823 | 0.9781 |
| 6 | O | 0.4192 | 0.1909 | 0.0064 |
| 7 | O | 0.7383 | 0.1023 | 0.9997 |
| 8 | O | 0.7311 | 0.5995 | 0.9749 |
| 9 | O | 0.0715 | 0.0175 | 0.9817 |
| 10 | O | 0.0827 | 0.5254 | 0.0132 |
| 11 | O | 0.4125 | 0.4368 | 0.0128 |
| 12 | O | 0.3932 | 0.9255 | 0.9794 |
| 13 | Al | 0.0043 | 0.9083 | 0.0546 |
| 14 | Al | 0.9241 | 0.1116 | 0.9380 |
| 15 | Al | 0.9500 | 0.6317 | 0.0521 |
| 16 | Al | 0.9706 | 0.3879 | 0.9369 |
| 17 | Al | 0.6706 | 0.2421 | 0.0305 |
| 18 | Al | 0.5823 | 0.4481 | 0.9381 |
| 19 | Al | 0.6239 | 0.9700 | 0.0405 |
| 20 | Al | 0.6321 | 0.7217 | 0.9400 |
| 21 | Al | 0.3355 | 0.5723 | 0.0466 |
| 22 | Al | 0.2450 | 0.7740 | 0.9528 |
| 23 | Al | 0.2918 | 0.2975 | 0.0470 |
| 24 | Al | 0.2967 | 0.0461 | 0.9465 |
| 25 | S | 0.8236 | 0.0864 | 0.7992 |
| 26 | S | 0.0583 | 0.9827 | 0.1912 |
| 27 | S | 0.9771 | 0.4050 | 0.8011 |
| 28 | S | 0.9033 | 0.6595 | 0.1863 |
| 29 | S | 0.4515 | 0.4209 | 0.8041 |
| 30 | S | 0.8091 | 0.3543 | 0.1488 |
| 31 | S | 0.5767 | 0.7649 | 0.8082 |
| 32 | S | 0.6041 | 0.0224 | 0.1741 |
| 33 | S | 0.0492 | 0.7095 | 0.8362 |
| 34 | S | 0.4208 | 0.6511 | 0.1817 |
| 35 | S | 0.2732 | 0.0471 | 0.8096 |
| 36 | S | 0.2950 | 0.3038 | 0.1859 |
| 37 | Cl | 0.6981 | 0.8519 | 0.5982 |
| 38 | Cl | 0.0041 | 0.8562 | 0.3949 |
| 39 | Cl | 0.1761 | 0.2115 | 0.3894 |
| 40 | Cl | 0.0166 | 0.5515 | 0.3944 |
| 41 | Cl | 0.8691 | 0.2071 | 0.5918 |
| 42 | Cl | 0.8619 | 0.5139 | 0.5950 |
| 43 | Cl | 0.3421 | 0.4553 | 0.5969 |
| 44 | Cl | 0.5024 | 0.9234 | 0.3619 |
| 45 | Cl | 0.3783 | 0.1415 | 0.6246 |
| 46 | Cl | 0.5325 | 0.6094 | 0.3917 |
| 47 | Cl | 0.1675 | 0.7853 | 0.6300 |
| 48 | Cl | 0.7121 | 0.2809 | 0.3575 |
| 49 | Ca | 0.2256 | 0.7171 | 0.3102 |
| 50 | Ca | 0.1389 | 0.2245 | 0.7347 |
| 51 | Ca | 0.8586 | 0.7042 | 0.4994 |
| 52 | Ca | 0.0181 | 0.3600 | 0.4885 |
| 53 | Ca | 0.9445 | 0.1990 | 0.2360 |
| 54 | Ca | 0.2440 | 0.5856 | 0.7377 |
| 55 | Ca | 0.3945 | 0.1123 | 0.2832 |
| 56 | Ca | 0.6514 | 0.3490 | 0.6789 |
| 57 | Ca | 0.6275 | 0.4834 | 0.2494 |
| 58 | Ca | 0.9324 | 0.8697 | 0.7506 |
| 59 | Ca | 0.7398 | 0.8433 | 0.2499 |
| 60 | Ca | 0.4863 | 0.9545 | 0.7055 |

It was repeated 2×2×1 times, which gives 240 atoms and a box 14.2 Å wide at its narrowest. The time step was 2 fs, set by the lightest atom.

### Heating until it flows

Three independent runs began at 100 K and were heated at 20 K/ps at zero pressure, with the cell free to change size and shape. The first run's table has every element. Each row is a mean over 2 ps. An element's order is the projection of its 20 strongest Bragg amplitudes on those of the crystal at rest, Re Σ F(hkl) F₀(hkl)* / Σ |F₀(hkl)|². Vibration lowers it gently, and melting takes it to 0. Its move is the mean squared shift, in Å², of its atoms' mean positions since two rows before. The order counts as lost from where its mean over the atoms stays under 0.25, which sliding layers or turning groups can bring about too. The box flows from where every element's move stays over 1.5 Å².

| T (K) | Enthalpy (meV/atom) | V (Å³/atom) | O order | Al order | S order | Cl order | Ca order | Mean order | O move | Al move | S move | Cl move | Ca move |
| --- | --- | --- | --- | --- | --- | --- | --- | --- | --- | --- | --- | --- | --- |
| 120 | 0.0 | 21.131 | 1.00 | 1.00 | 0.99 | 0.98 | 0.98 | 0.99 | 0.00 | 0.00 | 0.00 | 0.00 | 0.00 |
| 160 | 9.1 | 21.188 | 0.99 | 0.99 | 0.98 | 0.98 | 0.98 | 0.98 | 0.00 | 0.00 | 0.00 | 0.00 | 0.00 |
| 200 | 21.2 | 21.107 | 0.99 | 0.99 | 0.99 | 0.97 | 0.97 | 0.98 | 0.00 | 0.00 | 0.00 | 0.00 | 0.00 |
| 240 | 28.3 | 21.137 | 0.99 | 0.99 | 0.98 | 0.96 | 0.97 | 0.98 | 0.00 | 0.00 | 0.00 | 0.00 | 0.00 |
| 280 | 40.6 | 21.163 | 0.99 | 0.99 | 0.97 | 0.95 | 0.95 | 0.97 | 0.00 | 0.00 | 0.00 | 0.01 | 0.01 |
| 320 | 50.0 | 21.208 | 0.99 | 0.99 | 0.97 | 0.94 | 0.95 | 0.97 | 0.00 | 0.00 | 0.00 | 0.01 | 0.00 |
| 360 | 63.6 | 21.245 | 0.99 | 0.99 | 0.96 | 0.93 | 0.93 | 0.96 | 0.00 | 0.00 | 0.00 | 0.01 | 0.00 |
| 400 | 69.2 | 21.377 | 0.98 | 0.98 | 0.97 | 0.94 | 0.94 | 0.96 | 0.00 | 0.00 | 0.00 | 0.01 | 0.00 |
| 440 | 83.0 | 21.223 | 0.98 | 0.98 | 0.97 | 0.93 | 0.94 | 0.96 | 0.00 | 0.00 | 0.00 | 0.01 | 0.01 |
| 480 | 94.1 | 21.424 | 0.98 | 0.98 | 0.97 | 0.93 | 0.94 | 0.96 | 0.00 | 0.00 | 0.00 | 0.00 | 0.00 |
| 520 | 102.0 | 21.425 | 0.98 | 0.98 | 0.97 | 0.92 | 0.93 | 0.96 | 0.00 | 0.00 | 0.00 | 0.01 | 0.00 |
| 560 | 111.2 | 21.357 | 0.98 | 0.98 | 0.96 | 0.93 | 0.93 | 0.96 | 0.00 | 0.00 | 0.00 | 0.00 | 0.00 |
| 600 | 122.5 | 21.301 | 0.98 | 0.98 | 0.95 | 0.89 | 0.93 | 0.95 | 0.00 | 0.00 | 0.01 | 0.01 | 0.01 |
| 640 | 139.6 | 21.484 | 0.98 | 0.98 | 0.95 | 0.89 | 0.90 | 0.94 | 0.00 | 0.00 | 0.01 | 0.01 | 0.01 |
| 680 | 149.1 | 21.609 | 0.97 | 0.97 | 0.92 | 0.89 | 0.88 | 0.93 | 0.00 | 0.00 | 0.01 | 0.02 | 0.02 |
| 720 | 155.5 | 21.377 | 0.97 | 0.97 | 0.92 | 0.88 | 0.89 | 0.93 | 0.00 | 0.00 | 0.00 | 0.01 | 0.01 |
| 760 | 162.9 | 21.546 | 0.97 | 0.97 | 0.94 | 0.88 | 0.90 | 0.93 | 0.00 | 0.00 | 0.01 | 0.01 | 0.02 |
| 800 | 180.2 | 21.737 | 0.97 | 0.97 | 0.93 | 0.85 | 0.87 | 0.92 | 0.00 | 0.00 | 0.01 | 0.02 | 0.01 |
| 840 | 187.8 | 21.731 | 0.97 | 0.96 | 0.94 | 0.86 | 0.90 | 0.93 | 0.00 | 0.00 | 0.01 | 0.02 | 0.02 |
| 880 | 202.7 | 21.578 | 0.97 | 0.97 | 0.95 | 0.82 | 0.88 | 0.92 | 0.00 | 0.00 | 0.01 | 0.04 | 0.03 |
| 920 | 211.3 | 21.790 | 0.96 | 0.96 | 0.91 | 0.82 | 0.85 | 0.90 | 0.00 | 0.00 | 0.01 | 0.01 | 0.01 |
| 960 | 219.2 | 21.838 | 0.96 | 0.96 | 0.92 | 0.83 | 0.85 | 0.91 | 0.00 | 0.00 | 0.01 | 0.04 | 0.02 |
| 1000 | 235.9 | 21.868 | 0.96 | 0.95 | 0.91 | 0.81 | 0.83 | 0.89 | 0.00 | 0.00 | 0.01 | 0.02 | 0.01 |
| 1040 | 248.9 | 21.737 | 0.96 | 0.95 | 0.88 | 0.79 | 0.82 | 0.88 | 0.00 | 0.00 | 0.02 | 0.06 | 0.04 |
| 1080 | 277.7 | 21.872 | 0.96 | 0.96 | 0.90 | 0.74 | 0.79 | 0.87 | 0.01 | 0.00 | 0.02 | 0.11 | 0.15 |
| 1120 | 281.4 | 22.005 | 0.95 | 0.95 | 0.91 | 0.71 | 0.79 | 0.86 | 0.00 | 0.00 | 0.03 | 0.13 | 0.13 |
| 1160 | 285.3 | 22.066 | 0.95 | 0.95 | 0.91 | 0.61 | 0.66 | 0.82 | 0.01 | 0.01 | 0.06 | 0.55 | 0.68 |
| 1200 | 308.0 | 21.891 | 0.95 | 0.95 | 0.90 | 0.39 | 0.49 | 0.74 | 0.01 | 0.01 | 0.10 | 1.90 | 1.15 |
| 1240 | 331.7 | 21.947 | 0.95 | 0.95 | 0.90 | 0.24 | 0.36 | 0.68 | 0.02 | 0.01 | 0.11 | 4.01 | 1.70 |
| 1280 | 335.9 | 22.146 | 0.95 | 0.95 | 0.90 | 0.23 | 0.36 | 0.68 | 0.01 | 0.01 | 0.09 | 4.12 | 1.49 |
| 1320 | 341.9 | 22.117 | 0.95 | 0.94 | 0.88 | 0.22 | 0.30 | 0.66 | 0.02 | 0.02 | 0.06 | 3.82 | 1.35 |
| 1360 | 363.6 | 22.275 | 0.95 | 0.94 | 0.88 | 0.24 | 0.31 | 0.66 | 0.01 | 0.01 | 0.05 | 4.32 | 1.78 |
| 1400 | 382.4 | 22.386 | 0.94 | 0.93 | 0.84 | 0.26 | 0.31 | 0.66 | 0.03 | 0.03 | 0.14 | 6.68 | 2.76 |
| 1440 | 372.4 | 22.150 | 0.94 | 0.94 | 0.84 | 0.22 | 0.33 | 0.65 | 0.03 | 0.03 | 0.12 | 6.19 | 2.02 |
| 1480 | 407.0 | 22.524 | 0.94 | 0.93 | 0.82 | 0.21 | 0.31 | 0.64 | 0.02 | 0.02 | 0.08 | 5.97 | 2.49 |
| 1520 | 398.7 | 22.426 | 0.93 | 0.92 | 0.81 | 0.24 | 0.32 | 0.64 | 0.03 | 0.04 | 0.15 | 7.85 | 3.51 |
| 1560 | 415.5 | 22.438 | 0.94 | 0.94 | 0.83 | 0.16 | 0.30 | 0.63 | 0.01 | 0.01 | 0.09 | 7.90 | 2.80 |
| 1600 | 434.1 | 22.784 | 0.93 | 0.93 | 0.79 | 0.23 | 0.30 | 0.63 | 0.03 | 0.03 | 0.08 | 7.60 | 1.18 |
| 1640 | 454.1 | 22.834 | 0.91 | 0.90 | 0.78 | 0.23 | 0.29 | 0.62 | 0.04 | 0.10 | 0.12 | 9.40 | 1.57 |
| 1680 | 483.0 | 22.715 | 0.89 | 0.85 | 0.70 | 0.19 | 0.26 | 0.58 | 0.03 | 0.20 | 0.14 | 8.67 | 2.31 |
| 1720 | 485.0 | 23.080 | 0.92 | 0.90 | 0.74 | 0.19 | 0.26 | 0.60 | 0.02 | 0.07 | 0.11 | 11.64 | 3.98 |
| 1760 | 496.6 | 22.930 | 0.89 | 0.87 | 0.75 | 0.25 | 0.27 | 0.60 | 0.03 | 0.30 | 0.16 | 12.20 | 4.79 |
| 1800 | 506.1 | 23.214 | 0.88 | 0.86 | 0.72 | 0.19 | 0.26 | 0.58 | 0.07 | 0.31 | 0.20 | 11.64 | 2.59 |
| 1840 | 531.0 | 23.150 | 0.87 | 0.84 | 0.68 | 0.21 | 0.26 | 0.57 | 0.08 | 0.14 | 0.24 | 13.11 | 4.49 |
| 1880 | 567.1 | 23.215 | 0.83 | 0.75 | 0.65 | 0.15 | 0.21 | 0.52 | 0.07 | 0.32 | 0.40 | 14.16 | 5.66 |
| 1920 | 555.0 | 23.372 | 0.81 | 0.74 | 0.60 | 0.18 | 0.19 | 0.50 | 0.23 | 0.38 | 0.45 | 24.38 | 8.29 |
| 1960 | 546.6 | 22.812 | 0.79 | 0.67 | 0.54 | 0.22 | 0.19 | 0.48 | 0.21 | 0.26 | 0.55 | 14.92 | 3.95 |
| 2000 | 593.8 | 23.096 | 0.78 | 0.61 | 0.55 | 0.19 | 0.20 | 0.47 | 0.18 | 0.51 | 0.42 | 8.33 | 3.29 |
| 2040 | 600.1 | 23.860 | 0.69 | 0.49 | 0.47 | 0.15 | 0.12 | 0.38 | 0.36 | 0.81 | 0.79 | 13.23 | 6.24 |
| 2080 | 639.8 | 24.233 | 0.67 | 0.45 | 0.34 | 0.12 | 0.13 | 0.34 | 0.29 | 0.99 | 1.16 | 18.85 | 7.21 |
| 2120 | 636.3 | 23.937 | 0.54 | 0.31 | 0.19 | 0.11 | 0.09 | 0.25 | 0.88 | 1.12 | 2.15 | 18.60 | 5.71 |
| 2160 | 695.2 | 23.958 | 0.38 | 0.20 | 0.17 | 0.08 | 0.08 | 0.18 | 0.85 | 1.38 | 1.90 | 13.31 | 6.60 |
| 2200 | 713.7 | 24.189 | 0.33 | 0.21 | 0.15 | 0.06 | 0.01 | 0.15 | 1.38 | 2.00 | 2.55 | 16.89 | 6.88 |
| 2240 | 702.0 | 24.023 | 0.14 | 0.11 | 0.03 | 0.05 | 0.03 | 0.07 | 2.21 | 3.28 | 4.39 | 20.14 | 10.55 |
| 2280 | 743.1 | 24.984 | 0.02 | 0.05 | 0.00 | 0.07 | 0.02 | 0.03 | 2.55 | 3.11 | 6.17 | 18.76 | 12.16 |
| 2320 | 767.6 | 25.410 | 0.05 | 0.02 | 0.02 | 0.04 | 0.01 | 0.03 | 2.76 | 3.20 | 5.88 | 21.78 | 16.21 |
| 2360 | 790.2 | 24.830 | 0.04 | 0.05 | 0.01 | 0.03 | 0.02 | 0.03 | 2.90 | 3.79 | 6.91 | 22.66 | 13.32 |
| 2400 | 821.2 | 25.041 | 0.05 | 0.06 | 0.05 | 0.02 | 0.01 | 0.04 | 3.79 | 3.77 | 7.93 | 17.31 | 13.62 |

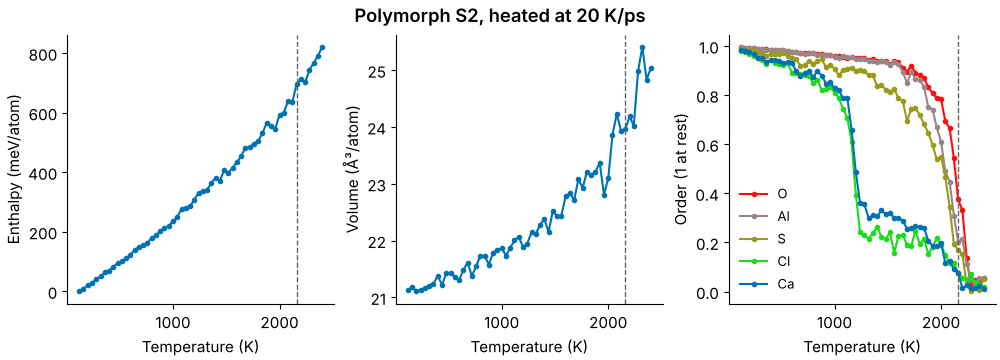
The enthalpy (from the first point), volume and each element's order as polymorph S2 is heated at 20 K/ps in the learned potential. The dashed line, at 2160 K, is where the order's mean over the atoms falls under 0.25 for good.

Heated at 20 K/ps, the crystal lost its order at about 2160 K, and all its atoms flowed from about 2240 K. A perfect crystal with no surface superheats at this rate, so it would melt below where it flowed.

Another run, with the order's mean over the atoms, and the least move among the elements:

| T (K) | Enthalpy (meV/atom) | V (Å³/atom) | Mean order | Move |
| --- | --- | --- | --- | --- |
| 120 | 0.0 | 21.133 | 0.99 | 0.00 |
| 160 | 11.6 | 21.201 | 0.99 | 0.00 |
| 200 | 22.8 | 21.247 | 0.98 | 0.00 |
| 240 | 34.2 | 21.119 | 0.98 | 0.00 |
| 280 | 43.4 | 21.154 | 0.98 | 0.00 |
| 320 | 54.4 | 21.239 | 0.97 | 0.00 |
| 360 | 62.4 | 21.339 | 0.97 | 0.00 |
| 400 | 72.4 | 21.248 | 0.96 | 0.00 |
| 440 | 83.7 | 21.298 | 0.96 | 0.00 |
| 480 | 97.6 | 21.344 | 0.95 | 0.00 |
| 520 | 104.0 | 21.463 | 0.95 | 0.00 |
| 560 | 122.7 | 21.565 | 0.94 | 0.00 |
| 600 | 140.7 | 21.572 | 0.94 | 0.00 |
| 640 | 139.9 | 21.381 | 0.94 | 0.00 |
| 680 | 149.2 | 21.532 | 0.93 | 0.00 |
| 720 | 160.3 | 21.394 | 0.93 | 0.00 |
| 760 | 167.6 | 21.468 | 0.92 | 0.00 |
| 800 | 180.5 | 21.578 | 0.91 | 0.00 |
| 840 | 198.0 | 21.732 | 0.91 | 0.00 |
| 880 | 205.8 | 21.507 | 0.91 | 0.00 |
| 920 | 221.7 | 21.749 | 0.90 | 0.00 |
| 960 | 223.1 | 21.817 | 0.91 | 0.00 |
| 1000 | 226.4 | 21.913 | 0.90 | 0.00 |
| 1040 | 249.8 | 22.013 | 0.90 | 0.00 |
| 1080 | 260.3 | 21.958 | 0.87 | 0.00 |
| 1120 | 271.0 | 21.916 | 0.85 | 0.01 |
| 1160 | 285.0 | 22.135 | 0.88 | 0.00 |
| 1200 | 304.0 | 22.168 | 0.86 | 0.01 |
| 1240 | 305.0 | 22.079 | 0.83 | 0.01 |
| 1280 | 318.6 | 22.321 | 0.80 | 0.01 |
| 1320 | 342.4 | 22.240 | 0.75 | 0.02 |
| 1360 | 355.0 | 22.197 | 0.70 | 0.02 |
| 1400 | 369.1 | 21.912 | 0.66 | 0.02 |
| 1440 | 383.8 | 22.489 | 0.63 | 0.03 |
| 1480 | 387.7 | 22.579 | 0.64 | 0.02 |
| 1520 | 408.8 | 22.492 | 0.63 | 0.02 |
| 1560 | 431.5 | 22.589 | 0.63 | 0.01 |
| 1600 | 443.6 | 22.376 | 0.61 | 0.02 |
| 1640 | 447.8 | 22.526 | 0.61 | 0.02 |
| 1680 | 468.7 | 22.851 | 0.62 | 0.04 |
| 1720 | 472.4 | 22.941 | 0.63 | 0.03 |
| 1760 | 502.4 | 22.804 | 0.60 | 0.02 |
| 1800 | 500.0 | 22.558 | 0.61 | 0.03 |
| 1840 | 524.7 | 23.058 | 0.53 | 0.09 |
| 1880 | 569.8 | 23.284 | 0.44 | 0.31 |
| 1920 | 577.1 | 23.955 | 0.36 | 0.95 |
| 1960 | 622.2 | 23.925 | 0.25 | 0.77 |
| 2000 | 633.1 | 23.633 | 0.18 | 1.20 |
| 2040 | 642.1 | 23.987 | 0.11 | 2.06 |
| 2080 | 668.5 | 24.587 | 0.07 | 1.55 |
| 2120 | 686.3 | 24.843 | 0.06 | 1.98 |
| 2160 | 716.8 | 24.549 | 0.06 | 3.33 |
| 2200 | 699.0 | 24.461 | 0.06 | 3.36 |

Another run, with the order's mean over the atoms, and the least move among the elements:

| T (K) | Enthalpy (meV/atom) | V (Å³/atom) | Mean order | Move |
| --- | --- | --- | --- | --- |
| 120 | 0.0 | 21.095 | 0.99 | 0.00 |
| 160 | 9.6 | 21.093 | 0.99 | 0.00 |
| 200 | 20.3 | 21.030 | 0.98 | 0.00 |
| 240 | 32.0 | 21.207 | 0.98 | 0.00 |
| 280 | 39.9 | 21.237 | 0.98 | 0.00 |
| 320 | 53.9 | 21.238 | 0.97 | 0.00 |
| 360 | 61.5 | 21.163 | 0.97 | 0.00 |
| 400 | 71.2 | 21.363 | 0.96 | 0.00 |
| 440 | 81.5 | 21.347 | 0.96 | 0.00 |
| 480 | 94.3 | 21.389 | 0.95 | 0.00 |
| 520 | 104.9 | 21.427 | 0.93 | 0.00 |
| 560 | 119.7 | 21.548 | 0.93 | 0.00 |
| 600 | 131.8 | 21.590 | 0.93 | 0.00 |
| 640 | 141.6 | 21.542 | 0.92 | 0.00 |
| 680 | 155.7 | 21.694 | 0.91 | 0.00 |
| 720 | 166.6 | 21.739 | 0.93 | 0.00 |
| 760 | 168.9 | 21.628 | 0.93 | 0.00 |
| 800 | 186.8 | 21.574 | 0.92 | 0.00 |
| 840 | 190.5 | 21.552 | 0.92 | 0.00 |
| 880 | 189.2 | 21.707 | 0.93 | 0.00 |
| 920 | 209.1 | 21.833 | 0.91 | 0.00 |
| 960 | 225.9 | 21.807 | 0.90 | 0.00 |
| 1000 | 244.4 | 21.887 | 0.88 | 0.00 |
| 1040 | 264.8 | 22.130 | 0.89 | 0.00 |
| 1080 | 272.9 | 21.953 | 0.88 | 0.00 |
| 1120 | 275.5 | 22.088 | 0.89 | 0.00 |
| 1160 | 281.6 | 21.801 | 0.88 | 0.00 |
| 1200 | 294.3 | 22.186 | 0.86 | 0.00 |
| 1240 | 309.3 | 22.315 | 0.85 | 0.00 |
| 1280 | 320.9 | 22.261 | 0.86 | 0.00 |
| 1320 | 333.1 | 22.126 | 0.85 | 0.01 |
| 1360 | 366.7 | 22.084 | 0.81 | 0.01 |
| 1400 | 370.9 | 22.232 | 0.75 | 0.01 |
| 1440 | 384.7 | 22.674 | 0.71 | 0.01 |
| 1480 | 388.6 | 22.279 | 0.73 | 0.01 |
| 1520 | 412.2 | 22.411 | 0.69 | 0.01 |
| 1560 | 418.5 | 22.420 | 0.62 | 0.02 |
| 1600 | 415.7 | 22.464 | 0.63 | 0.02 |
| 1640 | 446.6 | 22.668 | 0.62 | 0.02 |
| 1680 | 458.2 | 22.789 | 0.60 | 0.03 |
| 1720 | 471.4 | 22.586 | 0.59 | 0.03 |
| 1760 | 477.1 | 22.416 | 0.59 | 0.02 |
| 1800 | 473.6 | 22.467 | 0.60 | 0.03 |
| 1840 | 510.9 | 22.531 | 0.59 | 0.04 |
| 1880 | 532.6 | 23.155 | 0.58 | 0.03 |
| 1920 | 564.3 | 23.110 | 0.54 | 0.06 |
| 1960 | 572.9 | 23.407 | 0.51 | 0.05 |
| 2000 | 587.8 | 23.301 | 0.52 | 0.09 |
| 2040 | 624.0 | 23.599 | 0.47 | 0.06 |
| 2080 | 606.6 | 23.498 | 0.44 | 0.18 |
| 2120 | 619.6 | 23.449 | 0.36 | 0.41 |
| 2160 | 647.0 | 23.758 | 0.32 | 0.42 |
| 2200 | 714.7 | 24.186 | 0.23 | 0.93 |
| 2240 | 739.7 | 24.525 | 0.11 | 2.42 |
| 2280 | 739.4 | 24.390 | 0.03 | 2.97 |
| 2320 | 751.1 | 25.051 | 0.06 | 3.47 |
| 2360 | 798.8 | 25.036 | 0.04 | 3.70 |
| 2400 | 814.4 | 24.958 | 0.05 | 4.19 |

Read in the same way, the runs give:

| Run | Order lost (K) | Flows (K) |
| --- | --- | --- |
| 1 | 2160 | 2240 |
| 2 | 2000 | 2040 |
| 3 | 2200 | 2240 |

Over 3 independent heating runs the order was lost at 2120 ± 61 K. That error is the runs' scatter, and leaves out the potential's own. It is the standard error of the mean, or half the step between rows if that is larger.

### The crystal beside its own melt

A second copy of the box was melted, and cooled to 1560 K. That melt and the crystal were each followed there for 8 ps at zero pressure. The enthalpy is from the crystal at rest. Errors are from five blocks, and are doubled, since blocks so short are correlated.

|  | Enthalpy (meV/atom) | V (Å³/atom) |
| --- | --- | --- |
| Crystal | 453.6 ± 7.1 | 22.564 ± 0.071 |
| Melt | 538.7 ± 13.8 | 23.103 ± 0.145 |

So the heat of melting at that temperature is 538.7 − 453.6 = 85 ± 16 meV per atom, and the volume changes by 23.103/22.564 − 1 = 2%. A melt that is thick at that temperature may not have had time to settle, which those errors leave out.

A surface takes away the barrier to melting, so such a melt was stacked on a slab of the crystal 31.1 Å thick, cut across the c axis where that leaves the least dipole. That gave 720 atoms, 47.9 Å long, with two interfaces of 347 Å². Copies settled for 4 ps at each temperature and then ran for 40 ps at zero pressure. Melting takes up heat and freezing gives it out, so the enthalpy shows which side grows. The table has it in meV per atom, from the mean of each run's first three values.

| Time (ps) | 1250 K | 1410 K | 1570 K | 1720 K | 1880 K | 2040 K |
| --- | --- | --- | --- | --- | --- | --- |
| 1 | -5.8 | 0.0 | 2.6 | 1.2 | 4.5 | -3.3 |
| 3 | 0.3 | 1.0 | -1.2 | -4.6 | -2.8 | 0.7 |
| 5 | 5.4 | -1.0 | -1.4 | 3.4 | -1.7 | 2.6 |
| 7 | -4.7 | 0.8 | 4.6 | 6.0 | 4.1 | 7.7 |
| 9 | 0.0 | -7.6 | 2.8 | -1.7 | 12.0 | 8.1 |
| 11 | 6.0 | -2.2 | -1.8 | -7.0 | 11.1 | 26.2 |
| 13 | 1.3 | -0.8 | -8.1 | -13.8 | -4.8 | 26.1 |
| 15 | -5.8 | -11.5 | -8.5 | -1.8 | 8.2 | 39.9 |
| 17 | -6.3 | 1.9 | -11.3 | -3.2 | 32.0 | 21.0 |
| 19 | -1.6 | -2.1 | -0.5 | -2.3 | 26.1 | 36.5 |
| 21 | 0.0 | -15.2 | -7.0 | -2.5 | 21.1 | 51.6 |
| 23 | -1.8 | -11.1 | -15.2 | 0.9 | 21.7 | 56.6 |
| 25 | -13.3 | -15.2 | -18.1 | 3.1 | 14.0 | 37.4 |
| 27 | 0.8 | -6.4 | -24.0 | 25.5 | 17.0 | 41.4 |
| 29 | -6.0 | 2.5 | -22.4 | 14.4 | 23.2 | 55.1 |
| 31 | -4.0 | -0.9 | -19.2 | -3.0 | 27.9 | 53.3 |
| 33 | -9.3 | 0.2 | -23.3 | 15.2 | 17.4 | 44.8 |
| 35 | -2.5 | -4.4 | -15.8 | 20.3 | 20.3 | 43.8 |
| 37 | -5.4 | -6.3 | -13.0 | 8.6 | 37.2 | 59.9 |
| 39 | -5.1 | -2.8 | -13.1 | 15.2 | 23.1 | 46.2 |

The mean of the last three values, over the heat of melting of 85 meV per atom, is the run's rise, which is about the share of the box that melted between those times. It misses what melted sooner, so it can be small in a hot run whose slab has gone. Its error is from the scatter between successive values, taken 1.6 times since they are correlated. The table also gives the share of each element's atoms in the slab that ended within 1.5 Å of where they began, and the share of the melt's atoms within 0.7 Å of the crystal's lattice, carried on beyond its faces, at the start and at the end. A run melts if its rise is over 6% and over twice its error. If instead no element kept 30% of its places, its slab counts as gone, by melting while it settled, provided that a colder run melted. Otherwise it has only left its places, as sliding would do too. It grows if half the melt ends on the lattice, or if the enthalpy fell by 6% and the share on the lattice rose by 10 points, since a cold melt also gives out heat by relaxing.

| T (K) | Rise (%) | O kept (%) | Al kept (%) | S kept (%) | Cl kept (%) | Ca kept (%) | Melt on the lattice (%) | Verdict |
| --- | --- | --- | --- | --- | --- | --- | --- | --- |
| 1250 | -5 ± 7 | 100 | 100 | 97 | 7 | 38 | 1 to 2 | steady |
| 1410 | -5 ± 7 | 0 | 0 | 0 | 2 | 5 | 2 to 3 | left its places |
| 1570 | -16 ± 5 | 0 | 0 | 0 | 2 | 0 | 3 to 0 | left its places |
| 1720 | 17 ± 11 | 19 | 16 | 7 | 1 | 4 | 3 to 0 | left its places |
| 1880 | 32 ± 11 | 0 | 0 | 0 | 0 | 0 | 2 to 1 | melts |
| 2040 | 59 ± 12 | 8 | 6 | 3 | 0 | 0 | 3 to 1 | melts |

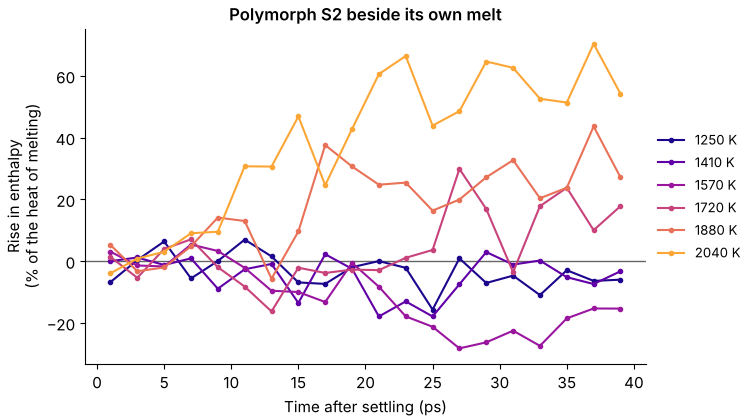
The enthalpy of a box of polymorph S2 and its melt against time, at 6 temperatures, from each run's start and as a share of the heat of melting. A rising line is melting, and a falling one is growth or a relaxing melt. A level line is a slab that neither melts nor grows, or one that has already gone.

Beside its own melt it melted from 1880 K, and at 1720 K did not clearly melt in 40 ps. It was never seen to grow, so the melting point may be well below 1880 K, and below runs in which the slab stood. A complex crystal grows far more slowly than it melts, and a slab this thin can melt a little below the bulk. This is melting to a liquid of the same composition, and a real sample may first split into other compounds, which takes longer than any of these runs.

### Runs at fixed temperatures

Independent runs began from the crystal at rest. Each settled for 10 ps and was measured for 20 ps at zero pressure, and then ran for 20 ps in its mean cell with a weak thermostat, so that the vibrations are undisturbed. The temperatures were chosen from the runs above. The enthalpy is measured from the crystal at rest, and errors are from five blocks.

| T set (K) | T found (K) | Enthalpy (meV/atom) | V (Å³/atom) | a (Å) | b (Å) | c (Å) | α (°) | β (°) | γ (°) |
| --- | --- | --- | --- | --- | --- | --- | --- | --- | --- |
| 300 | 301 | 79.0 ± 0.5 | 21.279 ± 0.018 | 7.412 ± 0.004 | 11.390 ± 0.010 | 15.800 ± 0.019 | 96.56 ± 0.18 | 97.61 ± 0.13 | 102.46 ± 0.09 |
| 550 | 551 | 145.9 ± 1.1 | 21.470 ± 0.024 | 7.442 ± 0.008 | 11.436 ± 0.021 | 15.825 ± 0.038 | 96.84 ± 0.24 | 97.63 ± 0.17 | 102.42 ± 0.19 |
| 800 | 813 | 218.0 ± 2.8 | 21.745 ± 0.054 | 7.458 ± 0.007 | 11.457 ± 0.018 | 15.962 ± 0.029 | 96.92 ± 0.34 | 97.32 ± 0.26 | 102.51 ± 0.16 |
| 1050 | 1050 | 284.9 ± 2.2 | 21.883 ± 0.040 | 7.485 ± 0.012 | 11.499 ± 0.021 | 15.982 ± 0.037 | 96.72 ± 0.33 | 97.92 ± 0.42 | 102.71 ± 0.05 |
| 1300 | 1301 | 373.8 ± 6.1 | 22.211 ± 0.091 | 7.523 ± 0.011 | 11.528 ± 0.010 | 16.148 ± 0.097 | 95.86 ± 1.18 | 99.40 ± 1.00 | 102.55 ± 0.26 |

A run that is still changing shows a drift. These are successive tenths of each measured stretch, as the enthalpy in meV per atom and V in Å³ per atom.

| Tenth | 300 K | 550 K | 800 K | 1050 K | 1300 K |
| --- | --- | --- | --- | --- | --- |
| 1 | 79.6, 21.219 | 149.5, 21.438 | 218.1, 21.762 | 288.2, 22.211 | 348.4, 22.121 |
| 2 | 79.2, 21.290 | 149.3, 21.481 | 225.3, 21.830 | 289.3, 21.822 | 351.9, 22.161 |
| 3 | 80.6, 21.291 | 144.1, 21.425 | 219.2, 21.735 | 289.1, 21.802 | 374.4, 22.434 |
| 4 | 76.2, 21.228 | 144.0, 21.374 | 225.8, 21.839 | 292.4, 21.937 | 383.1, 22.644 |
| 5 | 79.8, 21.309 | 147.8, 21.406 | 208.6, 21.591 | 282.3, 21.777 | 385.6, 22.389 |
| 6 | 80.2, 21.258 | 147.8, 21.583 | 210.7, 21.628 | 287.6, 22.033 | 382.4, 22.091 |
| 7 | 78.9, 21.340 | 144.9, 21.491 | 209.8, 21.893 | 285.5, 21.842 | 392.0, 21.945 |
| 8 | 76.1, 21.157 | 143.3, 21.414 | 215.6, 21.906 | 275.4, 21.702 | 371.6, 22.050 |
| 9 | 80.4, 21.314 | 145.5, 21.556 | 222.3, 21.568 | 268.8, 21.818 | 364.1, 22.046 |
| 10 | 79.1, 21.383 | 142.8, 21.537 | 224.3, 21.701 | 290.1, 21.883 | 383.9, 22.231 |

Straight lines were put through the runs at 300, 550, 800 and 1050 K. They take the two coldest runs, and further ones for as long as the framework stands, no element diffuses and the relaxed frame stays within 3 meV per atom of the coldest's (below). A line's slope is Σ (T − T̄) y / Σ (T − T̄)², where T is the temperature found and Σ (T − T̄)² = 314865 K². With y = ln V, the volume's expansion is 12.152/314865 = 39 ± 3 × 10⁻⁶/K. The same for a, b and c gives 12 ± 2, 12 ± 3 and 17 ± 4 × 10⁻⁶/K. With y the enthalpy in meV, the heat capacity is 86534/314865 = 0.2748 meV/K per atom, or 3.19 ± 0.03 k. The errors are from the blocks' errors, or from the points' scatter about the line where that is larger. These are means over that range with classical nuclei, and a classical harmonic crystal has exactly 3 k.

### Whether it survives

The last frame of each run was relaxed at 0 K, cell and all. A crystal that only vibrated returns to its starting energy, one that gathered defects ends above it, and an end below it is a lower structure or distortion that this box can hold. The framework counts as standing if the order's mean over the atoms is over 0.2 and some element's is over 0.3.

| T (K) | O order | Al order | S order | Cl order | Ca order | Mean order | Relaxed energy (meV/atom) | Relaxed V (Å³/atom) | Atoms off their sites |
| --- | --- | --- | --- | --- | --- | --- | --- | --- | --- |
| 300 | 0.99 | 0.99 | 0.97 | 0.95 | 0.96 | 0.97 | 0.0 | 21.021 | 0 |
| 550 | 0.98 | 0.98 | 0.95 | 0.91 | 0.92 | 0.95 | 0.0 | 21.021 | 0 |
| 800 | 0.97 | 0.97 | 0.93 | 0.84 | 0.87 | 0.91 | 0.0 | 21.022 | 0 |
| 1050 | 0.96 | 0.96 | 0.92 | 0.80 | 0.84 | 0.90 | 0.0 | 21.025 | 0 |
| 1300 | 0.94 | 0.94 | 0.84 | 0.23 | 0.31 | 0.65 | 14.6 | 20.984 | 8 S, 45 Cl, 32 Ca |

The framework stood for 50 ps at 300, 550, 800, 1050 and 1300 K. Relaxed at 0 K, the last frame from 300, 550, 800 and 1050 K returned to the starting structure. That from 1300 K ended 14.6 meV per atom above the starting structure, with 85 atoms more than 0.7 Å from any starting site of their element. Cl diffused through the standing framework at 1300 K, with D = 3.1 × 10⁻⁵ cm²/s at 1300 K. Ca diffused through the standing framework at 1300 K, with D = 6.2 × 10⁻⁶ cm²/s at 1300 K.

### Thermal motion

The atoms' paths were followed over the last 40 ps of each run.

The mean squared displacement of O, in Å²:

| Time (ps) | 300 K | 550 K | 800 K | 1050 K | 1300 K |
| --- | --- | --- | --- | --- | --- |
| 0.05 | 0.029 | 0.054 | 0.078 | 0.104 | 0.131 |
| 0.10 | 0.032 | 0.057 | 0.088 | 0.114 | 0.148 |
| 0.15 | 0.036 | 0.067 | 0.101 | 0.132 | 0.175 |
| 0.25 | 0.035 | 0.068 | 0.099 | 0.134 | 0.178 |
| 0.45 | 0.035 | 0.064 | 0.099 | 0.136 | 0.190 |
| 0.75 | 0.032 | 0.060 | 0.090 | 0.125 | 0.187 |
| 1.35 | 0.034 | 0.063 | 0.094 | 0.129 | 0.181 |
| 2.30 | 0.033 | 0.063 | 0.093 | 0.130 | 0.187 |
| 4.00 | 0.032 | 0.059 | 0.094 | 0.131 | 0.193 |
| 6.00 | 0.033 | 0.062 | 0.097 | 0.131 | 0.191 |
| 8.00 | 0.034 | 0.059 | 0.097 | 0.126 | 0.202 |
| 10.00 | 0.034 | 0.056 | 0.097 | 0.124 | 0.212 |
| 12.00 | 0.031 | 0.068 | 0.092 | 0.126 | 0.203 |
| 14.00 | 0.036 | 0.063 | 0.097 | 0.133 | 0.204 |
| 16.00 | 0.031 | 0.062 | 0.100 | 0.121 | 0.208 |

The mean squared displacement of Al, in Å²:

| Time (ps) | 300 K | 550 K | 800 K | 1050 K | 1300 K |
| --- | --- | --- | --- | --- | --- |
| 0.05 | 0.022 | 0.041 | 0.061 | 0.081 | 0.104 |
| 0.10 | 0.032 | 0.058 | 0.089 | 0.117 | 0.153 |
| 0.15 | 0.031 | 0.058 | 0.088 | 0.115 | 0.154 |
| 0.25 | 0.030 | 0.058 | 0.086 | 0.116 | 0.157 |
| 0.45 | 0.030 | 0.055 | 0.087 | 0.120 | 0.171 |
| 0.75 | 0.027 | 0.051 | 0.080 | 0.109 | 0.170 |
| 1.35 | 0.029 | 0.055 | 0.082 | 0.115 | 0.164 |
| 2.30 | 0.028 | 0.054 | 0.081 | 0.113 | 0.171 |
| 4.00 | 0.028 | 0.051 | 0.081 | 0.116 | 0.178 |
| 6.00 | 0.029 | 0.053 | 0.083 | 0.114 | 0.185 |
| 8.00 | 0.030 | 0.051 | 0.083 | 0.109 | 0.187 |
| 10.00 | 0.029 | 0.049 | 0.082 | 0.107 | 0.194 |
| 12.00 | 0.028 | 0.057 | 0.081 | 0.110 | 0.191 |
| 14.00 | 0.030 | 0.052 | 0.086 | 0.121 | 0.183 |
| 16.00 | 0.027 | 0.051 | 0.084 | 0.103 | 0.189 |

The mean squared displacement of S, in Å²:

| Time (ps) | 300 K | 550 K | 800 K | 1050 K | 1300 K |
| --- | --- | --- | --- | --- | --- |
| 0.05 | 0.037 | 0.069 | 0.102 | 0.132 | 0.170 |
| 0.10 | 0.069 | 0.128 | 0.197 | 0.256 | 0.341 |
| 0.15 | 0.074 | 0.142 | 0.221 | 0.291 | 0.410 |
| 0.25 | 0.074 | 0.146 | 0.234 | 0.314 | 0.462 |
| 0.45 | 0.063 | 0.122 | 0.204 | 0.291 | 0.471 |
| 0.75 | 0.061 | 0.120 | 0.203 | 0.284 | 0.475 |
| 1.35 | 0.064 | 0.124 | 0.203 | 0.291 | 0.487 |
| 2.30 | 0.065 | 0.126 | 0.210 | 0.289 | 0.502 |
| 4.00 | 0.064 | 0.120 | 0.199 | 0.297 | 0.534 |
| 6.00 | 0.062 | 0.120 | 0.201 | 0.301 | 0.553 |
| 8.00 | 0.063 | 0.117 | 0.201 | 0.302 | 0.571 |
| 10.00 | 0.059 | 0.116 | 0.201 | 0.297 | 0.578 |
| 12.00 | 0.063 | 0.115 | 0.196 | 0.292 | 0.595 |
| 14.00 | 0.065 | 0.121 | 0.212 | 0.309 | 0.566 |
| 16.00 | 0.060 | 0.115 | 0.207 | 0.300 | 0.558 |

The mean squared displacement of Cl, in Å²:

| Time (ps) | 300 K | 550 K | 800 K | 1050 K | 1300 K |
| --- | --- | --- | --- | --- | --- |
| 0.05 | 0.044 | 0.081 | 0.123 | 0.154 | 0.200 |
| 0.10 | 0.111 | 0.206 | 0.322 | 0.404 | 0.540 |
| 0.15 | 0.148 | 0.280 | 0.451 | 0.568 | 0.801 |
| 0.25 | 0.173 | 0.334 | 0.555 | 0.710 | 1.146 |
| 0.45 | 0.152 | 0.286 | 0.512 | 0.714 | 1.576 |
| 0.75 | 0.127 | 0.254 | 0.450 | 0.654 | 2.072 |
| 1.35 | 0.142 | 0.273 | 0.473 | 0.679 | 2.953 |
| 2.30 | 0.145 | 0.270 | 0.477 | 0.681 | 4.312 |
| 4.00 | 0.137 | 0.263 | 0.462 | 0.689 | 7.062 |
| 6.00 | 0.137 | 0.257 | 0.466 | 0.683 | 10.252 |
| 8.00 | 0.136 | 0.255 | 0.433 | 0.659 | 14.138 |
| 10.00 | 0.132 | 0.259 | 0.490 | 0.681 | 17.830 |
| 12.00 | 0.130 | 0.251 | 0.454 | 0.669 | 21.246 |
| 14.00 | 0.145 | 0.260 | 0.456 | 0.639 | 24.791 |
| 16.00 | 0.129 | 0.245 | 0.460 | 0.674 | 29.372 |

The mean squared displacement of Ca, in Å²:

| Time (ps) | 300 K | 550 K | 800 K | 1050 K | 1300 K |
| --- | --- | --- | --- | --- | --- |
| 0.05 | 0.036 | 0.066 | 0.099 | 0.126 | 0.164 |
| 0.10 | 0.076 | 0.144 | 0.223 | 0.287 | 0.394 |
| 0.15 | 0.096 | 0.185 | 0.295 | 0.385 | 0.555 |
| 0.25 | 0.104 | 0.206 | 0.345 | 0.464 | 0.738 |
| 0.45 | 0.092 | 0.175 | 0.313 | 0.457 | 0.895 |
| 0.75 | 0.076 | 0.155 | 0.281 | 0.436 | 1.061 |
| 1.35 | 0.085 | 0.168 | 0.301 | 0.460 | 1.337 |
| 2.30 | 0.088 | 0.169 | 0.299 | 0.467 | 1.683 |
| 4.00 | 0.088 | 0.165 | 0.295 | 0.493 | 2.306 |
| 6.00 | 0.084 | 0.165 | 0.292 | 0.486 | 3.085 |
| 8.00 | 0.086 | 0.164 | 0.300 | 0.450 | 3.901 |
| 10.00 | 0.088 | 0.164 | 0.288 | 0.448 | 4.585 |
| 12.00 | 0.081 | 0.161 | 0.300 | 0.466 | 5.419 |
| 14.00 | 0.090 | 0.164 | 0.291 | 0.459 | 5.866 |
| 16.00 | 0.084 | 0.172 | 0.303 | 0.474 | 6.901 |

U is the variance of an atom's position along one direction, for the atoms that kept to one site, with their mean position over each picosecond within 1 Å of it, and B = 8π²U is the thermal factor that diffraction would measure. Their errors are from the scatter among copies of one site, and from how far the run was off its temperature, and are doubled, since the copies don't move independently. The counts and the furthest move compare an atom's mean position in the last picosecond with that in the first, so they leave out vibration and fast turning. D is a sixth of the slope of the mean squared displacement, between a tenth and four tenths of the run. It is resolved if it's over three times its error, from resampling the atoms, and ten atoms went beyond 2 Å, or if it's over twice its error and five went beyond 6 Å. The element then diffuses if two went beyond 6 Å, and otherwise D is an upper limit. Short of that, it changes place if any atom went beyond 2 Å, and strays if over a quarter of its atoms didn't keep to one site. Otherwise it vibrates, off its site if half its atoms ended over 0.5 Å from any.

| T (K) | Element | Atoms | Kept one site | Median from a site (Å) | U (Å²) | B (Å²) | Over 2 Å | Over 6 Å | Furthest (Å) | D (cm²/s) | Verdict |
| --- | --- | --- | --- | --- | --- | --- | --- | --- | --- | --- | --- |
| 300 | O | 48 | 48 | 0.02 | 0.0055 ± 0.0001 | 0.44 ± 0.01 | 0 | 0 | 0.1 | not resolved | vibrates |
| 300 | Al | 48 | 48 | 0.02 | 0.0048 ± 0.0001 | 0.38 ± 0.01 | 0 | 0 | 0.0 | not resolved | vibrates |
| 300 | S | 48 | 48 | 0.03 | 0.0106 ± 0.0002 | 0.84 ± 0.02 | 0 | 0 | 0.1 | not resolved | vibrates |
| 300 | Cl | 48 | 48 | 0.06 | 0.0228 ± 0.0006 | 1.80 ± 0.05 | 0 | 0 | 0.1 | not resolved | vibrates |
| 300 | Ca | 48 | 48 | 0.04 | 0.0142 ± 0.0004 | 1.12 ± 0.03 | 0 | 0 | 0.2 | not resolved | vibrates |
| 550 | O | 48 | 48 | 0.03 | 0.0104 ± 0.0001 | 0.82 ± 0.01 | 0 | 0 | 0.1 | not resolved | vibrates |
| 550 | Al | 48 | 48 | 0.02 | 0.0089 ± 0.0001 | 0.71 ± 0.01 | 0 | 0 | 0.1 | not resolved | vibrates |
| 550 | S | 48 | 48 | 0.06 | 0.0207 ± 0.0003 | 1.64 ± 0.02 | 0 | 0 | 0.1 | not resolved | vibrates |
| 550 | Cl | 48 | 48 | 0.09 | 0.0443 ± 0.0010 | 3.50 ± 0.08 | 0 | 0 | 0.3 | not resolved | vibrates |
| 550 | Ca | 48 | 48 | 0.06 | 0.0280 ± 0.0004 | 2.21 ± 0.03 | 0 | 0 | 0.2 | not resolved | vibrates |
| 800 | O | 48 | 48 | 0.04 | 0.0157 ± 0.0005 | 1.24 ± 0.04 | 0 | 0 | 0.1 | not resolved | vibrates |
| 800 | Al | 48 | 48 | 0.03 | 0.0137 ± 0.0005 | 1.08 ± 0.04 | 0 | 0 | 0.1 | not resolved | vibrates |
| 800 | S | 48 | 48 | 0.10 | 0.0342 ± 0.0013 | 2.70 ± 0.10 | 0 | 0 | 0.3 | not resolved | vibrates |
| 800 | Cl | 48 | 48 | 0.13 | 0.0775 ± 0.0032 | 6.12 ± 0.25 | 0 | 0 | 0.3 | not resolved | vibrates |
| 800 | Ca | 48 | 48 | 0.10 | 0.0493 ± 0.0019 | 3.89 ± 0.15 | 0 | 0 | 0.3 | not resolved | vibrates |
| 1050 | O | 48 | 48 | 0.04 | 0.0215 ± 0.0002 | 1.70 ± 0.02 | 0 | 0 | 0.1 | not resolved | vibrates |
| 1050 | Al | 48 | 48 | 0.04 | 0.0189 ± 0.0002 | 1.49 ± 0.02 | 0 | 0 | 0.1 | not resolved | vibrates |
| 1050 | S | 48 | 48 | 0.10 | 0.0484 ± 0.0010 | 3.82 ± 0.08 | 0 | 0 | 0.2 | not resolved | vibrates |
| 1050 | Cl | 48 | 47 | 0.15 | 0.1107 ± 0.0027 | 8.74 ± 0.22 | 0 | 0 | 0.6 | not resolved | vibrates |
| 1050 | Ca | 48 | 43 | 0.11 | 0.0697 ± 0.0017 | 5.50 ± 0.14 | 0 | 0 | 0.4 | not resolved | vibrates |
| 1300 | O | 48 | 48 | 0.14 | 0.0330 ± 0.0006 | 2.61 ± 0.04 | 0 | 0 | 0.4 | not resolved | vibrates |
| 1300 | Al | 48 | 48 | 0.15 | 0.0303 ± 0.0010 | 2.39 ± 0.08 | 0 | 0 | 0.3 | not resolved | vibrates |
| 1300 | S | 48 | 39 | 0.43 | 0.0905 ± 0.0039 | 7.14 ± 0.31 | 0 | 0 | 0.8 | not resolved | vibrates |
| 1300 | Cl | 48 | 0 | 1.41 | none | none | 46 | 25 | 15.7 | 3.07e-5 ± 2.87e-6 | diffuses |
| 1300 | Ca | 48 | 6 | 1.17 | 0.1315 ± 0.0086 | 10.38 ± 0.68 | 30 | 4 | 9.6 | 6.21e-6 ± 1.23e-6 | diffuses |

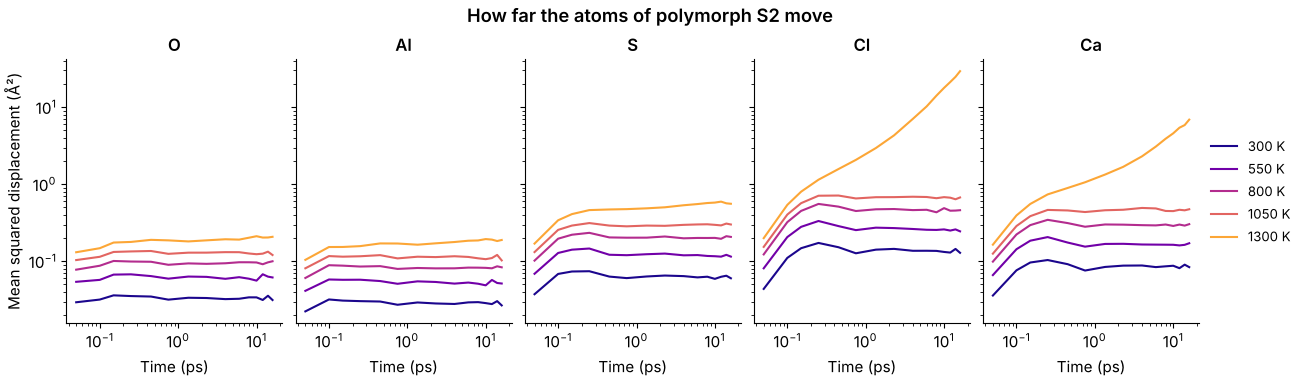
Each element's mean squared displacement against time in polymorph S2, with no defects put in. A level line is bounded motion, such as vibration or a group's turning, and one that keeps rising is hopping, diffusion or the sliding of layers or chains.

### Radial distributions

g(r) is the density of one element's atoms at a distance r from another's, over their mean density. It was gathered in the mean cell in steps of 0.05 Å, and is printed in steps of 0.1 Å from the first that isn't empty.

At 300 K:

| r (Å) | O–O | O–Al | O–S | O–Cl | O–Ca | Al–Al | Al–S | Al–Cl | Al–Ca | S–S | S–Cl | S–Ca | Cl–Cl | Cl–Ca | Ca–Ca |
| --- | --- | --- | --- | --- | --- | --- | --- | --- | --- | --- | --- | --- | --- | --- | --- |
| 1.65 | 0 | 0.34 | 0 | 0 | 0 | 0 | 0 | 0 | 0 | 0 | 0 | 0 | 0 | 0 | 0 |
| 1.75 | 0 | 35.21 | 0 | 0 | 0 | 0 | 0 | 0 | 0 | 0 | 0 | 0 | 0 | 0 | 0 |
| 1.85 | 0 | 40.15 | 0 | 0 | 0 | 0 | 0 | 0 | 0 | 0 | 0 | 0 | 0 | 0 | 0 |
| 1.95 | 0 | 2.01 | 0 | 0 | 0 | 0 | 0.02 | 0 | 0 | 0 | 0 | 0 | 0 | 0 | 0 |
| 2.05 | 0 | 0 | 0 | 0 | 0 | 0 | 1.90 | 0 | 0 | 0 | 0 | 0 | 0 | 0 | 0 |
| 2.15 | 0 | 0 | 0 | 0 | 0 | 0 | 12.53 | 0 | 0 | 0 | 0 | 0 | 0 | 0 | 0 |
| 2.25 | 0 | 0 | 0 | 0 | 0 | 0 | 3.60 | 0 | 0 | 0 | 0 | 0 | 0 | 0 | 0 |
| 2.35 | 0 | 0 | 0 | 0 | 0 | 0 | 0.09 | 0 | 0 | 0 | 0 | 0 | 0 | 0 | 0 |
| 2.45 | 0 | 0 | 0 | 0 | 0 | 0 | 0 | 0 | 0 | 0 | 0 | 0.03 | 0 | 0.03 | 0 |
| 2.55 | 0.02 | 0 | 0 | 0 | 0 | 0 | 0 | 0 | 0 | 0 | 0 | 1.10 | 0 | 1.33 | 0 |
| 2.65 | 1.73 | 0 | 0 | 0 | 0 | 0 | 0 | 0 | 0 | 0 | 0 | 4.88 | 0 | 7.53 | 0 |
| 2.75 | 14.05 | 0 | 0 | 0 | 0 | 0 | 0 | 0 | 0 | 0 | 0 | 9.48 | 0 | 10.67 | 0 |
| 2.85 | 25.76 | 0.01 | 0.13 | 0 | 0 | 0.28 | 0 | 0 | 0 | 0 | 0 | 8.24 | 0 | 7.26 | 0 |
| 2.95 | 15.93 | 0.10 | 0.48 | 0 | 0 | 5.50 | 0 | 0 | 0 | 0 | 0 | 4.54 | 0 | 3.57 | 0 |
| 3.05 | 4.26 | 0.87 | 0.98 | 0 | 0 | 17.82 | 0 | 0 | 0 | 0.01 | 0.03 | 1.46 | 0.03 | 1.84 | 0 |
| 3.15 | 0.20 | 3.07 | 2.79 | 0 | 0 | 17.70 | 0 | 0 | 0 | 0.15 | 0.18 | 0.47 | 0.08 | 1.14 | 0 |
| 3.25 | 0 | 5.37 | 6.36 | 0 | 0.01 | 9.25 | 0.01 | 0 | 0 | 0.76 | 0.44 | 0.14 | 0.55 | 0.71 | 0 |
| 3.35 | 0 | 4.69 | 7.00 | 0 | 0.05 | 1.60 | 0.12 | 0 | 0 | 1.70 | 0.96 | 0.03 | 1.37 | 0.48 | 0.01 |
| 3.45 | 0 | 1.97 | 4.10 | 0 | 0.12 | 0.07 | 0.42 | 0 | 0.02 | 2.78 | 1.14 | 0.03 | 2.43 | 0.43 | 0.12 |
| 3.55 | 0 | 2.04 | 2.04 | 0 | 0.32 | 0 | 1.09 | 0 | 0.14 | 3.10 | 1.52 | 0.02 | 3.31 | 0.30 | 0.48 |
| 3.65 | 0 | 2.71 | 1.53 | 0 | 0.56 | 0 | 1.88 | 0 | 0.51 | 2.95 | 1.91 | 0.04 | 3.85 | 0.21 | 0.80 |
| 3.75 | 0 | 1.27 | 1.36 | 0 | 0.63 | 0 | 2.02 | 0 | 1.08 | 3.23 | 2.14 | 0.07 | 4.22 | 0.22 | 0.74 |
| 3.85 | 0 | 0.30 | 1.27 | 0 | 0.65 | 0 | 1.85 | 0 | 1.51 | 3.34 | 1.57 | 0.12 | 4.41 | 0.23 | 1.07 |
| 3.95 | 0 | 0.86 | 1.09 | 0 | 0.39 | 0 | 1.88 | 0 | 1.40 | 2.69 | 1.13 | 0.17 | 4.79 | 0.17 | 1.87 |
| 4.05 | 0 | 1.91 | 1.18 | 0 | 0.21 | 0 | 2.08 | 0 | 1.20 | 1.80 | 0.84 | 0.18 | 4.34 | 0.16 | 2.90 |
| 4.15 | 0 | 2.65 | 1.31 | 0 | 0.17 | 0.02 | 2.56 | 0 | 1.40 | 1.14 | 0.69 | 0.16 | 3.76 | 0.24 | 3.40 |
| 4.25 | 0 | 2.42 | 1.60 | 0 | 0.26 | 0.22 | 2.80 | 0 | 1.57 | 0.95 | 0.52 | 0.12 | 3.01 | 0.35 | 3.36 |
| 4.35 | 0 | 2.64 | 1.66 | 0 | 0.58 | 1.27 | 3.44 | 0 | 1.70 | 0.66 | 0.51 | 0.09 | 2.10 | 0.41 | 3.65 |
| 4.45 | 0 | 5.57 | 1.56 | 0 | 0.96 | 3.03 | 3.18 | 0 | 1.47 | 0.36 | 0.42 | 0.17 | 1.40 | 0.54 | 3.44 |
| 4.55 | 0.05 | 6.96 | 1.39 | 0 | 1.22 | 2.37 | 2.69 | 0 | 1.14 | 0.19 | 0.35 | 0.24 | 1.12 | 0.64 | 2.29 |
| 4.65 | 0.71 | 2.77 | 1.07 | 0 | 1.56 | 1.21 | 2.37 | 0 | 0.79 | 0.19 | 0.36 | 0.37 | 0.86 | 0.73 | 1.21 |
| 4.75 | 3.17 | 0.32 | 1.03 | 0 | 1.50 | 0.52 | 2.34 | 0.01 | 0.71 | 0.44 | 0.39 | 0.45 | 0.70 | 1.00 | 0.65 |
| 4.85 | 6.72 | 0.01 | 0.93 | 0 | 1.49 | 1.54 | 2.64 | 0.03 | 0.73 | 0.84 | 0.71 | 0.48 | 0.81 | 1.11 | 0.45 |
| 4.95 | 7.22 | 0 | 0.95 | 0 | 1.38 | 2.89 | 2.42 | 0.08 | 0.61 | 1.32 | 0.92 | 0.52 | 0.87 | 1.10 | 0.55 |
| 5.05 | 2.85 | 0 | 1.17 | 0 | 1.26 | 1.75 | 1.75 | 0.14 | 0.40 | 1.50 | 0.93 | 0.53 | 0.90 | 1.03 | 0.74 |
| 5.15 | 0.44 | 0 | 1.30 | 0.01 | 1.19 | 0.46 | 1.16 | 0.24 | 0.34 | 1.03 | 0.88 | 0.60 | 1.08 | 1.02 | 0.95 |
| 5.25 | 0.04 | 0 | 1.41 | 0.04 | 1.20 | 0.51 | 0.79 | 0.38 | 0.30 | 1.07 | 0.86 | 0.66 | 1.27 | 1.07 | 1.17 |
| 5.35 | 0.24 | 0.07 | 1.63 | 0.10 | 1.36 | 2.14 | 0.73 | 0.59 | 0.34 | 1.23 | 1.11 | 0.77 | 1.63 | 1.28 | 1.27 |
| 5.45 | 1.49 | 0.37 | 1.80 | 0.19 | 1.45 | 3.80 | 0.76 | 0.75 | 0.44 | 0.95 | 1.31 | 0.91 | 1.64 | 1.58 | 1.09 |
| 5.55 | 3.24 | 0.96 | 2.04 | 0.29 | 1.43 | 2.83 | 0.78 | 0.81 | 0.56 | 0.58 | 1.08 | 1.00 | 1.34 | 1.70 | 0.67 |
| 5.65 | 4.86 | 1.20 | 2.09 | 0.27 | 1.26 | 1.56 | 0.83 | 0.89 | 0.75 | 0.39 | 0.76 | 1.32 | 0.94 | 1.80 | 0.39 |
| 5.75 | 4.35 | 1.56 | 2.20 | 0.36 | 1.40 | 1.79 | 0.86 | 0.73 | 0.85 | 0.54 | 0.61 | 1.37 | 0.73 | 1.69 | 0.31 |
| 5.85 | 1.51 | 2.14 | 1.89 | 0.48 | 1.43 | 3.60 | 0.79 | 0.62 | 0.92 | 0.91 | 0.55 | 1.45 | 0.54 | 1.67 | 0.20 |
| 5.95 | 0.18 | 3.19 | 1.58 | 0.67 | 1.25 | 3.38 | 0.73 | 0.53 | 1.05 | 1.03 | 0.50 | 1.38 | 0.40 | 1.68 | 0.16 |

At 550 K:

| r (Å) | O–O | O–Al | O–S | O–Cl | O–Ca | Al–Al | Al–S | Al–Cl | Al–Ca | S–S | S–Cl | S–Ca | Cl–Cl | Cl–Ca | Ca–Ca |
| --- | --- | --- | --- | --- | --- | --- | --- | --- | --- | --- | --- | --- | --- | --- | --- |
| 1.65 | 0 | 1.77 | 0 | 0 | 0 | 0 | 0 | 0 | 0 | 0 | 0 | 0 | 0 | 0 | 0 |
| 1.75 | 0 | 32.95 | 0 | 0 | 0 | 0 | 0 | 0 | 0 | 0 | 0 | 0 | 0 | 0 | 0 |
| 1.85 | 0 | 36.63 | 0 | 0 | 0 | 0 | 0 | 0 | 0 | 0 | 0 | 0 | 0 | 0 | 0 |
| 1.95 | 0 | 6.25 | 0 | 0 | 0 | 0 | 0.01 | 0 | 0 | 0 | 0 | 0 | 0 | 0 | 0 |
| 2.05 | 0 | 0.37 | 0 | 0 | 0 | 0 | 2.99 | 0 | 0 | 0 | 0 | 0 | 0 | 0 | 0 |
| 2.15 | 0 | 0 | 0 | 0 | 0 | 0 | 10.32 | 0 | 0 | 0 | 0 | 0 | 0 | 0 | 0 |
| 2.25 | 0 | 0 | 0 | 0 | 0 | 0 | 4.53 | 0 | 0 | 0 | 0 | 0 | 0 | 0 | 0 |
| 2.35 | 0 | 0 | 0 | 0 | 0 | 0 | 0.40 | 0 | 0 | 0 | 0 | 0.01 | 0 | 0.01 | 0 |
| 2.45 | 0.01 | 0 | 0 | 0 | 0 | 0 | 0.01 | 0 | 0 | 0 | 0 | 0.22 | 0 | 0.33 | 0 |
| 2.55 | 0.21 | 0 | 0 | 0 | 0 | 0 | 0 | 0 | 0 | 0 | 0 | 1.93 | 0 | 3.00 | 0 |
| 2.65 | 3.09 | 0 | 0 | 0 | 0 | 0 | 0 | 0 | 0 | 0 | 0 | 5.36 | 0 | 6.80 | 0 |
| 2.75 | 12.29 | 0.01 | 0.03 | 0 | 0 | 0.04 | 0 | 0 | 0 | 0 | 0 | 8.05 | 0 | 8.54 | 0 |
| 2.85 | 21.43 | 0.07 | 0.16 | 0 | 0 | 0.90 | 0 | 0 | 0 | 0 | 0 | 6.82 | 0.01 | 6.54 | 0 |
| 2.95 | 17.04 | 0.30 | 0.46 | 0 | 0 | 6.44 | 0 | 0 | 0 | 0.01 | 0.02 | 4.52 | 0.02 | 3.97 | 0 |
| 3.05 | 6.72 | 1.08 | 1.27 | 0 | 0.01 | 15.12 | 0 | 0 | 0 | 0.05 | 0.06 | 1.95 | 0.11 | 2.27 | 0 |
| 3.15 | 1.11 | 2.67 | 3.43 | 0 | 0.02 | 16.60 | 0.03 | 0 | 0 | 0.21 | 0.23 | 0.87 | 0.39 | 1.35 | 0 |
| 3.25 | 0.07 | 4.36 | 5.82 | 0 | 0.04 | 9.81 | 0.07 | 0 | 0 | 0.93 | 0.51 | 0.46 | 0.77 | 0.86 | 0 |
| 3.35 | 0 | 4.44 | 6.21 | 0 | 0.13 | 3.04 | 0.19 | 0 | 0 | 1.69 | 0.85 | 0.21 | 1.43 | 0.66 | 0.03 |
| 3.45 | 0 | 2.85 | 4.24 | 0 | 0.23 | 0.49 | 0.52 | 0 | 0.10 | 2.29 | 1.20 | 0.08 | 2.34 | 0.41 | 0.19 |
| 3.55 | 0 | 2.35 | 2.26 | 0 | 0.30 | 0.02 | 1.05 | 0 | 0.27 | 2.96 | 1.48 | 0.09 | 3.10 | 0.33 | 0.40 |
| 3.65 | 0 | 2.37 | 1.51 | 0 | 0.48 | 0 | 1.54 | 0 | 0.63 | 3.38 | 1.69 | 0.07 | 3.87 | 0.25 | 0.62 |
| 3.75 | 0 | 1.39 | 1.36 | 0 | 0.56 | 0 | 1.77 | 0 | 1.05 | 3.06 | 1.77 | 0.09 | 4.20 | 0.24 | 0.98 |
| 3.85 | 0 | 0.69 | 1.28 | 0 | 0.48 | 0 | 1.93 | 0 | 1.24 | 2.94 | 1.70 | 0.09 | 4.25 | 0.24 | 1.18 |
| 3.95 | 0 | 0.77 | 1.24 | 0 | 0.45 | 0 | 2.04 | 0 | 1.31 | 2.68 | 1.28 | 0.11 | 4.33 | 0.25 | 1.97 |
| 4.05 | 0 | 1.53 | 1.30 | 0 | 0.27 | 0 | 2.24 | 0 | 1.36 | 1.78 | 0.92 | 0.15 | 3.75 | 0.27 | 2.57 |
| 4.15 | 0 | 2.32 | 1.35 | 0 | 0.32 | 0.06 | 2.70 | 0 | 1.38 | 1.44 | 0.76 | 0.15 | 3.67 | 0.27 | 3.31 |
| 4.25 | 0 | 2.58 | 1.50 | 0 | 0.41 | 0.27 | 2.95 | 0 | 1.56 | 0.91 | 0.56 | 0.18 | 2.84 | 0.35 | 3.52 |
| 4.35 | 0 | 3.16 | 1.68 | 0 | 0.61 | 1.20 | 3.17 | 0 | 1.48 | 0.62 | 0.49 | 0.20 | 2.28 | 0.43 | 3.12 |
| 4.45 | 0.01 | 5.17 | 1.48 | 0 | 0.94 | 2.05 | 3.00 | 0 | 1.41 | 0.48 | 0.38 | 0.21 | 1.70 | 0.53 | 2.80 |
| 4.55 | 0.19 | 5.79 | 1.29 | 0 | 1.14 | 2.38 | 2.67 | 0 | 1.24 | 0.34 | 0.45 | 0.25 | 1.36 | 0.67 | 2.18 |
| 4.65 | 0.91 | 3.46 | 1.16 | 0 | 1.44 | 1.65 | 2.39 | 0.01 | 0.98 | 0.38 | 0.45 | 0.27 | 1.12 | 0.81 | 1.73 |
| 4.75 | 3.01 | 1.06 | 1.00 | 0 | 1.43 | 0.99 | 2.45 | 0.01 | 0.75 | 0.52 | 0.56 | 0.37 | 0.94 | 0.82 | 1.06 |
| 4.85 | 5.53 | 0.17 | 1.01 | 0 | 1.39 | 1.51 | 2.59 | 0.05 | 0.68 | 0.78 | 0.66 | 0.44 | 0.87 | 0.96 | 0.70 |
| 4.95 | 6.04 | 0.01 | 1.03 | 0 | 1.40 | 2.13 | 2.27 | 0.06 | 0.56 | 1.13 | 0.77 | 0.58 | 0.92 | 1.07 | 0.64 |
| 5.05 | 3.89 | 0 | 1.20 | 0.01 | 1.32 | 2.01 | 1.81 | 0.15 | 0.43 | 1.13 | 0.83 | 0.55 | 0.87 | 1.12 | 0.78 |
| 5.15 | 1.38 | 0 | 1.23 | 0.03 | 1.34 | 0.92 | 1.22 | 0.24 | 0.38 | 1.25 | 0.87 | 0.58 | 1.08 | 1.08 | 0.89 |
| 5.25 | 0.29 | 0.01 | 1.45 | 0.06 | 1.21 | 0.86 | 0.95 | 0.39 | 0.35 | 1.14 | 0.99 | 0.67 | 1.31 | 1.17 | 1.07 |
| 5.35 | 0.37 | 0.09 | 1.52 | 0.13 | 1.34 | 1.99 | 0.81 | 0.60 | 0.39 | 1.02 | 1.11 | 0.76 | 1.47 | 1.35 | 1.09 |
| 5.45 | 1.38 | 0.36 | 1.87 | 0.16 | 1.42 | 2.93 | 0.77 | 0.73 | 0.49 | 0.91 | 1.05 | 0.92 | 1.31 | 1.49 | 1.00 |
| 5.55 | 2.71 | 0.70 | 1.99 | 0.23 | 1.34 | 2.81 | 0.79 | 0.73 | 0.58 | 0.75 | 0.96 | 1.06 | 1.35 | 1.56 | 0.80 |
| 5.65 | 4.20 | 1.16 | 2.10 | 0.30 | 1.36 | 1.96 | 0.79 | 0.82 | 0.68 | 0.57 | 0.84 | 1.12 | 0.95 | 1.63 | 0.53 |
| 5.75 | 4.12 | 1.54 | 2.10 | 0.39 | 1.34 | 2.06 | 0.89 | 0.76 | 0.81 | 0.63 | 0.66 | 1.29 | 0.83 | 1.64 | 0.35 |
| 5.85 | 2.22 | 2.16 | 1.85 | 0.53 | 1.32 | 3.11 | 0.76 | 0.65 | 0.91 | 0.71 | 0.56 | 1.36 | 0.64 | 1.68 | 0.28 |
| 5.95 | 0.73 | 2.81 | 1.61 | 0.64 | 1.18 | 3.09 | 0.70 | 0.59 | 1.10 | 1.04 | 0.55 | 1.45 | 0.58 | 1.68 | 0.26 |

At 800 K:

| r (Å) | O–O | O–Al | O–S | O–Cl | O–Ca | Al–Al | Al–S | Al–Cl | Al–Ca | S–S | S–Cl | S–Ca | Cl–Cl | Cl–Ca | Ca–Ca |
| --- | --- | --- | --- | --- | --- | --- | --- | --- | --- | --- | --- | --- | --- | --- | --- |
| 1.65 | 0 | 3.61 | 0 | 0 | 0 | 0 | 0 | 0 | 0 | 0 | 0 | 0 | 0 | 0 | 0 |
| 1.75 | 0 | 30.90 | 0 | 0 | 0 | 0 | 0 | 0 | 0 | 0 | 0 | 0 | 0 | 0 | 0 |
| 1.85 | 0 | 34.63 | 0 | 0 | 0 | 0 | 0 | 0 | 0 | 0 | 0 | 0 | 0 | 0 | 0 |
| 1.95 | 0 | 8.61 | 0 | 0 | 0 | 0 | 0.13 | 0 | 0 | 0 | 0 | 0 | 0 | 0 | 0 |
| 2.05 | 0 | 0.85 | 0 | 0 | 0 | 0 | 3.38 | 0 | 0 | 0 | 0 | 0 | 0 | 0 | 0 |
| 2.15 | 0 | 0.08 | 0 | 0 | 0 | 0 | 9.23 | 0 | 0 | 0 | 0 | 0 | 0 | 0 | 0 |
| 2.25 | 0 | 0 | 0 | 0 | 0 | 0 | 4.84 | 0 | 0 | 0 | 0 | 0 | 0 | 0 | 0 |
| 2.35 | 0 | 0 | 0 | 0 | 0 | 0 | 0.78 | 0 | 0 | 0 | 0 | 0.01 | 0 | 0.05 | 0 |
| 2.45 | 0.04 | 0 | 0 | 0 | 0 | 0 | 0.06 | 0 | 0 | 0 | 0 | 0.40 | 0 | 0.76 | 0 |
| 2.55 | 0.64 | 0 | 0 | 0 | 0 | 0 | 0 | 0 | 0 | 0 | 0 | 2.23 | 0 | 3.48 | 0 |
| 2.65 | 4.33 | 0 | 0.01 | 0 | 0 | 0.01 | 0 | 0 | 0 | 0 | 0 | 5.45 | 0 | 6.38 | 0 |
| 2.75 | 12.26 | 0.03 | 0.01 | 0 | 0 | 0.09 | 0 | 0 | 0 | 0 | 0 | 7.18 | 0 | 6.97 | 0 |
| 2.85 | 18.51 | 0.09 | 0.23 | 0 | 0.01 | 1.30 | 0 | 0 | 0 | 0 | 0 | 6.22 | 0 | 5.93 | 0 |
| 2.95 | 16.18 | 0.42 | 0.68 | 0 | 0 | 6.99 | 0.02 | 0 | 0 | 0.03 | 0.04 | 4.46 | 0.02 | 4.23 | 0 |
| 3.05 | 7.98 | 1.38 | 1.74 | 0 | 0.03 | 14.44 | 0.03 | 0 | 0 | 0.10 | 0.13 | 2.28 | 0.12 | 2.54 | 0 |
| 3.15 | 2.19 | 2.76 | 3.54 | 0 | 0.05 | 15.42 | 0.08 | 0 | 0 | 0.30 | 0.30 | 1.22 | 0.42 | 1.56 | 0 |
| 3.25 | 0.36 | 3.77 | 5.30 | 0 | 0.06 | 10.02 | 0.16 | 0 | 0.02 | 0.80 | 0.50 | 0.56 | 1.02 | 1.02 | 0.02 |
| 3.35 | 0.07 | 4.00 | 5.66 | 0 | 0.14 | 3.77 | 0.30 | 0 | 0.07 | 1.60 | 0.77 | 0.32 | 1.68 | 0.69 | 0.10 |
| 3.45 | 0.01 | 3.20 | 4.22 | 0 | 0.24 | 0.82 | 0.62 | 0 | 0.13 | 2.32 | 1.09 | 0.24 | 2.51 | 0.56 | 0.22 |
| 3.55 | 0 | 2.49 | 2.56 | 0 | 0.30 | 0.13 | 0.97 | 0 | 0.33 | 3.08 | 1.35 | 0.16 | 3.23 | 0.42 | 0.35 |
| 3.65 | 0 | 2.26 | 1.68 | 0 | 0.44 | 0 | 1.33 | 0 | 0.59 | 3.24 | 1.54 | 0.11 | 3.65 | 0.36 | 0.79 |
| 3.75 | 0 | 1.51 | 1.29 | 0 | 0.44 | 0 | 1.71 | 0 | 0.95 | 3.27 | 1.51 | 0.08 | 4.00 | 0.31 | 1.01 |
| 3.85 | 0 | 0.84 | 1.27 | 0 | 0.49 | 0 | 1.81 | 0 | 1.18 | 2.99 | 1.46 | 0.10 | 3.91 | 0.28 | 1.51 |
| 3.95 | 0 | 0.98 | 1.37 | 0 | 0.40 | 0 | 1.97 | 0 | 1.35 | 2.47 | 1.19 | 0.12 | 3.89 | 0.30 | 2.12 |
| 4.05 | 0 | 1.48 | 1.44 | 0 | 0.42 | 0.02 | 2.59 | 0 | 1.38 | 1.95 | 1.10 | 0.14 | 3.57 | 0.33 | 2.42 |
| 4.15 | 0 | 2.17 | 1.46 | 0 | 0.35 | 0.12 | 2.63 | 0 | 1.37 | 1.35 | 0.85 | 0.18 | 3.10 | 0.36 | 2.93 |
| 4.25 | 0 | 2.60 | 1.56 | 0 | 0.52 | 0.43 | 3.06 | 0 | 1.48 | 0.86 | 0.71 | 0.19 | 2.74 | 0.38 | 2.80 |
| 4.35 | 0 | 3.42 | 1.47 | 0 | 0.67 | 1.23 | 2.96 | 0 | 1.49 | 0.66 | 0.61 | 0.20 | 2.29 | 0.51 | 2.94 |
| 4.45 | 0.05 | 4.89 | 1.40 | 0 | 0.90 | 1.88 | 3.03 | 0 | 1.52 | 0.55 | 0.52 | 0.23 | 1.95 | 0.53 | 2.53 |
| 4.55 | 0.32 | 5.26 | 1.34 | 0 | 1.11 | 2.09 | 2.76 | 0 | 1.17 | 0.45 | 0.49 | 0.26 | 1.53 | 0.67 | 2.07 |
| 4.65 | 1.28 | 3.58 | 1.13 | 0 | 1.20 | 1.66 | 2.62 | 0 | 1.04 | 0.43 | 0.53 | 0.27 | 1.38 | 0.76 | 1.81 |
| 4.75 | 2.84 | 1.44 | 1.13 | 0 | 1.41 | 1.26 | 2.52 | 0.01 | 0.83 | 0.56 | 0.55 | 0.33 | 1.24 | 0.80 | 1.25 |
| 4.85 | 4.81 | 0.44 | 1.02 | 0 | 1.47 | 1.48 | 2.45 | 0.03 | 0.63 | 0.82 | 0.64 | 0.35 | 0.99 | 0.94 | 1.05 |
| 4.95 | 5.53 | 0.06 | 1.02 | 0.01 | 1.39 | 1.99 | 2.26 | 0.07 | 0.54 | 1.00 | 0.75 | 0.45 | 0.92 | 0.99 | 0.83 |
| 5.05 | 3.94 | 0 | 1.23 | 0.02 | 1.31 | 1.86 | 1.70 | 0.17 | 0.49 | 1.02 | 0.76 | 0.52 | 1.04 | 1.04 | 0.81 |
| 5.15 | 1.98 | 0 | 1.34 | 0.03 | 1.35 | 1.19 | 1.28 | 0.24 | 0.37 | 1.23 | 0.89 | 0.60 | 1.03 | 1.15 | 0.93 |
| 5.25 | 0.64 | 0.04 | 1.44 | 0.06 | 1.32 | 1.18 | 1.03 | 0.40 | 0.39 | 1.12 | 0.98 | 0.64 | 1.15 | 1.17 | 0.96 |
| 5.35 | 0.61 | 0.14 | 1.55 | 0.10 | 1.25 | 1.94 | 0.85 | 0.52 | 0.41 | 1.02 | 0.99 | 0.72 | 1.27 | 1.31 | 1.10 |
| 5.45 | 1.42 | 0.39 | 1.73 | 0.18 | 1.38 | 2.64 | 0.80 | 0.61 | 0.48 | 0.88 | 1.05 | 0.88 | 1.29 | 1.34 | 0.90 |
| 5.55 | 2.57 | 0.75 | 1.99 | 0.21 | 1.39 | 2.67 | 0.82 | 0.73 | 0.55 | 0.83 | 0.96 | 1.00 | 1.23 | 1.50 | 0.81 |
| 5.65 | 3.69 | 1.05 | 2.13 | 0.29 | 1.37 | 2.25 | 0.83 | 0.73 | 0.70 | 0.76 | 0.79 | 1.20 | 1.04 | 1.53 | 0.63 |
| 5.75 | 3.86 | 1.50 | 2.01 | 0.39 | 1.33 | 2.14 | 0.80 | 0.69 | 0.82 | 0.70 | 0.75 | 1.31 | 0.95 | 1.63 | 0.46 |
| 5.85 | 2.42 | 2.12 | 1.86 | 0.44 | 1.28 | 2.76 | 0.76 | 0.68 | 1.00 | 0.82 | 0.60 | 1.42 | 0.72 | 1.62 | 0.37 |
| 5.95 | 1.09 | 2.51 | 1.70 | 0.57 | 1.16 | 2.83 | 0.74 | 0.63 | 1.03 | 0.99 | 0.59 | 1.38 | 0.77 | 1.57 | 0.31 |

At 1050 K:

| r (Å) | O–O | O–Al | O–S | O–Cl | O–Ca | Al–Al | Al–S | Al–Cl | Al–Ca | S–S | S–Cl | S–Ca | Cl–Cl | Cl–Ca | Ca–Ca |
| --- | --- | --- | --- | --- | --- | --- | --- | --- | --- | --- | --- | --- | --- | --- | --- |
| 1.55 | 0 | 0.06 | 0 | 0 | 0 | 0 | 0 | 0 | 0 | 0 | 0 | 0 | 0 | 0 | 0 |
| 1.65 | 0 | 4.56 | 0 | 0 | 0 | 0 | 0 | 0 | 0 | 0 | 0 | 0 | 0 | 0 | 0 |
| 1.75 | 0 | 29.22 | 0 | 0 | 0 | 0 | 0 | 0 | 0 | 0 | 0 | 0 | 0 | 0 | 0 |
| 1.85 | 0 | 30.89 | 0 | 0 | 0 | 0 | 0 | 0 | 0 | 0 | 0 | 0 | 0 | 0 | 0 |
| 1.95 | 0 | 11.49 | 0 | 0 | 0 | 0 | 0.33 | 0 | 0 | 0 | 0 | 0 | 0 | 0 | 0 |
| 2.05 | 0 | 2.04 | 0 | 0 | 0 | 0 | 4.26 | 0 | 0 | 0 | 0 | 0 | 0 | 0 | 0 |
| 2.15 | 0 | 0.27 | 0 | 0 | 0 | 0 | 7.85 | 0 | 0 | 0 | 0 | 0 | 0 | 0 | 0 |
| 2.25 | 0 | 0.04 | 0 | 0 | 0 | 0 | 4.67 | 0 | 0 | 0 | 0 | 0 | 0 | 0.01 | 0 |
| 2.35 | 0 | 0 | 0 | 0 | 0 | 0 | 1.27 | 0 | 0 | 0 | 0 | 0.08 | 0 | 0.11 | 0 |
| 2.45 | 0.18 | 0.01 | 0 | 0 | 0 | 0 | 0.14 | 0 | 0 | 0 | 0 | 0.84 | 0 | 1.25 | 0 |
| 2.55 | 1.02 | 0.01 | 0 | 0 | 0 | 0 | 0.03 | 0 | 0 | 0 | 0 | 2.59 | 0 | 3.80 | 0 |
| 2.65 | 4.85 | 0.02 | 0.02 | 0 | 0.01 | 0 | 0 | 0 | 0 | 0 | 0 | 5.07 | 0 | 6.02 | 0 |
| 2.75 | 11.60 | 0.07 | 0.10 | 0 | 0.02 | 0.30 | 0.01 | 0 | 0 | 0 | 0 | 6.57 | 0 | 6.28 | 0 |
| 2.85 | 16.15 | 0.17 | 0.35 | 0 | 0.02 | 2.06 | 0.01 | 0 | 0 | 0.01 | 0 | 5.65 | 0.02 | 5.40 | 0 |
| 2.95 | 15.27 | 0.52 | 0.88 | 0 | 0.02 | 6.62 | 0.02 | 0 | 0 | 0.03 | 0.04 | 3.94 | 0.06 | 3.91 | 0 |
| 3.05 | 8.93 | 1.38 | 1.88 | 0 | 0.05 | 12.04 | 0.06 | 0 | 0 | 0.14 | 0.14 | 2.66 | 0.31 | 2.57 | 0 |
| 3.15 | 3.51 | 2.42 | 3.45 | 0 | 0.10 | 15.14 | 0.10 | 0 | 0 | 0.39 | 0.27 | 1.41 | 0.70 | 1.62 | 0 |
| 3.25 | 0.91 | 3.48 | 5.09 | 0 | 0.12 | 10.19 | 0.22 | 0 | 0.04 | 0.91 | 0.56 | 0.86 | 1.21 | 1.22 | 0.02 |
| 3.35 | 0.12 | 3.59 | 4.98 | 0 | 0.18 | 4.80 | 0.38 | 0 | 0.11 | 1.49 | 0.80 | 0.52 | 1.83 | 0.79 | 0.16 |
| 3.45 | 0.01 | 3.47 | 4.29 | 0 | 0.26 | 1.55 | 0.61 | 0 | 0.29 | 2.30 | 0.98 | 0.34 | 2.45 | 0.68 | 0.24 |
| 3.55 | 0 | 2.67 | 2.77 | 0 | 0.31 | 0.25 | 0.96 | 0 | 0.41 | 2.70 | 1.24 | 0.22 | 3.08 | 0.44 | 0.33 |
| 3.65 | 0 | 2.26 | 1.86 | 0 | 0.31 | 0.02 | 1.28 | 0 | 0.66 | 3.27 | 1.43 | 0.13 | 3.36 | 0.39 | 0.79 |
| 3.75 | 0 | 1.62 | 1.38 | 0 | 0.46 | 0.02 | 1.64 | 0 | 0.92 | 3.21 | 1.58 | 0.10 | 3.89 | 0.40 | 1.08 |
| 3.85 | 0 | 1.07 | 1.25 | 0 | 0.46 | 0 | 1.83 | 0 | 1.19 | 2.95 | 1.33 | 0.13 | 3.89 | 0.39 | 1.57 |
| 3.95 | 0 | 1.06 | 1.30 | 0 | 0.46 | 0.01 | 2.12 | 0 | 1.29 | 2.27 | 1.31 | 0.13 | 3.58 | 0.34 | 1.88 |
| 4.05 | 0 | 1.44 | 1.48 | 0 | 0.41 | 0.03 | 2.40 | 0 | 1.27 | 2.13 | 1.05 | 0.17 | 3.28 | 0.35 | 2.32 |
| 4.15 | 0 | 1.87 | 1.47 | 0 | 0.45 | 0.14 | 2.57 | 0 | 1.42 | 1.43 | 0.94 | 0.13 | 3.17 | 0.42 | 2.51 |
| 4.25 | 0 | 2.57 | 1.55 | 0 | 0.58 | 0.51 | 2.89 | 0 | 1.43 | 1.01 | 0.72 | 0.14 | 2.81 | 0.45 | 2.78 |
| 4.35 | 0.03 | 3.54 | 1.52 | 0 | 0.69 | 0.98 | 2.97 | 0 | 1.37 | 0.68 | 0.61 | 0.22 | 2.21 | 0.53 | 2.75 |
| 4.45 | 0.13 | 4.57 | 1.39 | 0 | 0.92 | 1.71 | 3.02 | 0 | 1.39 | 0.57 | 0.54 | 0.23 | 2.01 | 0.63 | 2.45 |
| 4.55 | 0.53 | 4.72 | 1.28 | 0 | 1.01 | 1.89 | 2.79 | 0.01 | 1.17 | 0.49 | 0.58 | 0.21 | 1.63 | 0.72 | 2.21 |
| 4.65 | 1.31 | 3.62 | 1.16 | 0 | 1.25 | 1.78 | 2.54 | 0.01 | 1.07 | 0.54 | 0.49 | 0.29 | 1.44 | 0.71 | 1.70 |
| 4.75 | 2.65 | 2.04 | 1.13 | 0 | 1.29 | 1.45 | 2.58 | 0.02 | 0.86 | 0.65 | 0.61 | 0.33 | 1.26 | 0.79 | 1.48 |
| 4.85 | 4.07 | 0.69 | 1.05 | 0.01 | 1.37 | 1.38 | 2.42 | 0.04 | 0.68 | 0.71 | 0.66 | 0.36 | 1.14 | 0.98 | 1.33 |
| 4.95 | 4.86 | 0.17 | 1.12 | 0.01 | 1.37 | 1.77 | 2.25 | 0.09 | 0.55 | 0.86 | 0.68 | 0.43 | 0.99 | 0.99 | 1.10 |
| 5.05 | 4.07 | 0.04 | 1.14 | 0.01 | 1.39 | 1.87 | 1.72 | 0.16 | 0.52 | 0.94 | 0.73 | 0.52 | 1.06 | 1.04 | 0.91 |
| 5.15 | 2.47 | 0.01 | 1.34 | 0.04 | 1.35 | 1.43 | 1.36 | 0.25 | 0.45 | 1.17 | 0.91 | 0.60 | 1.05 | 1.14 | 0.93 |
| 5.25 | 1.19 | 0.05 | 1.46 | 0.05 | 1.36 | 1.48 | 1.11 | 0.41 | 0.39 | 1.14 | 0.92 | 0.63 | 1.20 | 1.17 | 0.97 |
| 5.35 | 0.90 | 0.17 | 1.56 | 0.10 | 1.36 | 1.87 | 0.93 | 0.46 | 0.43 | 1.05 | 1.00 | 0.77 | 1.35 | 1.29 | 0.98 |
| 5.45 | 1.43 | 0.37 | 1.65 | 0.15 | 1.30 | 2.48 | 0.83 | 0.60 | 0.51 | 0.92 | 0.94 | 0.91 | 1.15 | 1.38 | 0.91 |
| 5.55 | 2.21 | 0.69 | 1.88 | 0.19 | 1.32 | 2.53 | 0.75 | 0.68 | 0.57 | 0.85 | 0.91 | 0.94 | 1.15 | 1.52 | 0.71 |
| 5.65 | 3.32 | 0.95 | 2.09 | 0.30 | 1.34 | 2.30 | 0.87 | 0.72 | 0.74 | 0.81 | 0.80 | 1.13 | 1.09 | 1.44 | 0.62 |
| 5.75 | 3.24 | 1.44 | 2.01 | 0.38 | 1.29 | 2.07 | 0.77 | 0.73 | 0.77 | 0.78 | 0.71 | 1.26 | 0.94 | 1.55 | 0.50 |
| 5.85 | 2.68 | 1.92 | 1.93 | 0.45 | 1.24 | 2.54 | 0.78 | 0.68 | 0.98 | 0.86 | 0.64 | 1.32 | 0.89 | 1.56 | 0.43 |
| 5.95 | 1.56 | 2.52 | 1.69 | 0.58 | 1.10 | 2.66 | 0.74 | 0.65 | 1.08 | 0.99 | 0.61 | 1.48 | 0.88 | 1.53 | 0.39 |

At 1300 K:

| r (Å) | O–O | O–Al | O–S | O–Cl | O–Ca | Al–Al | Al–S | Al–Cl | Al–Ca | S–S | S–Cl | S–Ca | Cl–Cl | Cl–Ca | Ca–Ca |
| --- | --- | --- | --- | --- | --- | --- | --- | --- | --- | --- | --- | --- | --- | --- | --- |
| 1.55 | 0 | 0.08 | 0 | 0 | 0 | 0 | 0 | 0 | 0 | 0 | 0 | 0 | 0 | 0 | 0 |
| 1.65 | 0 | 6.64 | 0 | 0 | 0 | 0 | 0 | 0 | 0 | 0 | 0 | 0 | 0 | 0 | 0 |
| 1.75 | 0 | 27.22 | 0 | 0 | 0 | 0 | 0 | 0 | 0 | 0 | 0 | 0 | 0 | 0 | 0 |
| 1.85 | 0 | 28.16 | 0 | 0 | 0 | 0 | 0.01 | 0 | 0 | 0 | 0 | 0 | 0 | 0 | 0 |
| 1.95 | 0 | 12.84 | 0 | 0 | 0 | 0 | 0.48 | 0 | 0 | 0 | 0 | 0 | 0 | 0 | 0 |
| 2.05 | 0 | 3.31 | 0 | 0 | 0 | 0 | 3.88 | 0 | 0 | 0 | 0 | 0 | 0 | 0 | 0 |
| 2.15 | 0 | 0.68 | 0 | 0 | 0 | 0 | 7.13 | 0 | 0 | 0 | 0 | 0 | 0 | 0 | 0 |
| 2.25 | 0 | 0.21 | 0 | 0 | 0 | 0 | 5.13 | 0 | 0 | 0 | 0 | 0.01 | 0 | 0.03 | 0 |
| 2.35 | 0.07 | 0.04 | 0 | 0 | 0 | 0 | 1.77 | 0 | 0 | 0 | 0 | 0.11 | 0 | 0.38 | 0 |
| 2.45 | 0.26 | 0.01 | 0 | 0 | 0.01 | 0 | 0.26 | 0 | 0 | 0 | 0 | 1.05 | 0 | 1.55 | 0 |
| 2.55 | 1.60 | 0.01 | 0 | 0 | 0.03 | 0 | 0.07 | 0 | 0 | 0 | 0 | 2.99 | 0 | 3.71 | 0 |
| 2.65 | 5.23 | 0.07 | 0.02 | 0 | 0.03 | 0.11 | 0.03 | 0 | 0 | 0 | 0 | 5.00 | 0.01 | 5.28 | 0 |
| 2.75 | 10.46 | 0.12 | 0.12 | 0 | 0.08 | 0.58 | 0.03 | 0 | 0 | 0 | 0 | 5.66 | 0.04 | 5.35 | 0 |
| 2.85 | 14.99 | 0.31 | 0.44 | 0 | 0.06 | 2.33 | 0.04 | 0 | 0 | 0.01 | 0.03 | 4.92 | 0.12 | 4.45 | 0 |
| 2.95 | 14.74 | 0.67 | 1.17 | 0 | 0.06 | 6.59 | 0.07 | 0 | 0 | 0.07 | 0.11 | 3.65 | 0.54 | 3.46 | 0 |
| 3.05 | 9.38 | 1.43 | 2.08 | 0 | 0.06 | 11.48 | 0.13 | 0 | 0.01 | 0.16 | 0.23 | 2.75 | 0.88 | 2.73 | 0 |
| 3.15 | 4.29 | 2.23 | 3.47 | 0 | 0.13 | 13.44 | 0.19 | 0 | 0.04 | 0.61 | 0.50 | 1.55 | 1.39 | 2.09 | 0.04 |
| 3.25 | 1.57 | 3.04 | 4.43 | 0 | 0.15 | 10.49 | 0.27 | 0 | 0.07 | 0.90 | 0.59 | 1.19 | 1.87 | 1.52 | 0.07 |
| 3.35 | 0.46 | 3.42 | 4.72 | 0 | 0.20 | 5.29 | 0.42 | 0 | 0.19 | 1.61 | 0.90 | 0.65 | 2.41 | 1.10 | 0.14 |
| 3.45 | 0.06 | 3.24 | 4.01 | 0 | 0.23 | 2.28 | 0.60 | 0 | 0.32 | 2.24 | 1.01 | 0.52 | 3.14 | 0.96 | 0.31 |
| 3.55 | 0.01 | 2.93 | 2.93 | 0 | 0.30 | 0.69 | 0.80 | 0 | 0.48 | 2.61 | 1.04 | 0.43 | 3.04 | 0.82 | 0.57 |
| 3.65 | 0.01 | 2.39 | 2.04 | 0 | 0.37 | 0.17 | 1.19 | 0 | 0.65 | 3.14 | 1.22 | 0.35 | 3.42 | 0.70 | 0.86 |
| 3.75 | 0 | 1.68 | 1.53 | 0 | 0.36 | 0.05 | 1.45 | 0 | 0.89 | 2.89 | 1.10 | 0.23 | 3.11 | 0.64 | 1.29 |
| 3.85 | 0 | 1.32 | 1.37 | 0 | 0.41 | 0.01 | 1.71 | 0 | 1.12 | 2.82 | 1.11 | 0.20 | 2.82 | 0.59 | 1.65 |
| 3.95 | 0 | 1.01 | 1.37 | 0 | 0.47 | 0.02 | 1.98 | 0 | 1.22 | 2.46 | 0.99 | 0.21 | 2.97 | 0.58 | 1.78 |
| 4.05 | 0 | 1.31 | 1.48 | 0 | 0.52 | 0.05 | 2.41 | 0 | 1.35 | 2.05 | 0.96 | 0.18 | 2.68 | 0.66 | 2.04 |
| 4.15 | 0 | 1.91 | 1.47 | 0 | 0.57 | 0.15 | 2.58 | 0 | 1.54 | 1.48 | 0.96 | 0.16 | 2.36 | 0.56 | 2.20 |
| 4.25 | 0.02 | 2.65 | 1.55 | 0 | 0.66 | 0.46 | 3.00 | 0 | 1.53 | 1.06 | 0.88 | 0.18 | 2.17 | 0.59 | 2.16 |
| 4.35 | 0.06 | 3.53 | 1.45 | 0 | 0.77 | 0.88 | 2.90 | 0 | 1.43 | 0.75 | 0.78 | 0.18 | 1.81 | 0.62 | 1.94 |
| 4.45 | 0.17 | 4.42 | 1.35 | 0 | 0.90 | 1.42 | 2.93 | 0 | 1.33 | 0.66 | 0.72 | 0.18 | 1.87 | 0.69 | 1.88 |
| 4.55 | 0.50 | 4.57 | 1.36 | 0 | 0.95 | 1.85 | 2.89 | 0.01 | 1.07 | 0.61 | 0.71 | 0.17 | 1.66 | 0.74 | 1.73 |
| 4.65 | 1.36 | 3.55 | 1.25 | 0 | 1.08 | 1.90 | 2.71 | 0.01 | 0.98 | 0.62 | 0.64 | 0.21 | 1.50 | 0.72 | 1.75 |
| 4.75 | 2.41 | 2.14 | 1.22 | 0.01 | 1.13 | 1.56 | 2.64 | 0.04 | 0.84 | 0.63 | 0.69 | 0.25 | 1.45 | 0.81 | 1.88 |
| 4.85 | 3.82 | 1.09 | 1.12 | 0 | 1.35 | 1.55 | 2.41 | 0.05 | 0.69 | 0.72 | 0.71 | 0.34 | 1.36 | 0.85 | 1.69 |
| 4.95 | 4.36 | 0.37 | 1.14 | 0.01 | 1.26 | 1.66 | 2.16 | 0.08 | 0.53 | 0.91 | 0.73 | 0.33 | 1.51 | 0.96 | 1.49 |
| 5.05 | 3.95 | 0.12 | 1.26 | 0.03 | 1.38 | 1.71 | 1.73 | 0.15 | 0.49 | 0.86 | 0.80 | 0.38 | 1.37 | 0.89 | 1.45 |
| 5.15 | 2.80 | 0.06 | 1.30 | 0.04 | 1.40 | 1.58 | 1.52 | 0.28 | 0.47 | 1.04 | 0.78 | 0.49 | 1.26 | 0.96 | 1.33 |
| 5.25 | 1.66 | 0.07 | 1.40 | 0.05 | 1.38 | 1.50 | 1.21 | 0.37 | 0.41 | 1.13 | 0.83 | 0.59 | 1.36 | 1.03 | 1.12 |
| 5.35 | 1.06 | 0.16 | 1.57 | 0.11 | 1.30 | 1.85 | 1.00 | 0.50 | 0.43 | 0.97 | 0.86 | 0.64 | 1.35 | 1.17 | 1.11 |
| 5.45 | 1.37 | 0.34 | 1.72 | 0.12 | 1.28 | 2.27 | 0.86 | 0.59 | 0.47 | 0.98 | 0.90 | 0.82 | 1.22 | 1.24 | 0.92 |
| 5.55 | 2.23 | 0.61 | 1.87 | 0.16 | 1.33 | 2.32 | 0.84 | 0.59 | 0.53 | 0.89 | 0.84 | 0.98 | 1.21 | 1.27 | 0.78 |
| 5.65 | 2.96 | 0.93 | 1.95 | 0.28 | 1.31 | 2.42 | 0.83 | 0.62 | 0.63 | 0.78 | 0.80 | 1.13 | 1.18 | 1.34 | 0.70 |
| 5.75 | 3.27 | 1.39 | 1.97 | 0.35 | 1.22 | 2.43 | 0.86 | 0.62 | 0.78 | 0.85 | 0.75 | 1.17 | 0.99 | 1.34 | 0.58 |
| 5.85 | 2.69 | 1.92 | 1.82 | 0.42 | 1.22 | 2.43 | 0.79 | 0.58 | 0.86 | 0.90 | 0.69 | 1.45 | 1.07 | 1.48 | 0.53 |
| 5.95 | 1.74 | 2.24 | 1.66 | 0.53 | 1.07 | 2.59 | 0.75 | 0.61 | 0.99 | 1.01 | 0.69 | 1.51 | 1.04 | 1.47 | 0.55 |

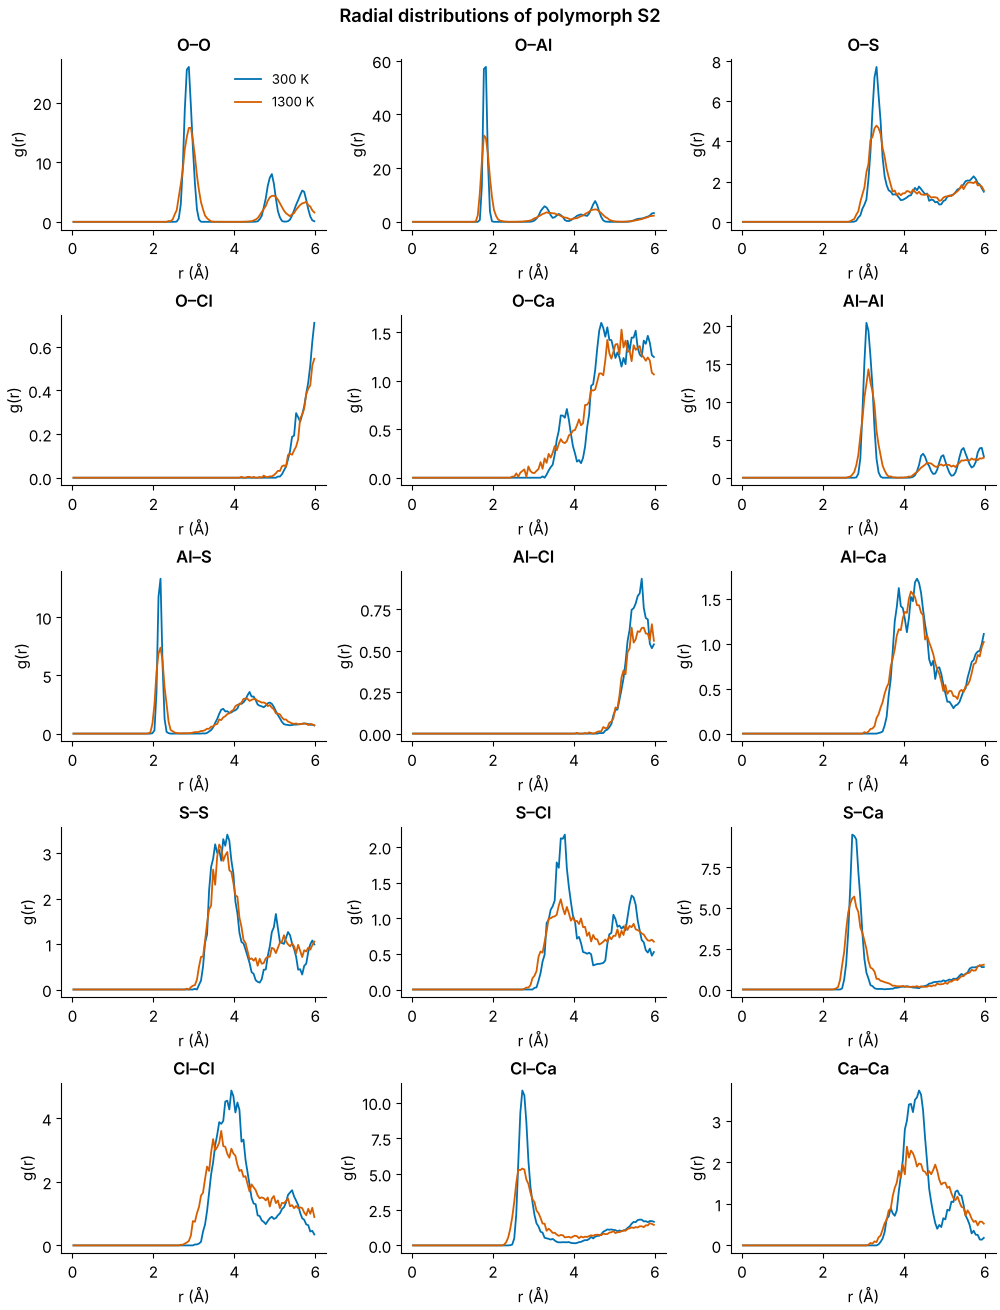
The radial distribution of each pair of elements in polymorph S2, at 300 and 1300 K.

The number of neighbours is the integral of 4πr²ρ g(r) out to the minimum after the first peak, on the finer steps. A peak under 0.8 doesn't count, and a pair is left out unless g(r), smoothed, then falls to under 1 and under 0.6 of the peak within the range gathered.

| T (K) | Pair | Peak (Å) | Height | Minimum (Å) | Of the second round the first | Of the first round the second |
| --- | --- | --- | --- | --- | --- | --- |
| 300 | O–O | 2.88 | 26.0 | 3.35 | 6.00 | 6.00 |
| 550 | O–O | 2.88 | 21.7 | 3.45 | 6.00 | 6.00 |
| 800 | O–O | 2.88 | 18.9 | 3.60 | 6.00 | 6.00 |
| 1050 | O–O | 2.88 | 17.1 | 3.60 | 6.00 | 6.00 |
| 1300 | O–O | 2.93 | 15.8 | 3.85 | 6.00 | 6.00 |
| 300 | O–Al | 1.83 | 57.7 | 2.15 | 3.00 | 3.00 |
| 550 | O–Al | 1.83 | 47.1 | 2.25 | 3.00 | 3.00 |
| 800 | O–Al | 1.83 | 42.2 | 2.30 | 3.00 | 3.00 |
| 1050 | O–Al | 1.83 | 35.0 | 2.45 | 3.00 | 3.00 |
| 1300 | O–Al | 1.78 | 32.2 | 2.50 | 3.00 | 3.00 |
| 300 | O–S | 3.33 | 7.7 | 4.90 | 6.71 | 6.71 |
| 300 | Al–Al | 3.08 | 20.4 | 3.60 | 6.00 | 6.00 |
| 550 | Al–Al | 3.12 | 18.2 | 3.70 | 6.00 | 6.00 |
| 800 | Al–Al | 3.08 | 16.1 | 3.75 | 6.00 | 6.00 |
| 1050 | Al–Al | 3.12 | 15.9 | 3.95 | 6.00 | 6.00 |
| 1300 | Al–Al | 3.12 | 14.3 | 3.90 | 6.00 | 6.00 |
| 300 | Al–S | 2.18 | 13.3 | 2.55 | 1.00 | 1.00 |
| 550 | Al–S | 2.12 | 10.5 | 2.60 | 1.00 | 1.00 |
| 800 | Al–S | 2.18 | 9.8 | 2.65 | 1.00 | 1.00 |
| 1050 | Al–S | 2.18 | 8.1 | 2.70 | 1.00 | 1.00 |
| 1300 | Al–S | 2.18 | 7.4 | 2.75 | 1.01 | 1.01 |
| 550 | Al–Ca | 4.23 | 1.6 | 5.25 | 3.70 | 3.70 |
| 800 | Al–Ca | 4.48 | 1.5 | 5.20 | 3.62 | 3.62 |
| 1050 | Al–Ca | 4.12 | 1.4 | 5.30 | 3.74 | 3.74 |
| 1300 | Al–Ca | 4.17 | 1.6 | 5.30 | 3.70 | 3.70 |
| 300 | S–S | 3.83 | 3.4 | 4.60 | 4.33 | 4.33 |
| 550 | S–S | 3.62 | 3.5 | 4.60 | 4.31 | 4.31 |
| 800 | S–S | 3.73 | 3.3 | 4.60 | 4.30 | 4.30 |
| 1050 | S–S | 3.62 | 3.4 | 4.60 | 4.28 | 4.28 |
| 1300 | S–S | 3.62 | 3.2 | 4.70 | 4.40 | 4.40 |
| 300 | S–Cl | 3.78 | 2.2 | 4.60 | 2.44 | 2.44 |
| 550 | S–Cl | 3.73 | 1.9 | 4.50 | 2.32 | 2.32 |
| 800 | S–Cl | 3.68 | 1.6 | 4.55 | 2.34 | 2.34 |
| 1050 | S–Cl | 3.73 | 1.6 | 4.65 | 2.46 | 2.46 |
| 1300 | S–Cl | 3.68 | 1.3 | 4.70 | 2.48 | 2.48 |
| 300 | S–Ca | 2.73 | 9.5 | 3.55 | 2.84 | 2.84 |
| 550 | S–Ca | 2.78 | 8.2 | 3.70 | 2.86 | 2.86 |
| 800 | S–Ca | 2.73 | 7.4 | 3.75 | 2.87 | 2.87 |
| 1050 | S–Ca | 2.73 | 6.8 | 3.75 | 2.88 | 2.88 |
| 1300 | S–Ca | 2.78 | 5.7 | 4.20 | 3.04 | 3.04 |
| 300 | Cl–Cl | 3.93 | 4.9 | 4.80 | 7.78 | 7.78 |
| 550 | Cl–Cl | 3.98 | 4.4 | 4.90 | 8.01 | 8.01 |
| 300 | Cl–Ca | 2.73 | 10.8 | 4.05 | 3.49 | 3.49 |
| 550 | Cl–Ca | 2.73 | 8.7 | 3.85 | 3.39 | 3.39 |
| 800 | Cl–Ca | 2.78 | 7.1 | 3.90 | 3.38 | 3.38 |
| 1050 | Cl–Ca | 2.68 | 6.7 | 4.00 | 3.42 | 3.42 |
| 1300 | Cl–Ca | 2.73 | 5.4 | 3.90 | 3.42 | 3.42 |
| 300 | Ca–Ca | 4.38 | 3.7 | 4.90 | 5.63 | 5.63 |
| 550 | Ca–Ca | 4.23 | 3.6 | 4.95 | 5.68 | 5.68 |
| 1300 | Ca–Ca | 4.08 | 2.4 | 5.85 | 8.00 | 8.00 |

### Vibrational spectra

Each element's spectrum is the power of the Fourier transform of its velocities, in overlapping windows of 4 ps, with the frequencies corrected for the time step. For comparison the 720 harmonic modes of the same box were found at 0 K by finite displacements, up to 24.3 THz, and none is imaginary beyond 0.3i THz. The difference between the two is from expansion and anharmonic motion.

The spectrum of O in 1/THz, smoothed by a Gaussian of σ = 0.30 THz, up to 27.8 THz and without the empty rows:

| THz | Harmonic | 300 K | 550 K | 800 K | 1050 K | 1300 K |
| --- | --- | --- | --- | --- | --- | --- |
| 0.25 | 0.002 | 0.000 | 0.000 | 0.000 | 0.000 | 0.001 |
| 0.75 | 0.001 | 0.001 | 0.002 | 0.002 | 0.002 | 0.003 |
| 1.25 | 0.004 | 0.005 | 0.004 | 0.005 | 0.005 | 0.005 |
| 1.75 | 0.007 | 0.007 | 0.007 | 0.007 | 0.007 | 0.007 |
| 2.25 | 0.010 | 0.010 | 0.011 | 0.010 | 0.009 | 0.010 |
| 2.75 | 0.013 | 0.012 | 0.015 | 0.012 | 0.012 | 0.014 |
| 3.25 | 0.012 | 0.014 | 0.014 | 0.015 | 0.015 | 0.018 |
| 3.75 | 0.018 | 0.022 | 0.019 | 0.021 | 0.023 | 0.024 |
| 4.25 | 0.028 | 0.030 | 0.026 | 0.028 | 0.028 | 0.026 |
| 4.75 | 0.026 | 0.029 | 0.026 | 0.028 | 0.027 | 0.025 |
| 5.25 | 0.027 | 0.032 | 0.027 | 0.032 | 0.029 | 0.028 |
| 5.75 | 0.030 | 0.032 | 0.029 | 0.030 | 0.028 | 0.029 |
| 6.25 | 0.031 | 0.031 | 0.036 | 0.032 | 0.035 | 0.036 |
| 6.75 | 0.044 | 0.047 | 0.053 | 0.046 | 0.049 | 0.047 |
| 7.25 | 0.056 | 0.055 | 0.057 | 0.051 | 0.048 | 0.052 |
| 7.75 | 0.048 | 0.051 | 0.053 | 0.048 | 0.044 | 0.048 |
| 8.25 | 0.052 | 0.055 | 0.054 | 0.048 | 0.046 | 0.048 |
| 8.75 | 0.050 | 0.051 | 0.051 | 0.049 | 0.052 | 0.050 |
| 9.25 | 0.054 | 0.061 | 0.063 | 0.068 | 0.068 | 0.067 |
| 9.75 | 0.083 | 0.087 | 0.090 | 0.087 | 0.087 | 0.085 |
| 10.25 | 0.077 | 0.080 | 0.083 | 0.076 | 0.075 | 0.074 |
| 10.75 | 0.062 | 0.060 | 0.066 | 0.066 | 0.058 | 0.061 |
| 11.25 | 0.054 | 0.048 | 0.052 | 0.050 | 0.049 | 0.050 |
| 11.75 | 0.039 | 0.040 | 0.033 | 0.037 | 0.039 | 0.038 |
| 12.25 | 0.031 | 0.030 | 0.029 | 0.029 | 0.030 | 0.031 |
| 12.75 | 0.022 | 0.022 | 0.022 | 0.021 | 0.022 | 0.025 |
| 13.25 | 0.015 | 0.017 | 0.015 | 0.016 | 0.018 | 0.019 |
| 13.75 | 0.012 | 0.014 | 0.013 | 0.014 | 0.016 | 0.018 |
| 14.25 | 0.012 | 0.013 | 0.014 | 0.014 | 0.016 | 0.018 |
| 14.75 | 0.012 | 0.013 | 0.014 | 0.014 | 0.015 | 0.018 |
| 15.25 | 0.010 | 0.009 | 0.011 | 0.012 | 0.015 | 0.019 |
| 15.75 | 0.006 | 0.007 | 0.011 | 0.014 | 0.018 | 0.022 |
| 16.25 | 0.008 | 0.012 | 0.017 | 0.018 | 0.020 | 0.026 |
| 16.75 | 0.015 | 0.016 | 0.016 | 0.017 | 0.020 | 0.028 |
| 17.25 | 0.012 | 0.011 | 0.012 | 0.016 | 0.025 | 0.036 |
| 17.75 | 0.007 | 0.009 | 0.013 | 0.021 | 0.038 | 0.051 |
| 18.25 | 0.005 | 0.008 | 0.023 | 0.040 | 0.060 | 0.067 |
| 18.75 | 0.002 | 0.021 | 0.056 | 0.073 | 0.083 | 0.080 |
| 19.25 | 0.034 | 0.063 | 0.089 | 0.098 | 0.093 | 0.078 |
| 19.75 | 0.091 | 0.106 | 0.106 | 0.092 | 0.083 | 0.076 |
| 20.25 | 0.129 | 0.114 | 0.097 | 0.076 | 0.078 | 0.084 |
| 20.75 | 0.119 | 0.102 | 0.079 | 0.081 | 0.091 | 0.089 |
| 21.25 | 0.086 | 0.085 | 0.092 | 0.101 | 0.099 | 0.087 |
| 21.75 | 0.091 | 0.108 | 0.097 | 0.106 | 0.091 | 0.077 |
| 22.25 | 0.113 | 0.099 | 0.094 | 0.094 | 0.077 | 0.057 |
| 22.75 | 0.106 | 0.094 | 0.087 | 0.074 | 0.050 | 0.035 |
| 23.25 | 0.098 | 0.089 | 0.058 | 0.040 | 0.025 | 0.021 |
| 23.75 | 0.086 | 0.046 | 0.024 | 0.016 | 0.013 | 0.013 |
| 24.25 | 0.042 | 0.012 | 0.008 | 0.008 | 0.008 | 0.009 |
| 24.75 | 0.004 | 0.003 | 0.004 | 0.005 | 0.006 | 0.007 |
| 25.25 | 0.000 | 0.002 | 0.003 | 0.004 | 0.005 | 0.006 |
| 25.75 | 0.000 | 0.001 | 0.002 | 0.003 | 0.004 | 0.005 |
| 26.25 | 0.000 | 0.001 | 0.002 | 0.003 | 0.004 | 0.004 |
| 26.75 | 0.000 | 0.001 | 0.002 | 0.002 | 0.003 | 0.004 |
| 27.25 | 0.000 | 0.001 | 0.002 | 0.002 | 0.003 | 0.003 |
| 27.75 | 0.000 | 0.001 | 0.001 | 0.002 | 0.002 | 0.003 |

The spectrum of Al in 1/THz, smoothed by a Gaussian of σ = 0.30 THz, up to 27.8 THz and without the empty rows:

| THz | Harmonic | 300 K | 550 K | 800 K | 1050 K | 1300 K |
| --- | --- | --- | --- | --- | --- | --- |
| 0.25 | 0.004 | 0.000 | 0.000 | 0.000 | 0.001 | 0.002 |
| 0.75 | 0.002 | 0.002 | 0.003 | 0.003 | 0.004 | 0.006 |
| 1.25 | 0.007 | 0.007 | 0.006 | 0.008 | 0.009 | 0.009 |
| 1.75 | 0.011 | 0.012 | 0.011 | 0.012 | 0.012 | 0.012 |
| 2.25 | 0.016 | 0.016 | 0.017 | 0.016 | 0.015 | 0.018 |
| 2.75 | 0.020 | 0.020 | 0.024 | 0.021 | 0.020 | 0.024 |
| 3.25 | 0.021 | 0.024 | 0.023 | 0.025 | 0.026 | 0.030 |
| 3.75 | 0.033 | 0.037 | 0.033 | 0.037 | 0.039 | 0.041 |
| 4.25 | 0.048 | 0.051 | 0.043 | 0.047 | 0.048 | 0.046 |
| 4.75 | 0.045 | 0.052 | 0.044 | 0.051 | 0.050 | 0.048 |
| 5.25 | 0.050 | 0.058 | 0.049 | 0.058 | 0.055 | 0.053 |
| 5.75 | 0.054 | 0.057 | 0.053 | 0.056 | 0.052 | 0.054 |
| 6.25 | 0.051 | 0.052 | 0.057 | 0.053 | 0.057 | 0.061 |
| 6.75 | 0.062 | 0.066 | 0.073 | 0.064 | 0.069 | 0.071 |
| 7.25 | 0.071 | 0.068 | 0.070 | 0.066 | 0.063 | 0.070 |
| 7.75 | 0.051 | 0.053 | 0.055 | 0.054 | 0.053 | 0.060 |
| 8.25 | 0.051 | 0.053 | 0.056 | 0.051 | 0.052 | 0.054 |
| 8.75 | 0.050 | 0.049 | 0.054 | 0.048 | 0.049 | 0.048 |
| 9.25 | 0.039 | 0.041 | 0.041 | 0.043 | 0.043 | 0.043 |
| 9.75 | 0.040 | 0.044 | 0.045 | 0.047 | 0.049 | 0.047 |
| 10.25 | 0.046 | 0.053 | 0.055 | 0.053 | 0.054 | 0.049 |
| 10.75 | 0.055 | 0.050 | 0.054 | 0.053 | 0.046 | 0.045 |
| 11.25 | 0.040 | 0.035 | 0.034 | 0.035 | 0.032 | 0.037 |
| 11.75 | 0.022 | 0.026 | 0.023 | 0.028 | 0.032 | 0.036 |
| 12.25 | 0.024 | 0.029 | 0.034 | 0.035 | 0.039 | 0.042 |
| 12.75 | 0.037 | 0.039 | 0.040 | 0.040 | 0.045 | 0.046 |
| 13.25 | 0.038 | 0.041 | 0.035 | 0.038 | 0.044 | 0.045 |
| 13.75 | 0.031 | 0.040 | 0.039 | 0.042 | 0.048 | 0.052 |
| 14.25 | 0.041 | 0.048 | 0.048 | 0.052 | 0.055 | 0.058 |
| 14.75 | 0.048 | 0.054 | 0.059 | 0.063 | 0.063 | 0.065 |
| 15.25 | 0.056 | 0.052 | 0.063 | 0.063 | 0.069 | 0.077 |
| 15.75 | 0.056 | 0.054 | 0.074 | 0.085 | 0.099 | 0.092 |
| 16.25 | 0.079 | 0.103 | 0.123 | 0.121 | 0.113 | 0.095 |
| 16.75 | 0.152 | 0.137 | 0.117 | 0.101 | 0.079 | 0.069 |
| 17.25 | 0.117 | 0.086 | 0.069 | 0.060 | 0.051 | 0.043 |
| 17.75 | 0.055 | 0.050 | 0.043 | 0.033 | 0.033 | 0.033 |
| 18.25 | 0.041 | 0.025 | 0.022 | 0.024 | 0.029 | 0.032 |
| 18.75 | 0.007 | 0.012 | 0.024 | 0.030 | 0.033 | 0.032 |
| 19.25 | 0.013 | 0.024 | 0.032 | 0.036 | 0.033 | 0.029 |
| 19.75 | 0.033 | 0.037 | 0.036 | 0.032 | 0.028 | 0.025 |
| 20.25 | 0.044 | 0.038 | 0.031 | 0.025 | 0.024 | 0.025 |
| 20.75 | 0.040 | 0.032 | 0.023 | 0.023 | 0.026 | 0.027 |
| 21.25 | 0.026 | 0.023 | 0.023 | 0.027 | 0.028 | 0.028 |
| 21.75 | 0.023 | 0.026 | 0.026 | 0.031 | 0.030 | 0.027 |
| 22.25 | 0.028 | 0.027 | 0.030 | 0.032 | 0.028 | 0.022 |
| 22.75 | 0.031 | 0.031 | 0.031 | 0.028 | 0.019 | 0.014 |
| 23.25 | 0.034 | 0.032 | 0.022 | 0.016 | 0.010 | 0.009 |
| 23.75 | 0.033 | 0.018 | 0.009 | 0.007 | 0.006 | 0.006 |
| 24.25 | 0.016 | 0.005 | 0.003 | 0.003 | 0.004 | 0.004 |
| 24.75 | 0.002 | 0.002 | 0.002 | 0.002 | 0.003 | 0.004 |
| 25.25 | 0.000 | 0.001 | 0.001 | 0.002 | 0.002 | 0.003 |
| 25.75 | 0.000 | 0.001 | 0.001 | 0.002 | 0.002 | 0.003 |
| 26.25 | 0.000 | 0.001 | 0.001 | 0.001 | 0.002 | 0.002 |
| 26.75 | 0.000 | 0.000 | 0.001 | 0.001 | 0.002 | 0.002 |
| 27.25 | 0.000 | 0.000 | 0.001 | 0.001 | 0.002 | 0.002 |
| 27.75 | 0.000 | 0.000 | 0.001 | 0.001 | 0.001 | 0.002 |

The spectrum of S in 1/THz, smoothed by a Gaussian of σ = 0.30 THz, up to 27.8 THz and without the empty rows:

| THz | Harmonic | 300 K | 550 K | 800 K | 1050 K | 1300 K |
| --- | --- | --- | --- | --- | --- | --- |
| 0.25 | 0.004 | 0.001 | 0.001 | 0.001 | 0.002 | 0.005 |
| 0.75 | 0.004 | 0.005 | 0.007 | 0.008 | 0.011 | 0.018 |
| 1.25 | 0.017 | 0.021 | 0.021 | 0.026 | 0.030 | 0.038 |
| 1.75 | 0.037 | 0.042 | 0.043 | 0.051 | 0.051 | 0.060 |
| 2.25 | 0.066 | 0.069 | 0.070 | 0.072 | 0.068 | 0.073 |
| 2.75 | 0.084 | 0.080 | 0.086 | 0.082 | 0.083 | 0.087 |
| 3.25 | 0.080 | 0.083 | 0.086 | 0.090 | 0.095 | 0.105 |
| 3.75 | 0.087 | 0.097 | 0.099 | 0.103 | 0.110 | 0.117 |
| 4.25 | 0.113 | 0.118 | 0.118 | 0.123 | 0.122 | 0.118 |
| 4.75 | 0.127 | 0.124 | 0.125 | 0.130 | 0.124 | 0.120 |
| 5.25 | 0.123 | 0.126 | 0.124 | 0.128 | 0.128 | 0.121 |
| 5.75 | 0.126 | 0.127 | 0.121 | 0.127 | 0.125 | 0.115 |
| 6.25 | 0.124 | 0.112 | 0.120 | 0.117 | 0.116 | 0.100 |
| 6.75 | 0.116 | 0.118 | 0.119 | 0.112 | 0.105 | 0.095 |
| 7.25 | 0.119 | 0.119 | 0.110 | 0.108 | 0.096 | 0.094 |
| 7.75 | 0.108 | 0.108 | 0.107 | 0.093 | 0.084 | 0.090 |
| 8.25 | 0.094 | 0.091 | 0.085 | 0.072 | 0.070 | 0.079 |
| 8.75 | 0.070 | 0.065 | 0.059 | 0.055 | 0.057 | 0.060 |
| 9.25 | 0.046 | 0.051 | 0.048 | 0.048 | 0.047 | 0.047 |
| 9.75 | 0.048 | 0.046 | 0.045 | 0.043 | 0.044 | 0.043 |
| 10.25 | 0.038 | 0.037 | 0.039 | 0.039 | 0.039 | 0.040 |
| 10.75 | 0.032 | 0.032 | 0.035 | 0.038 | 0.036 | 0.038 |
| 11.25 | 0.031 | 0.029 | 0.030 | 0.032 | 0.034 | 0.035 |
| 11.75 | 0.025 | 0.026 | 0.024 | 0.028 | 0.032 | 0.031 |
| 12.25 | 0.024 | 0.027 | 0.028 | 0.028 | 0.029 | 0.030 |
| 12.75 | 0.027 | 0.026 | 0.027 | 0.025 | 0.026 | 0.027 |
| 13.25 | 0.021 | 0.022 | 0.020 | 0.019 | 0.022 | 0.022 |
| 13.75 | 0.016 | 0.019 | 0.018 | 0.018 | 0.021 | 0.022 |
| 14.25 | 0.018 | 0.021 | 0.020 | 0.021 | 0.023 | 0.022 |
| 14.75 | 0.022 | 0.023 | 0.022 | 0.023 | 0.024 | 0.022 |
| 15.25 | 0.022 | 0.018 | 0.020 | 0.019 | 0.022 | 0.021 |
| 15.75 | 0.014 | 0.013 | 0.018 | 0.020 | 0.026 | 0.023 |
| 16.25 | 0.015 | 0.020 | 0.027 | 0.028 | 0.028 | 0.023 |
| 16.75 | 0.031 | 0.029 | 0.028 | 0.025 | 0.021 | 0.017 |
| 17.25 | 0.030 | 0.021 | 0.019 | 0.016 | 0.014 | 0.010 |
| 17.75 | 0.016 | 0.014 | 0.013 | 0.009 | 0.008 | 0.006 |
| 18.25 | 0.013 | 0.007 | 0.005 | 0.004 | 0.004 | 0.004 |
| 18.75 | 0.002 | 0.002 | 0.002 | 0.002 | 0.003 | 0.003 |
| 19.25 | 0.000 | 0.001 | 0.002 | 0.002 | 0.002 | 0.002 |
| 19.75 | 0.001 | 0.001 | 0.001 | 0.001 | 0.002 | 0.002 |
| 20.25 | 0.001 | 0.001 | 0.001 | 0.001 | 0.001 | 0.002 |
| 20.75 | 0.001 | 0.001 | 0.001 | 0.001 | 0.001 | 0.002 |
| 21.25 | 0.000 | 0.001 | 0.001 | 0.001 | 0.001 | 0.001 |
| 21.75 | 0.000 | 0.001 | 0.001 | 0.001 | 0.001 | 0.001 |
| 22.25 | 0.001 | 0.001 | 0.001 | 0.001 | 0.001 | 0.001 |
| 22.75 | 0.001 | 0.001 | 0.001 | 0.001 | 0.001 | 0.001 |
| 23.25 | 0.001 | 0.001 | 0.001 | 0.001 | 0.001 | 0.001 |
| 23.75 | 0.001 | 0.000 | 0.000 | 0.000 | 0.000 | 0.001 |

The spectrum of Cl in 1/THz, smoothed by a Gaussian of σ = 0.30 THz, up to 27.8 THz and without the empty rows:

| THz | Harmonic | 300 K | 550 K | 800 K | 1050 K | 1300 K |
| --- | --- | --- | --- | --- | --- | --- |
| 0.25 | 0.005 | 0.002 | 0.004 | 0.005 | 0.009 | 0.040 |
| 0.75 | 0.013 | 0.024 | 0.029 | 0.034 | 0.044 | 0.079 |
| 1.25 | 0.076 | 0.088 | 0.086 | 0.096 | 0.103 | 0.120 |
| 1.75 | 0.145 | 0.145 | 0.142 | 0.161 | 0.150 | 0.153 |
| 2.25 | 0.167 | 0.171 | 0.169 | 0.191 | 0.177 | 0.165 |
| 2.75 | 0.170 | 0.170 | 0.183 | 0.184 | 0.193 | 0.170 |
| 3.25 | 0.172 | 0.177 | 0.180 | 0.183 | 0.188 | 0.171 |
| 3.75 | 0.178 | 0.185 | 0.178 | 0.177 | 0.178 | 0.168 |
| 4.25 | 0.176 | 0.169 | 0.165 | 0.166 | 0.161 | 0.156 |
| 4.75 | 0.147 | 0.154 | 0.147 | 0.146 | 0.141 | 0.137 |
| 5.25 | 0.144 | 0.139 | 0.130 | 0.128 | 0.130 | 0.120 |
| 5.75 | 0.120 | 0.121 | 0.121 | 0.114 | 0.114 | 0.106 |
| 6.25 | 0.108 | 0.103 | 0.114 | 0.099 | 0.097 | 0.090 |
| 6.75 | 0.091 | 0.100 | 0.105 | 0.088 | 0.081 | 0.074 |
| 7.25 | 0.100 | 0.092 | 0.087 | 0.071 | 0.063 | 0.059 |
| 7.75 | 0.090 | 0.069 | 0.059 | 0.049 | 0.047 | 0.045 |
| 8.25 | 0.056 | 0.039 | 0.033 | 0.032 | 0.034 | 0.034 |
| 8.75 | 0.024 | 0.018 | 0.020 | 0.021 | 0.022 | 0.025 |
| 9.25 | 0.008 | 0.010 | 0.013 | 0.014 | 0.015 | 0.018 |
| 9.75 | 0.003 | 0.006 | 0.009 | 0.009 | 0.011 | 0.013 |
| 10.25 | 0.001 | 0.004 | 0.006 | 0.007 | 0.008 | 0.009 |
| 10.75 | 0.001 | 0.003 | 0.004 | 0.005 | 0.006 | 0.007 |
| 11.25 | 0.000 | 0.002 | 0.003 | 0.004 | 0.005 | 0.005 |
| 11.75 | 0.000 | 0.002 | 0.002 | 0.003 | 0.004 | 0.004 |
| 12.25 | 0.000 | 0.001 | 0.002 | 0.003 | 0.003 | 0.003 |
| 12.75 | 0.000 | 0.001 | 0.002 | 0.002 | 0.002 | 0.003 |
| 13.25 | 0.000 | 0.001 | 0.001 | 0.002 | 0.002 | 0.002 |
| 13.75 | 0.000 | 0.001 | 0.001 | 0.001 | 0.002 | 0.002 |
| 14.25 | 0.000 | 0.001 | 0.001 | 0.001 | 0.001 | 0.002 |
| 14.75 | 0.000 | 0.000 | 0.001 | 0.001 | 0.001 | 0.001 |
| 15.25 | 0.000 | 0.000 | 0.001 | 0.001 | 0.001 | 0.001 |
| 15.75 | 0.000 | 0.000 | 0.000 | 0.001 | 0.001 | 0.001 |
| 16.25 | 0.000 | 0.000 | 0.000 | 0.000 | 0.001 | 0.001 |
| 16.75 | 0.000 | 0.000 | 0.000 | 0.000 | 0.000 | 0.001 |

The spectrum of Ca in 1/THz, smoothed by a Gaussian of σ = 0.30 THz, up to 27.8 THz and without the empty rows:

| THz | Harmonic | 300 K | 550 K | 800 K | 1050 K | 1300 K |
| --- | --- | --- | --- | --- | --- | --- |
| 0.25 | 0.006 | 0.001 | 0.002 | 0.003 | 0.007 | 0.022 |
| 0.75 | 0.007 | 0.013 | 0.016 | 0.022 | 0.029 | 0.053 |
| 1.25 | 0.040 | 0.046 | 0.049 | 0.061 | 0.067 | 0.087 |
| 1.75 | 0.074 | 0.078 | 0.083 | 0.102 | 0.101 | 0.116 |
| 2.25 | 0.122 | 0.131 | 0.133 | 0.146 | 0.133 | 0.137 |
| 2.75 | 0.164 | 0.159 | 0.169 | 0.157 | 0.157 | 0.151 |
| 3.25 | 0.150 | 0.149 | 0.148 | 0.147 | 0.152 | 0.151 |
| 3.75 | 0.123 | 0.132 | 0.126 | 0.132 | 0.139 | 0.142 |
| 4.25 | 0.114 | 0.118 | 0.117 | 0.123 | 0.129 | 0.126 |
| 4.75 | 0.099 | 0.107 | 0.109 | 0.114 | 0.118 | 0.117 |
| 5.25 | 0.106 | 0.109 | 0.107 | 0.111 | 0.111 | 0.109 |
| 5.75 | 0.111 | 0.111 | 0.109 | 0.113 | 0.112 | 0.105 |
| 6.25 | 0.115 | 0.111 | 0.124 | 0.119 | 0.117 | 0.101 |
| 6.75 | 0.126 | 0.138 | 0.139 | 0.128 | 0.116 | 0.100 |
| 7.25 | 0.156 | 0.152 | 0.140 | 0.126 | 0.111 | 0.098 |
| 7.75 | 0.158 | 0.143 | 0.128 | 0.109 | 0.099 | 0.089 |
| 8.25 | 0.136 | 0.110 | 0.091 | 0.081 | 0.078 | 0.075 |
| 8.75 | 0.078 | 0.063 | 0.060 | 0.057 | 0.058 | 0.057 |
| 9.25 | 0.039 | 0.043 | 0.046 | 0.042 | 0.043 | 0.039 |
| 9.75 | 0.032 | 0.031 | 0.032 | 0.029 | 0.030 | 0.028 |
| 10.25 | 0.017 | 0.017 | 0.020 | 0.020 | 0.021 | 0.020 |
| 10.75 | 0.007 | 0.010 | 0.012 | 0.013 | 0.015 | 0.014 |
| 11.25 | 0.004 | 0.006 | 0.008 | 0.009 | 0.012 | 0.011 |
| 11.75 | 0.003 | 0.005 | 0.006 | 0.007 | 0.009 | 0.009 |
| 12.25 | 0.002 | 0.004 | 0.005 | 0.006 | 0.007 | 0.007 |
| 12.75 | 0.001 | 0.003 | 0.004 | 0.004 | 0.005 | 0.006 |
| 13.25 | 0.000 | 0.002 | 0.003 | 0.004 | 0.004 | 0.005 |
| 13.75 | 0.000 | 0.001 | 0.002 | 0.003 | 0.003 | 0.004 |
| 14.25 | 0.000 | 0.001 | 0.002 | 0.002 | 0.003 | 0.003 |
| 14.75 | 0.000 | 0.001 | 0.002 | 0.002 | 0.002 | 0.003 |
| 15.25 | 0.000 | 0.001 | 0.001 | 0.001 | 0.002 | 0.002 |
| 15.75 | 0.000 | 0.001 | 0.001 | 0.001 | 0.002 | 0.002 |
| 16.25 | 0.000 | 0.000 | 0.001 | 0.001 | 0.001 | 0.001 |
| 16.75 | 0.000 | 0.000 | 0.001 | 0.001 | 0.001 | 0.001 |
| 17.25 | 0.000 | 0.000 | 0.000 | 0.001 | 0.001 | 0.001 |
| 17.75 | 0.000 | 0.000 | 0.000 | 0.000 | 0.001 | 0.001 |
| 18.25 | 0.000 | 0.000 | 0.000 | 0.000 | 0.000 | 0.001 |

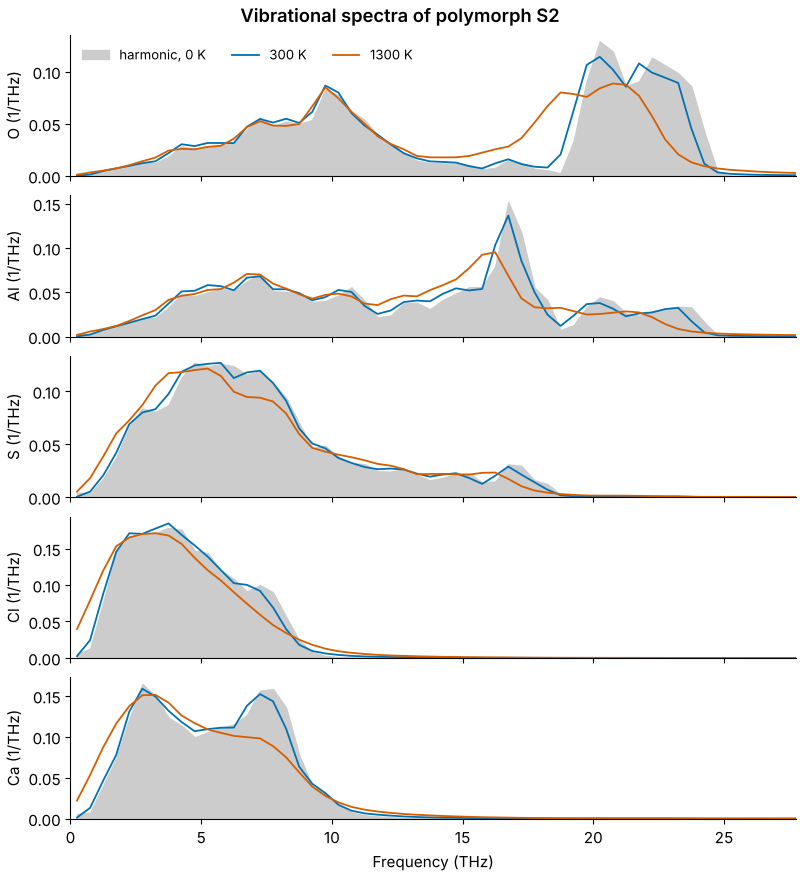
Each element's vibrational spectrum in polymorph S2, from its velocities at 300 and 1300 K, over the harmonic spectrum of the same box at 0 K (grey). Each curve has an area of 1.

Each element's mean frequency is the first moment of its spectrum before smoothing, from 0.2 THz to a quarter above the highest harmonic mode. Broad tails count in it, so it can rise while the peaks fall. The table has it in THz, with the error from the scatter between parts of the run, and its change from the harmonic one.

| Element | Harmonic | 300 K | 550 K | 800 K | 1050 K | 1300 K |
| --- | --- | --- | --- | --- | --- | --- |
| O | 15.45 | 15.04 ± 0.15 (−2.6%) | 14.81 ± 0.17 (−4.1%) | 14.83 ± 0.13 (−4.0%) | 14.72 ± 0.22 (−4.7%) | 14.47 ± 0.09 (−6.3%) |
| Al | 12.91 | 12.57 ± 0.10 (−2.6%) | 12.54 ± 0.13 (−2.9%) | 12.45 ± 0.04 (−3.6%) | 12.36 ± 0.15 (−4.3%) | 12.11 ± 0.07 (−6.2%) |
| S | 7.33 | 7.26 ± 0.03 (−0.9%) | 7.25 ± 0.04 (−1.0%) | 7.15 ± 0.06 (−2.4%) | 7.20 ± 0.07 (−1.7%) | 7.03 ± 0.09 (−4.1%) |
| Cl | 4.42 | 4.37 ± 0.04 (−1.3%) | 4.39 ± 0.04 (−0.8%) | 4.25 ± 0.06 (−3.9%) | 4.26 ± 0.02 (−3.8%) | 4.16 ± 0.03 (−6.0%) |
| Ca | 5.42 | 5.39 ± 0.03 (−0.7%) | 5.36 ± 0.03 (−1.0%) | 5.23 ± 0.04 (−3.5%) | 5.21 ± 0.03 (−3.8%) | 5.00 ± 0.02 (−7.8%) |

## NMR shieldings of CaAlSClO, polymorph S2

A magnetic field drives currents in the electrons, whose own field at a nucleus is −σB. The shielding tensor σ has principal values σ₁₁ ≤ σ₂₂ ≤ σ₃₃. Their mean is the isotropic shielding, which places a line under fast spinning. The span σ₃₃ − σ₁₁ and the skew, 3(mean − σ₂₂)/span, give the shape of a powder's line at rest. A spectrum shows shifts and not shieldings, δ = σ(reference) − σ, so each reference here is calculated too.

VASP finds the currents by linear response with gauge-including projectors (GIPAW), at a cutoff of 600 eV and with scalar relativity. It has that response neither for hybrids nor with the kinetic-energy density, so the functional is r²SCAN-L, the form of r²SCAN that takes the density's Laplacian in its place, on the structures as r²SCAN+rVV10 relaxed them. Its gaps are too narrow, which tends to stretch the differences between sites. The k-meshes are moved off Γ, which makes them converge faster, and each crystal is run on two. Their difference is the error bar, which leaves out the functional's error, vibrations and spin–orbit coupling.

VASP lists each atom's tensor without and with the field of the sample's own magnetisation. The first is used here, and that field is added for a sphere from the valence electrons' susceptibility, since spherical cores add nothing to another nucleus's isotropic shielding. VASP has two approximations to that susceptibility, and this is the one called vGv, whereas its own second column takes pGv. The tensors are then averaged over the crystal's symmetry, of which VASP may use only a part.

Polymorph S2 has the space group P1 and 60 atoms in its cell.

For reference, Al2O3, CaCl2, CaAl2S4 and CaS are relaxed in the same way and put through the same calculation. They made up the lowest mixture of competing phases at 0 K in the learned potential of the structure search. DFT may favour another mixture, so a sample that split could hold other phases, with other spectra.

### CaAlSClO, polymorph S2

Within 0.02 Å its space group is P1, and its cell of 60 atoms has these vectors in Å, which fix x, y and z: a₁ = (7.3821, 0.0000, 0.0000); a₂ = (-2.4064, 11.1083, 0.0000); a₃ = (-2.1475, -2.3699, 15.3387). Each atom's number in VASP's tables for this cell (a supercell has its own), its site and its fractional coordinates are:

```
  1 O1    0.73137 0.34435 0.95428
  2 O2    0.75409 0.85717 0.01541
  3 O3    0.09048 0.77418 0.03272
  4 O4    0.06866 0.26405 0.97479
  5 O5    0.40826 0.68068 0.97698
  6 O6    0.41972 0.18993 0.00703
  7 O7    0.73950 0.10148 0.99967
  8 O8    0.73239 0.59870 0.97479
  9 O9    0.07128 0.01620 0.98132
 10 O10   0.08292 0.52436 0.01348
 11 O11   0.41403 0.43633 0.01330
 12 O12   0.39406 0.92449 0.97901
 13 Al1   0.00466 0.90754 0.05496
 14 Al2   0.92505 0.11111 0.93741
 15 Al3   0.95087 0.63125 0.05265
 16 Al4   0.97104 0.38694 0.93663
 17 Al5   0.67127 0.24115 0.03052
 18 Al6   0.58308 0.44741 0.93799
 19 Al7   0.62488 0.96923 0.04067
 20 Al8   0.63279 0.72067 0.93918
 21 Al9   0.33594 0.57171 0.04669
 22 Al10  0.24533 0.77324 0.95263
 23 Al11  0.29275 0.29718 0.04758
 24 Al12  0.29706 0.04526 0.94643
 25 S1    0.82311 0.08734 0.79817
 26 S2    0.05767 0.98357 0.19195
 27 S3    0.97749 0.40529 0.80029
 28 S4    0.90310 0.66092 0.18730
 29 S5    0.45152 0.42137 0.80344
 30 S6    0.81123 0.35548 0.14864
 31 S7    0.57545 0.76595 0.80745
 32 S8    0.60300 0.02333 0.17444
 33 S9    0.04555 0.71008 0.83635
 34 S10   0.42071 0.65271 0.18210
 35 S11   0.27352 0.04811 0.80911
 36 S12   0.29508 0.30453 0.18713
 37 Cl1   0.69671 0.85200 0.59664
 38 Cl2   0.00421 0.85850 0.39673
 39 Cl3   0.17590 0.21163 0.39103
 40 Cl4   0.01595 0.55151 0.39356
 41 Cl5   0.86804 0.20523 0.59010
 42 Cl6   0.86140 0.51442 0.59588
 43 Cl7   0.34306 0.45631 0.59593
 44 Cl8   0.50336 0.92516 0.36438
 45 Cl9   0.37670 0.14057 0.62197
 46 Cl10  0.52984 0.60854 0.39282
 47 Cl11  0.16801 0.78517 0.62919
 48 Cl12  0.71021 0.28207 0.35844
 49 Ca1   0.22604 0.71912 0.31112
 50 Ca2   0.13893 0.22503 0.73324
 51 Ca3   0.85755 0.70365 0.49907
 52 Ca4   0.01773 0.36095 0.48886
 53 Ca5   0.94358 0.20005 0.23728
 54 Ca6   0.24207 0.58661 0.73708
 55 Ca7   0.39378 0.11257 0.28422
 56 Ca8   0.65057 0.34743 0.67830
 57 Ca9   0.62863 0.48399 0.25008
 58 Ca10  0.93228 0.87038 0.74931
 59 Ca11  0.73939 0.84454 0.25134
 60 Ca12  0.48598 0.95516 0.70460
```

| Site | Atoms in the cell | Neighbours (within 1.2 times either atom's nearest, as they are or scaled by covalent radii, with no atom but hydrogen between; a cation among anions lists only those) |
| --- | --- | --- |
| O1 | 1 | 3 Al at 1.78–1.80 Å |
| O2 | 1 | 3 Al at 1.79–1.82 Å |
| O3 | 1 | 3 Al at 1.78–1.82 Å |
| O4 | 1 | 3 Al at 1.82–1.83 Å |
| O5 | 1 | 3 Al at 1.79–1.82 Å |
| O6 | 1 | 3 Al at 1.79–1.80 Å |
| O7 | 1 | 3 Al at 1.78–1.80 Å |
| O8 | 1 | 3 Al at 1.81–1.82 Å |
| O9 | 1 | 3 Al at 1.80–1.83 Å |
| O10 | 1 | 3 Al at 1.81 Å |
| O11 | 1 | 3 Al at 1.80–1.83 Å |
| O12 | 1 | 3 Al at 1.77–1.80 Å |
| Al1 | 1 | 3 O at 1.78–1.83 Å; 1 S at 2.17 Å |
| Al2 | 1 | 3 O at 1.78–1.82 Å; 1 S at 2.17 Å |
| Al3 | 1 | 3 O at 1.81–1.82 Å; 1 S at 2.18 Å |
| Al4 | 1 | 3 O at 1.80–1.83 Å; 1 S at 2.18 Å |
| Al5 | 1 | 3 O at 1.80–1.80 Å; 1 S at 2.13 Å |
| Al6 | 1 | 3 O at 1.78–1.83 Å; 1 S at 2.16 Å |
| Al7 | 1 | 3 O at 1.78–1.80 Å; 1 S at 2.15 Å |
| Al8 | 1 | 3 O at 1.81–1.82 Å; 1 S at 2.19 Å |
| Al9 | 1 | 3 O at 1.79–1.81 Å; 1 S at 2.16 Å |
| Al10 | 1 | 3 O at 1.79–1.81 Å; 1 S at 2.12 Å |
| Al11 | 1 | 3 O at 1.80–1.82 Å; 1 S at 2.18 Å |
| Al12 | 1 | 3 O at 1.77–1.80 Å; 1 S at 2.14 Å |
| S1 | 1 | 1 Al at 2.17 Å; 3 Ca at 2.74–2.90 Å |
| S2 | 1 | 1 Al at 2.17 Å; 3 Ca at 2.71–2.87 Å |
| S3 | 1 | 1 Al at 2.18 Å; 3 Ca at 2.75–2.89 Å |
| S4 | 1 | 1 Al at 2.18 Å; 3 Ca at 2.76–2.90 Å |
| S5 | 1 | 1 Al at 2.16 Å; 3 Ca at 2.76–2.87 Å |
| S6 | 1 | 1 Al at 2.13 Å; 2 Ca at 2.64–2.71 Å |
| S7 | 1 | 1 Al at 2.19 Å; 3 Ca at 2.83–2.97 Å |
| S8 | 1 | 1 Al at 2.15 Å; 3 Ca at 2.71–2.84 Å |
| S9 | 1 | 1 Al at 2.12 Å; 2 Ca at 2.61–2.73 Å |
| S10 | 1 | 1 Al at 2.16 Å; 3 Ca at 2.76–2.91 Å |
| S11 | 1 | 1 Al at 2.14 Å; 3 Ca at 2.69–2.84 Å |
| S12 | 1 | 1 Al at 2.18 Å; 3 Ca at 2.82–2.96 Å |
| Cl1 | 1 | 3 Ca at 2.71–2.77 Å |
| Cl2 | 1 | 3 Ca at 2.68–2.86 Å |
| Cl3 | 1 | 3 Ca at 2.70–2.78 Å |
| Cl4 | 1 | 3 Ca at 2.75–2.79 Å; 1 Ca at 3.27 Å |
| Cl5 | 1 | 3 Ca at 2.68–2.88 Å |
| Cl6 | 1 | 3 Ca at 2.75–2.81 Å; 1 Ca at 3.22 Å |
| Cl7 | 1 | 3 Ca at 2.67–3.02 Å |
| Cl8 | 1 | 3 Ca at 2.72–2.85 Å |
| Cl9 | 1 | 3 Ca at 2.72–2.86 Å |
| Cl10 | 1 | 3 Ca at 2.67–3.01 Å |
| Cl11 | 1 | 4 Ca at 2.72–3.07 Å |
| Cl12 | 1 | 4 Ca at 2.71–3.12 Å |
| Ca1 | 1 | 4 Cl at 2.72–3.01 Å; 2 S at 2.76–2.76 Å |
| Ca2 | 1 | 4 S at 2.74–2.90 Å; 2 Cl at 2.75–2.86 Å |
| Ca3 | 1 | 6 Cl at 2.67–2.79 Å |
| Ca4 | 1 | 6 Cl at 2.67–2.81 Å |
| Ca5 | 1 | 4 S at 2.64–2.87 Å; 2 Cl at 2.73–2.93 Å |
| Ca6 | 1 | 4 S at 2.73–2.89 Å; 3 Cl at 2.79–3.22 Å |
| Ca7 | 1 | 3 Cl at 2.71–2.80 Å; 3 S at 2.71–2.96 Å |
| Ca8 | 1 | 4 Cl at 2.72–3.02 Å; 2 S at 2.76–2.77 Å |
| Ca9 | 1 | 4 S at 2.71–2.91 Å; 1 Cl at 2.77 Å; 2 Cl at 3.12–3.27 Å |
| Ca10 | 1 | 4 S at 2.61–2.96 Å; 2 Cl at 2.72–2.95 Å |
| Ca11 | 1 | 2 Cl at 2.76–2.85 Å; 4 S at 2.78–2.87 Å |
| Ca12 | 1 | 3 S at 2.69–2.97 Å; 3 Cl at 2.72–2.80 Å |

The main mesh makes the crystal repeat after at least 7.4 Å, with 1 k-points. On it r²SCAN-L's least direct gap is 4.05 eV. VASP's susceptibility, in 10⁻⁶ cm³ per mole of cells, and its tensors, in ppm, are:

```
Approximate magnetic susceptibility, vGv (10^-6 cm^3/mole)
     1       -653.863491         -0.292106        -10.121840
     2         -0.443024       -627.618865        -37.449891
     3         -9.500428        -37.154509       -655.404846

CSA tensor (J. Mason, Solid State Nucl. Magn. Reson. 2, 285 (1993))
  for chemical shielding  (including the isotropic core contribution)
  BDIR labels direction of applied magnetic field (i.e. B0)
  For BDIR==1, B0 along x-axis, etc.
  Induced field listed along cartesian directions for each BDIR
 ------------------------------------------------------------------------------------------
                 EXCLUDING G=0 CONTRIBUTION              INCLUDING G=0 CONTRIBUTION
 ------------------------------------------------------------------------------------------
  ion  BDIR            X           Y           Z                X           Y           Z
          (   iso_shield        span        skew ) (   iso_shield        span        skew )
 ------------------------------------------------------------------------------------------
    1     1     169.4035     -3.6762     -3.1546         178.4516     -3.6721     -3.0458
          2      -6.9053    228.6224      4.8292          -6.8904    237.3177      5.2355
          3       2.8852     -7.3693    259.4363           2.9682     -6.9683    268.3957
          (     219.1541     90.5548     -0.3275 ) (     228.0550     90.4386     -0.3221 )
    2     1     186.1042      8.6988     13.6703         195.1522      8.7029     13.7792
          2       3.9599    200.1234     20.7343           3.9749    208.8187     21.1407
          3       6.8175     15.6782    239.1573           6.9005     16.0792    248.1167
          (     208.4616     65.1856      0.6928 ) (     217.3625     65.3971      0.7112 )
    3     1     168.3505     -1.2327    -16.0358         177.3986     -1.2285    -15.9269
          2      -3.6225    215.4352     -4.1330          -3.6076    224.1305     -3.7266
          3     -17.2789      0.5196    256.1091         -17.1959      0.9206    265.0684
          (     213.2983     94.0568     -0.0715 ) (     222.1992     93.8774     -0.0655 )
    4     1     186.8913      6.4662     17.6137         195.9393      6.4703     17.7225
          2       8.4057    201.5162     15.7379           8.4206    210.2115     16.1443
          3      10.4912      8.7561    239.4166          10.5742      9.1571    248.3760
          (     209.2747     64.8183      0.4993 ) (     218.1756     65.0022      0.5175 )
    5     1     181.8359      4.8997    -11.5715         190.8839      4.9039    -11.4626
          2     -14.3148    191.1944     -7.3670         -14.2999    199.8897     -6.9606
          3      -7.9470    -22.8865    240.2017          -7.8640    -22.4855    249.1610
          (     204.4106     69.4498      0.5533 ) (     213.3115     69.0769      0.5573 )
    6     1     196.6505      2.7167     -0.4375         205.6986      2.7208     -0.3286
          2     -18.8818    241.8759     15.1699         -18.8669    250.5712     15.5763
          3      10.5074     12.5713    252.4835          10.5904     12.9723    261.4429
          (     230.3367     67.7627     -0.1935 ) (     239.2376     68.0250     -0.1735 )
    7     1     202.0335      9.2519    -22.8134         211.0815      9.2560    -22.7045
          2       0.7691    214.3321     -8.5797           0.7841    223.0274     -8.1733
          3     -15.4484    -15.6104    256.7211         -15.3654    -15.2094    265.6805
          (     224.3622     70.1167      0.5664 ) (     233.2632     69.7654      0.5689 )
    8     1     197.6743     -3.9267     14.4170         206.7223     -3.9225     14.5259
          2       0.2813    218.4301      7.0767           0.2963    227.1254      7.4830
          3       9.6688     13.7403    251.8358           9.7518     14.1412    260.7952
          (     222.6467     62.4841      0.2898 ) (     231.5476     62.6984      0.3046 )
    9     1     194.2585     12.2142    -17.5507         203.3066     12.2184    -17.4419
          2       3.5367    203.0335    -11.9565           3.5517    211.7288    -11.5501
          3      -4.5566    -17.3547    250.4529          -4.4736    -16.9537    259.4122
          (     215.9150     67.7006      0.6613 ) (     224.8159     67.4433      0.6570 )
   10     1     207.5076      4.7251     16.2711         216.5557      4.7292     16.3800
          2     -10.5852    249.9853      5.0593         -10.5703    258.6805      5.4657
          3       6.1913      9.9293    250.7573           6.2743     10.3302    259.7167
          (     236.0834     54.4203     -0.5056 ) (     244.9843     54.7154     -0.4787 )
   11     1     186.7804      6.1302    -14.4495         195.8285      6.1344    -14.3406
          2      -0.3262    195.4045    -18.0194          -0.3113    204.0998    -17.6131
          3     -10.9214    -14.1018    239.8406         -10.8384    -13.7008    248.8000
          (     207.3419     63.9629      0.7945 ) (     216.2428     63.5404      0.7991 )
   12     1     195.7089      3.7408      7.9091         204.7569      3.7449      8.0180
          2      -2.6728    250.3785     -2.9455          -2.6579    259.0738     -2.5391
          3      22.7961      1.1590    265.8686          22.8792      1.5600    274.8279
          (     237.3186     76.6244     -0.5104 ) (     246.2196     76.5946     -0.5035 )
   13     1     483.8112     -9.8498     -5.1901         492.8593     -9.8457     -5.0813
          2     -11.9935    500.4481     19.7783         -11.9786    509.1433     20.1847
          3      -6.1120     12.8581    548.2570          -6.0290     13.2591    557.2164
          (     510.8387     76.0484      0.4344 ) (     519.7397     76.2411      0.4453 )
   14     1     485.1841     -9.5629      6.8427         494.2322     -9.5587      6.9516
          2      -4.6216    478.4423     -3.7008          -4.6067    487.1376     -3.2944
          3      12.2686     -0.4171    546.3280          12.3516     -0.0162    555.2874
          (     503.3182     74.1345      0.6104 ) (     512.2191     74.3186      0.6059 )
   15     1     504.1151    -10.6687    -20.9257         513.1631    -10.6646    -20.8168
          2      -8.7566    490.6618      3.2560          -8.7417    499.3571      3.6624
          3     -22.7391     -2.3815    545.8669         -22.6561     -1.9805    554.8262
          (     513.5479     71.9071      0.4987 ) (     522.4488     71.8812      0.5042 )
   16     1     488.7864      4.9028     -9.4367         497.8344      4.9069     -9.3278
          2      -0.5414    496.5251    -10.3345          -0.5265    505.2204     -9.9281
          3     -11.0827     -8.6872    550.2031         -10.9996     -8.2862    559.1625
          (     511.8382     66.4662      0.7640 ) (     520.7391     66.2020      0.7695 )
   17     1     487.1823      6.2969      9.3084         496.2303      6.3010      9.4173
          2       8.4069    491.5097     30.4870           8.4218    500.2050     30.8934
          3      14.0322     30.1196    536.1548          14.1153     30.5206    545.1142
          (     504.9489     78.2802      0.7812 ) (     513.8498     79.0877      0.7698 )
   18     1     489.7757    -10.3013     19.1386         498.8238    -10.2972     19.2475
          2      -6.1176    489.9020     -6.6128          -6.1027    498.5973     -6.2064
          3      21.8754      2.4430    537.7391          21.9584      2.8440    546.6984
          (     505.8056     67.7372      0.5364 ) (     514.7065     67.9030      0.5338 )
   19     1     494.5618    -14.5468     -9.0527         503.6098    -14.5427     -8.9438
          2     -14.7000    483.4063     17.0391         -14.6851    492.1016     17.4455
          3     -15.3458      8.9829    529.8573         -15.2628      9.3839    538.8167
          (     502.6084     65.9040      0.3070 ) (     511.5093     66.2698      0.3069 )
   20     1     479.8266    -13.7207      6.7146         488.8747    -13.7166      6.8235
          2     -14.6298    504.9014    -26.8477         -14.6149    513.5967    -26.4413
          3      10.2689    -25.8912    556.6155          10.3520    -25.4902    565.5749
          (     513.7812     96.4027      0.4798 ) (     522.6821     96.0446      0.4773 )
   21     1     482.0863     -1.2726      3.0704         491.1344     -1.2685      3.1793
          2      -4.4158    495.2431     14.6941          -4.4009    503.9384     15.1005
          3       4.8821     15.5805    543.0256           4.9651     15.9815    551.9850
          (     506.7850     67.0357      0.6494 ) (     515.6859     67.2479      0.6612 )
   22     1     493.3720      1.7086     32.8685         502.4200      1.7127     32.9774
          2      -3.4168    487.5457      2.2297          -3.4019    496.2410      2.6360
          3      39.4128     10.9664    523.5761          39.4958     11.3674    532.5355
          (     501.4979     79.7639      0.5026 ) (     510.3988     80.0761      0.5061 )
   23     1     478.2306     -2.7551    -11.1125         487.2787     -2.7509    -11.0036
          2       1.5475    472.3377     -5.8966           1.5624    481.0330     -5.4903
          3     -11.5577    -16.2507    555.2122         -11.4747    -15.8497    564.1716
          (     501.9269     87.9965      0.8386 ) (     510.8278     87.9624      0.8355 )
   24     1     480.0401     -1.8178      1.1226         489.0881     -1.8136      1.2314
          2      -5.2558    496.0031     -6.1585          -5.2409    504.6984     -5.7521
          3      -0.8374     -5.4513    541.9332          -0.7544     -5.0503    550.8926
          (     505.9921     63.3879      0.4709 ) (     514.8930     63.2076      0.4770 )
   25     1     594.9892     11.2231     18.7297         604.0373     11.2272     18.8386
          2      23.5727    624.6359    121.8060          23.5877    633.3312    122.2124
          3      -8.4639     86.5022    587.2381          -8.3808     86.9032    596.1975
          (     602.2877    214.5225      0.1269 ) (     611.1886    215.2737      0.1247 )
   26     1     592.9042     15.6815     37.7300         601.9522     15.6856     37.8389
          2      21.4896    697.1762    128.2160          21.5046    705.8714    128.6224
          3      16.4578     82.3947    587.1614          16.5409     82.7957    596.1207
          (     625.7472    245.4856      0.4321 ) (     634.6481    246.0986      0.4296 )
   27     1     576.5553     -0.3703     27.2994         585.6034     -0.3662     27.4083
          2      15.4783    610.1481     25.2160          15.4932    618.8434     25.6224
          3      27.7154     23.7417    552.7393          27.7984     24.1427    561.6987
          (     579.8143     94.6213     -0.0937 ) (     588.7152     94.9858     -0.0920 )
   28     1     538.1739      5.6610     43.4436         547.2220      5.6651     43.5525
          2      13.4164    633.9368      7.5096          13.4314    642.6321      7.9160
          3      35.7537     -3.0466    543.4258          35.8367     -2.6456    552.3852
          (     571.8455    134.4763     -0.1658 ) (     580.7464    134.3175     -0.1682 )
   29     1     608.9817     17.5372    -45.2204         618.0297     17.5414    -45.1115
          2      12.7352    610.4805     39.2845          12.7502    619.1758     39.6908
          3     -31.7738     23.4656    603.0189         -31.6907     23.8666    611.9782
          (     607.4937     99.8102     -0.5155 ) (     616.3946    100.1742     -0.5131 )
   30     1     568.2194    -70.2329     -3.0392         577.2675    -70.2288     -2.9303
          2     -76.5798    659.9852    -35.7851         -76.5649    668.6805    -35.3787
          3       5.8441    -25.9122    651.2332           5.9272    -25.5112    660.1926
          (     626.4793    187.2415     -0.2205 ) (     635.3802    186.7679     -0.2245 )
   31     1     606.4195     39.8968    -24.3619         615.4675     39.9009    -24.2531
          2      35.7228    767.8967     96.5234          35.7377    776.5920     96.9298
          3      -3.7392     91.7603    673.6760          -3.6562     92.1612    682.6353
          (     682.6640    251.4930      0.4883 ) (     691.5649    251.7513      0.4902 )
   32     1     612.9902     -3.4985     22.8076         622.0383     -3.4944     22.9164
          2      -7.9746    554.1386      3.4260          -7.9596    562.8339      3.8324
          3      35.6074     17.2815    700.4658          35.6904     17.6825    709.4251
          (     622.5315    157.4466      0.3241 ) (     631.4324    157.8802      0.3211 )
   33     1     544.5114    -66.4850    -14.7244         553.5594    -66.4809    -14.6155
          2     -88.2282    664.8969    -17.0989         -88.2132    673.5922    -16.6925
          3     -12.1380     -0.1308    662.4275         -12.0550      0.2702    671.3869
          (     623.9453    197.7162     -0.6068 ) (     632.8462    197.4049     -0.6083 )
   34     1     615.4764     17.2841    -18.1941         624.5245     17.2883    -18.0852
          2      16.4594    626.9085     12.5134          16.4743    635.6038     12.9197
          3      -3.5271      0.2422    607.5081          -3.4441      0.6432    616.4674
          (     616.6310     46.3344     -0.0963 ) (     625.5319     46.3462     -0.1099 )
   35     1     615.6110     -6.2215      1.4942         624.6591     -6.2173      1.6031
          2      -0.1976    588.5625     34.2614          -0.1827    597.2578     34.6678
          3      11.1245     28.7331    686.0027          11.2076     29.1340    694.9621
          (     630.0588    117.0047      0.3624 ) (     638.9597    117.6748      0.3569 )
   36     1     627.5569     44.8359     -5.3258         636.6049     44.8400     -5.2169
          2      40.6919    799.0464     88.3148          40.7068    807.7417     88.7212
          3       9.1483     70.2599    649.0686           9.2313     70.6608    658.0280
          (     691.8906    238.3961      0.7463 ) (     700.7915    238.6238      0.7462 )
   37     1     780.3618    -63.6272    -40.4898         789.4099    -63.6231    -40.3810
          2     -76.7668    713.6934    115.5639         -76.7518    722.3887    115.9703
          3     -58.6328    111.0108    930.8476         -58.5497    111.4118    939.8070
          (     808.3009    355.9273      0.2954 ) (     817.2019    356.5396      0.2940 )
   38     1     734.4771     15.7705     15.2437         743.5252     15.7746     15.3525
          2      21.3774    767.7609      2.4747          21.3923    776.4562      2.8811
          3      23.2926    -17.9006    878.5760          23.3756    -17.4996    887.5354
          (     793.6047    157.9457      0.3334 ) (     802.5056    157.8912      0.3363 )
   39     1     779.3499    -62.1473    -40.7347         788.3980    -62.1432    -40.6258
          2     -84.4566    718.6150    109.7768         -84.4416    727.3103    110.1832
          3     -66.3189    104.5802    933.5883         -66.2359    104.9812    942.5477
          (     810.5177    351.7977      0.3217 ) (     819.4186    352.3729      0.3204 )
   40     1     756.1870     37.6201    -20.7945         765.2351     37.6243    -20.6856
          2      24.4230    826.4458    -10.7599          24.4379    835.1411    -10.3535
          3     -23.0571    -18.0560    818.0945         -22.9741    -17.6550    827.0538
          (     800.2424    111.1144     -0.1901 ) (     809.1433    110.5787     -0.2006 )
   41     1     740.5442     17.5440     20.1649         749.5923     17.5481     20.2738
          2      29.9708    764.7098      4.1626          29.9857    773.4051      4.5690
          3      25.7408    -17.1220    883.0221          25.8238    -16.7210    891.9815
          (     796.0920    164.0184      0.3142 ) (     804.9929    164.0086      0.3171 )
   42     1     763.1145     39.5478    -20.1001         772.1626     39.5520    -19.9912
          2      28.6799    833.7792    -17.1507          28.6948    842.4745    -16.7443
          3     -22.4320    -24.6132    827.3340         -22.3490    -24.2122    836.2934
          (     808.0759    119.6026     -0.0448 ) (     816.9768    119.0675     -0.0541 )
   43     1     776.6627     34.9195     44.7246         785.7108     34.9237     44.8334
          2      57.9050    712.0609     24.1109          57.9199    720.7562     24.5173
          3      46.5937     23.7878    907.6863          46.6767     24.1888    916.6457
          (     798.8033    240.7021      0.2334 ) (     807.7042    241.0922      0.2344 )
   44     1     798.6498     79.9039    -18.9604         807.6979     79.9081    -18.8515
          2      51.0895    852.6817     65.1781          51.1045    861.3770     65.5845
          3      13.2898     91.5742    832.1606          13.3728     91.9752    841.1200
          (     827.8307    210.5575      0.1653 ) (     836.7316    211.0659      0.1661 )
   45     1     795.3270     85.4423     -9.8599         804.3750     85.4465     -9.7510
          2      51.0561    849.7738     65.3411          51.0710    858.4691     65.7475
          3      15.0163     90.9023    823.8221          15.0993     91.3033    832.7815
          (     822.9743    212.5160      0.2409 ) (     831.8752    213.0213      0.2414 )
   46     1     778.2713     33.4314     36.9960         787.3193     33.4355     37.1049
          2      53.8699    713.2915     29.4964          53.8848    721.9868     29.9028
          3      40.7718     30.4748    906.5161          40.8549     30.8758    915.4755
          (     799.3596    234.5255      0.2257 ) (     808.2605    234.9638      0.2263 )
   47     1     834.5810     51.1878     59.9072         843.6291     51.1919     60.0161
          2      76.2358    849.2534    136.8154          76.2507    857.9487    137.2218
          3      63.5732    122.8559    875.9654          63.6562    123.2569    884.9248
          (     853.2666    301.0980      0.5757 ) (     862.1675    301.9433      0.5729 )
   48     1     836.2892     52.5924     56.4822         845.3372     52.5966     56.5911
          2      91.2242    832.4608    138.2798          91.2391    841.1561    138.6862
          3      60.9417    121.5304    869.1782          61.0247    121.9314    878.1376
          (     845.9761    309.4679      0.4953 ) (     854.8770    310.2926      0.4931 )
   49     1    1045.7899     36.9821      3.4090        1054.8380     36.9862      3.5179
          2      32.1015   1273.5021    -31.4838          32.1165   1282.1974    -31.0774
          3      14.9347    -19.5938   1136.6612          15.0178    -19.1928   1145.6206
          (    1151.9844    243.6236      0.2160 ) (    1160.8853    243.1767      0.2139 )
   50     1    1003.6919     10.1577     15.0739        1012.7400     10.1618     15.1828
          2      23.0576   1133.4756    -13.9957          23.0726   1142.1709    -13.5893
          3      22.5617    -28.3849   1159.5946          22.6447    -27.9839   1168.5540
          (    1098.9207    173.1388     -0.4720 ) (    1107.8216    172.6941     -0.4766 )
   51     1    1069.8925     14.9053     21.6247        1078.9406     14.9094     21.7336
          2      29.4249   1113.4468    -34.7893          29.4399   1122.1421    -34.3830
          3      -0.6900    -35.1747   1111.4089          -0.6070    -34.7737   1120.3683
          (    1098.2494     98.5077      0.0586 ) (    1107.1503     97.8719      0.0482 )
   52     1    1069.9604     15.0265     23.1274        1079.0085     15.0306     23.2363
          2      28.0990   1109.6856    -29.4085          28.1139   1118.3809    -29.0022
          3       1.9439    -32.8990   1109.3363           2.0270    -32.4980   1118.2957
          (    1096.3274     91.9006     -0.0616 ) (    1105.2283     91.2656     -0.0735 )
   53     1     967.3168    -11.7502     41.5667         976.3649    -11.7461     41.6756
          2      -8.0662   1093.8497    -11.9475          -8.0512   1102.5450    -11.5412
          3      10.5561    -22.8152   1120.2956          10.6391    -22.4142   1129.2550
          (    1060.4874    170.9226     -0.4353 ) (    1069.3883    170.5479     -0.4390 )
   54     1    1040.8011     11.5577    -26.3169        1049.8491     11.5618    -26.2080
          2     -42.0071   1154.9264    -26.1249         -41.9921   1163.6217    -25.7185
          3       6.1566    -17.7672   1218.9416           6.2396    -17.3662   1227.9010
          (    1138.2230    188.0122     -0.2024 ) (    1147.1239    187.6577     -0.2032 )
   55     1    1058.8945     15.1887     12.9354        1067.9426     15.1928     13.0442
          2     -81.5990   1219.7907   -102.0673         -81.5841   1228.4860   -101.6609
          3      55.4893    -75.3654   1125.1125          55.5723    -74.9645   1134.0719
          (    1134.5992    238.3374      0.7241 ) (    1143.5001    237.8160      0.7209 )
   56     1    1043.6621     34.1781     -5.6743        1052.7101     34.1822     -5.5654
          2      46.2246   1283.8615    -32.7908          46.2395   1292.5568    -32.3844
          3       3.9270    -19.6877   1133.9719           4.0100    -19.2868   1142.9313
          (    1153.8318    257.6397      0.2790 ) (    1162.7327    257.1900      0.2773 )
   57     1    1037.4190     12.8412    -18.7647        1046.4670     12.8453    -18.6558
          2     -37.5239   1145.4517      4.8467         -37.5089   1154.1470      5.2531
          3       2.6879     11.6167   1215.9846           2.7709     12.0177   1224.9439
          (    1132.9518    181.6790     -0.2101 ) (    1141.8527    181.6676     -0.2052 )
   58     1     962.3043    -17.8912     45.5130         971.3524    -17.8871     45.6219
          2      -6.4590   1086.9226    -22.5411          -6.4440   1095.6179    -22.1347
          3      22.9555    -38.6458   1100.4080          23.0386    -38.2448   1109.3674
          (    1049.8783    177.9199     -0.2301 ) (    1058.7792    177.4537     -0.2354 )
   59     1    1016.1395     19.3437     23.4515        1025.1876     19.3478     23.5604
          2      29.2602   1134.1884    -19.2457          29.2752   1142.8837    -18.8393
          3      28.3156    -24.4177   1171.7741          28.3987    -24.0167   1180.7335
          (    1107.3673    177.0233     -0.4367 ) (    1116.2682    176.6672     -0.4394 )
   60     1    1061.7203      9.9969     -0.1508        1070.7684     10.0010     -0.0419
          2     -85.8472   1239.7875   -110.8215         -85.8322   1248.4828   -110.4151
          3      48.3762    -90.6751   1136.0563          48.4592    -90.2741   1145.0157
          (    1145.8547    255.8531      0.8350 ) (    1154.7556    255.2910      0.8327 )
```

The susceptibility's mean is -645.6. For a cell of 1257.8 Å³ that is -0.852×10⁻⁶ by volume, so the sample's own field adds −(8π/3) × (-0.852) = 7.14 ppm. Atom 1's tensor without that term has the diagonal 169.40, 228.62, 259.44, whose mean is 219.15. With the term, and averaged over like atoms, O1 has 226.29 ppm. Like atoms differ by at most 0.00 ppm before they are averaged.

| Site | σ₁₁ | σ₂₂ | σ₃₃ | Isotropic |
| --- | --- | --- | --- | --- |
| O1 | 176.2 | 236.0 | 266.7 | 226.3 |
| O2 | 190.6 | 200.1 | 256.1 | 215.6 |
| O3 | 172.4 | 222.5 | 266.4 | 220.4 |
| O4 | 189.5 | 205.2 | 254.6 | 216.4 |
| O5 | 183.4 | 198.7 | 252.5 | 211.6 |
| O6 | 201.4 | 241.4 | 269.6 | 237.5 |
| O7 | 203.2 | 218.3 | 273.0 | 231.5 |
| O8 | 201.6 | 223.4 | 264.4 | 229.8 |
| O9 | 196.7 | 208.3 | 264.2 | 223.1 |
| O10 | 211.4 | 252.0 | 266.3 | 243.2 |
| O11 | 191.1 | 197.6 | 254.7 | 214.5 |
| O12 | 199.7 | 257.3 | 276.4 | 244.5 |
| Al1 | 485.5 | 506.7 | 561.8 | 518.0 |
| Al2 | 480.8 | 495.4 | 555.2 | 510.5 |
| Al3 | 490.8 | 508.6 | 562.7 | 520.7 |
| Al4 | 494.3 | 502.0 | 560.6 | 519.0 |
| Al5 | 482.7 | 491.7 | 561.8 | 512.1 |
| Al6 | 485.0 | 500.9 | 553.0 | 512.9 |
| Al7 | 480.0 | 503.0 | 546.3 | 509.7 |
| Al8 | 480.5 | 505.6 | 576.6 | 520.9 |
| Al9 | 487.7 | 499.1 | 555.0 | 513.9 |
| Al10 | 475.3 | 495.1 | 555.5 | 508.6 |
| Al11 | 477.3 | 484.5 | 565.3 | 509.1 |
| Al12 | 486.5 | 503.1 | 549.8 | 513.1 |
| S1 | 506.3 | 600.4 | 721.6 | 609.4 |
| S2 | 527.5 | 597.6 | 773.6 | 632.9 |
| S3 | 538.0 | 589.8 | 633.0 | 587.0 |
| S4 | 508.0 | 586.5 | 642.4 | 579.0 |
| S5 | 556.0 | 631.7 | 656.2 | 614.6 |
| S6 | 533.2 | 647.6 | 720.0 | 633.6 |
| S7 | 584.5 | 648.7 | 836.3 | 689.8 |
| S8 | 559.2 | 612.7 | 717.1 | 629.7 |
| S9 | 512.3 | 671.2 | 709.8 | 631.1 |
| S10 | 599.8 | 625.5 | 646.1 | 623.8 |
| S11 | 585.4 | 623.1 | 703.1 | 637.2 |
| S12 | 609.4 | 639.6 | 848.0 | 699.0 |
| Cl1 | 654.6 | 780.5 | 1011.2 | 815.4 |
| Cl2 | 730.6 | 783.0 | 888.6 | 800.7 |
| Cl3 | 660.3 | 780.0 | 1012.7 | 817.7 |
| Cl4 | 748.4 | 814.8 | 859.0 | 807.4 |
| Cl5 | 729.9 | 785.9 | 894.0 | 803.2 |
| Cl6 | 754.6 | 817.4 | 873.7 | 815.2 |
| Cl7 | 694.8 | 787.1 | 936.0 | 805.9 |
| Cl8 | 735.3 | 823.3 | 946.4 | 835.0 |
| Cl9 | 732.2 | 813.0 | 945.2 | 830.1 |
| Cl10 | 697.9 | 788.7 | 932.9 | 806.5 |
| Cl11 | 738.3 | 802.7 | 1040.2 | 860.4 |
| Cl12 | 723.5 | 802.1 | 1033.8 | 853.1 |
| Ca1 | 1046.2 | 1141.8 | 1289.4 | 1159.1 |
| Ca2 | 1005.9 | 1133.5 | 1178.7 | 1106.1 |
| Ca3 | 1057.2 | 1103.8 | 1155.1 | 1105.4 |
| Ca4 | 1056.7 | 1105.7 | 1148.0 | 1103.5 |
| Ca5 | 969.8 | 1092.6 | 1140.5 | 1067.6 |
| Ca6 | 1045.1 | 1158.1 | 1232.9 | 1145.4 |
| Ca7 | 1051.4 | 1084.6 | 1289.2 | 1141.7 |
| Ca8 | 1044.2 | 1137.2 | 1301.5 | 1161.0 |
| Ca9 | 1043.0 | 1152.5 | 1224.8 | 1140.1 |
| Ca10 | 961.3 | 1071.0 | 1138.8 | 1057.0 |
| Ca11 | 1013.2 | 1140.4 | 1189.9 | 1114.5 |
| Ca12 | 1060.7 | 1082.2 | 1316.1 | 1153.0 |

| Site | Atoms | Isotropic shielding (ppm) | Span (ppm) | Skew |
| --- | --- | --- | --- | --- |
| O1 | 1 | 226.3 | 90.5 | -0.32 |
| O2 | 1 | 215.6 | 65.5 | +0.71 |
| O3 | 1 | 220.4 | 94.0 | -0.07 |
| O4 | 1 | 216.4 | 65.1 | +0.52 |
| O5 | 1 | 211.6 | 69.1 | +0.56 |
| O6 | 1 | 237.5 | 68.1 | -0.17 |
| O7 | 1 | 231.5 | 69.8 | +0.57 |
| O8 | 1 | 229.8 | 62.8 | +0.30 |
| O9 | 1 | 223.1 | 67.5 | +0.66 |
| O10 | 1 | 243.2 | 54.8 | -0.48 |
| O11 | 1 | 214.5 | 63.6 | +0.80 |
| O12 | 1 | 244.5 | 76.7 | -0.50 |
| Al1 | 1 | 518.0 | 76.3 | +0.44 |
| Al2 | 1 | 510.5 | 74.4 | +0.61 |
| Al3 | 1 | 520.7 | 71.9 | +0.50 |
| Al4 | 1 | 519.0 | 66.3 | +0.77 |
| Al5 | 1 | 512.1 | 79.1 | +0.77 |
| Al6 | 1 | 512.9 | 68.0 | +0.53 |
| Al7 | 1 | 509.7 | 66.3 | +0.31 |
| Al8 | 1 | 520.9 | 96.1 | +0.48 |
| Al9 | 1 | 513.9 | 67.4 | +0.66 |
| Al10 | 1 | 508.6 | 80.1 | +0.51 |
| Al11 | 1 | 509.1 | 88.0 | +0.84 |
| Al12 | 1 | 513.1 | 63.3 | +0.48 |
| S1 | 1 | 609.4 | 215.3 | +0.13 |
| S2 | 1 | 632.9 | 246.1 | +0.43 |
| S3 | 1 | 587.0 | 95.0 | -0.09 |
| S4 | 1 | 579.0 | 134.3 | -0.17 |
| S5 | 1 | 614.6 | 100.2 | -0.51 |
| S6 | 1 | 633.6 | 186.8 | -0.23 |
| S7 | 1 | 689.8 | 251.8 | +0.49 |
| S8 | 1 | 629.7 | 157.9 | +0.32 |
| S9 | 1 | 631.1 | 197.4 | -0.61 |
| S10 | 1 | 623.8 | 46.3 | -0.11 |
| S11 | 1 | 637.2 | 117.7 | +0.36 |
| S12 | 1 | 699.0 | 238.6 | +0.75 |
| Cl1 | 1 | 815.4 | 356.6 | +0.29 |
| Cl2 | 1 | 800.7 | 158.0 | +0.34 |
| Cl3 | 1 | 817.7 | 352.4 | +0.32 |
| Cl4 | 1 | 807.4 | 110.6 | -0.20 |
| Cl5 | 1 | 803.2 | 164.1 | +0.32 |
| Cl6 | 1 | 815.2 | 119.1 | -0.06 |
| Cl7 | 1 | 805.9 | 241.1 | +0.23 |
| Cl8 | 1 | 835.0 | 211.1 | +0.17 |
| Cl9 | 1 | 830.1 | 213.0 | +0.24 |
| Cl10 | 1 | 806.5 | 235.0 | +0.23 |
| Cl11 | 1 | 860.4 | 302.0 | +0.57 |
| Cl12 | 1 | 853.1 | 310.3 | +0.49 |
| Ca1 | 1 | 1159.1 | 243.2 | +0.21 |
| Ca2 | 1 | 1106.1 | 172.8 | -0.48 |
| Ca3 | 1 | 1105.4 | 97.9 | +0.05 |
| Ca4 | 1 | 1103.5 | 91.3 | -0.07 |
| Ca5 | 1 | 1067.6 | 170.6 | -0.44 |
| Ca6 | 1 | 1145.4 | 187.8 | -0.20 |
| Ca7 | 1 | 1141.7 | 237.9 | +0.72 |
| Ca8 | 1 | 1161.0 | 257.2 | +0.28 |
| Ca9 | 1 | 1140.1 | 181.8 | -0.21 |
| Ca10 | 1 | 1057.0 | 177.5 | -0.24 |
| Ca11 | 1 | 1114.5 | 176.8 | -0.44 |
| Ca12 | 1 | 1153.0 | 255.4 | +0.83 |

### Al2O3, a competing phase

Within 0.02 Å its space group is R-3c, and its cell of 10 atoms has these vectors in Å, which fix x, y and z: a₁ = (-4.7497, 0.0000, 0.0000); a₂ = (2.3749, -4.1134, 0.0000); a₃ = (2.3749, 1.3711, 4.3212). Each atom's number in VASP's tables for this cell (a supercell has its own), its site and its fractional coordinates are:

```
  1 O1    0.80634 0.75000 0.25000
  2 O1    0.80634 0.55634 0.75000
  3 O1    0.19366 0.44366 0.25000
  4 O1    0.50000 0.05634 0.25000
  5 O1    0.50000 0.94366 0.75000
  6 O1    0.19366 0.25000 0.75000
  7 Al1   0.29629 0.64815 0.94443
  8 Al1   0.70371 0.85186 0.55556
  9 Al1   0.29629 0.14815 0.44443
 10 Al1   0.70371 0.35186 0.05556
```

| Site | Atoms in the cell | Neighbours (within 1.2 times either atom's nearest, as they are or scaled by covalent radii, with no atom but hydrogen between; a cation among anions lists only those) |
| --- | --- | --- |
| O1 | 6 | 4 Al at 1.85–1.96 Å |
| Al1 | 4 | 6 O at 1.85–1.96 Å |

The main mesh makes the crystal repeat after at least 25.9 Å, with 216 k-points. On it r²SCAN-L's least direct gap is 7.12 eV. VASP's susceptibility, in 10⁻⁶ cm³ per mole of cells, and its tensors, in ppm, are:

```
Approximate magnetic susceptibility, vGv (10^-6 cm^3/mole)
     1        -53.419814         -0.000000          0.000000
     2         -0.000000        -53.520179          0.215703
     3          0.000000          0.076188        -53.705965

CSA tensor (J. Mason, Solid State Nucl. Magn. Reson. 2, 285 (1993))
  for chemical shielding  (including the isotropic core contribution)
  BDIR labels direction of applied magnetic field (i.e. B0)
  For BDIR==1, B0 along x-axis, etc.
  Induced field listed along cartesian directions for each BDIR
 ------------------------------------------------------------------------------------------
                 EXCLUDING G=0 CONTRIBUTION              INCLUDING G=0 CONTRIBUTION
 ------------------------------------------------------------------------------------------
  ion  BDIR            X           Y           Z                X           Y           Z
          (   iso_shield        span        skew ) (   iso_shield        span        skew )
 ------------------------------------------------------------------------------------------
    1     1     194.7505     -0.0000      0.0000         205.7297     -0.0000      0.0000
          2      -0.0000    189.2956     -3.1163          -0.0000    200.2866     -3.1605
          3       0.0000     -2.0999    191.6964           0.0000     -2.1087    202.7113
          (     191.9141      7.1256     -0.6117 ) (     202.9092      7.1309     -0.6268 )
    2     1     190.6646      2.3632     -2.6950         201.6439      2.3632     -2.6950
          2       2.3647    193.3986      1.5568           2.3647    204.3897      1.5126
          3      -1.8160      1.0465    191.7010          -1.8160      1.0377    202.7159
          (     191.9214      7.1288     -0.6089 ) (     202.9165      7.1136     -0.6094 )
    3     1     190.6646      2.3632     -2.6950         201.6439      2.3632     -2.6950
          2       2.3647    193.3986      1.5568           2.3647    204.3897      1.5126
          3      -1.8160      1.0465    191.7010          -1.8160      1.0377    202.7159
          (     191.9214      7.1288     -0.6089 ) (     202.9165      7.1136     -0.6094 )
    4     1     190.6646     -2.3632      2.6950         201.6439     -2.3632      2.6950
          2      -2.3647    193.3986      1.5568          -2.3647    204.3897      1.5126
          3       1.8160      1.0465    191.7010           1.8160      1.0377    202.7159
          (     191.9214      7.1288     -0.6089 ) (     202.9165      7.1136     -0.6094 )
    5     1     190.6646     -2.3632      2.6950         201.6439     -2.3632      2.6950
          2      -2.3647    193.3986      1.5568          -2.3647    204.3897      1.5126
          3       1.8160      1.0465    191.7010           1.8160      1.0377    202.7159
          (     191.9214      7.1288     -0.6089 ) (     202.9165      7.1136     -0.6094 )
    6     1     194.7505     -0.0000      0.0000         205.7297     -0.0000      0.0000
          2      -0.0000    189.2956     -3.1163          -0.0000    200.2866     -3.1605
          3       0.0000     -2.0999    191.6964           0.0000     -2.1087    202.7113
          (     191.9141      7.1256     -0.6117 ) (     202.9092      7.1309     -0.6268 )
    7     1     576.9977     -1.7754      0.0030         587.9770     -1.7754      0.0030
          2       1.8238    576.3872     -0.0018           1.8238    587.3783     -0.0459
          3      -0.0125     -0.0388    566.6581          -0.0125     -0.0475    577.6730
          (     573.3477     10.3406     -0.8816 ) (     584.3427     10.3052     -0.8835 )
    8     1     576.9977      1.7754     -0.0030         587.9770      1.7754     -0.0030
          2      -1.8238    576.3872     -0.0018          -1.8238    587.3783     -0.0459
          3       0.0125     -0.0388    566.6581           0.0125     -0.0475    577.6730
          (     573.3477     10.3406     -0.8816 ) (     584.3427     10.3052     -0.8835 )
    9     1     576.9977      1.7754     -0.0030         587.9770      1.7754     -0.0030
          2      -1.8238    576.3872     -0.0018          -1.8238    587.3783     -0.0459
          3       0.0125     -0.0388    566.6581           0.0125     -0.0475    577.6730
          (     573.3477     10.3406     -0.8816 ) (     584.3427     10.3052     -0.8835 )
   10     1     576.9977     -1.7754      0.0030         587.9770     -1.7754      0.0030
          2       1.8238    576.3872     -0.0018           1.8238    587.3783     -0.0459
          3      -0.0125     -0.0388    566.6581          -0.0125     -0.0475    577.6730
          (     573.3477     10.3406     -0.8816 ) (     584.3427     10.3052     -0.8835 )
```

The susceptibility's mean is -53.5. For a cell of 84.4 Å³ that is -1.053×10⁻⁶ by volume, so the sample's own field adds −(8π/3) × (-1.053) = 8.82 ppm. Atom 1's tensor without that term has the diagonal 194.75, 189.30, 191.70, whose mean is 191.91. With the term, and averaged over like atoms, O1 has 200.74 ppm. Like atoms differ by at most 0.01 ppm before they are averaged.

| Site | σ₁₁ | σ₂₂ | σ₃₃ | Isotropic |
| --- | --- | --- | --- | --- |
| O1 | 196.5 | 202.2 | 203.6 | 200.7 |
| Al1 | 575.5 | 585.5 | 585.5 | 582.2 |

The coarser mesh makes the crystal repeat after at least 19 Å, with 96 k-points. On it r²SCAN-L's least direct gap is 7.30 eV. VASP's susceptibility, in 10⁻⁶ cm³ per mole of cells, and its tensors, in ppm, are:

```
Approximate magnetic susceptibility, vGv (10^-6 cm^3/mole)
     1        -53.460306         -0.000000          0.000000
     2         -0.000000        -53.754623          0.224566
     3          0.000000          0.057604        -53.417241

CSA tensor (J. Mason, Solid State Nucl. Magn. Reson. 2, 285 (1993))
  for chemical shielding  (including the isotropic core contribution)
  BDIR labels direction of applied magnetic field (i.e. B0)
  For BDIR==1, B0 along x-axis, etc.
  Induced field listed along cartesian directions for each BDIR
 ------------------------------------------------------------------------------------------
                 EXCLUDING G=0 CONTRIBUTION              INCLUDING G=0 CONTRIBUTION
 ------------------------------------------------------------------------------------------
  ion  BDIR            X           Y           Z                X           Y           Z
          (   iso_shield        span        skew ) (   iso_shield        span        skew )
 ------------------------------------------------------------------------------------------
    1     1     194.9060     -0.0000      0.0000         205.8972     -0.0000      0.0000
          2      -0.0000    189.2271     -3.1142          -0.0000    200.2930     -3.1569
          3       0.0000     -2.1415    191.9485           0.0000     -2.1402    202.9068
          (     192.0272      7.2774     -0.6265 ) (     203.0324      7.2507     -0.6293 )
    2     1     190.8342      2.3530     -2.7019         201.8254      2.3530     -2.7019
          2       2.3750    193.3238      1.5583           2.3750    204.3898      1.5156
          3      -1.8455      1.0637    191.9507          -1.8455      1.0650    202.9090
          (     192.0362      6.9896     -0.6683 ) (     203.0414      7.0304     -0.6468 )
    3     1     190.8342      2.3530     -2.7019         201.8254      2.3530     -2.7019
          2       2.3750    193.3238      1.5583           2.3750    204.3898      1.5156
          3      -1.8455      1.0637    191.9507          -1.8455      1.0650    202.9090
          (     192.0362      6.9896     -0.6683 ) (     203.0414      7.0304     -0.6468 )
    4     1     190.8342     -2.3530      2.7019         201.8254     -2.3530      2.7019
          2      -2.3750    193.3238      1.5583          -2.3750    204.3898      1.5156
          3       1.8455      1.0637    191.9507           1.8455      1.0650    202.9090
          (     192.0362      6.9896     -0.6683 ) (     203.0414      7.0304     -0.6468 )
    5     1     190.8342     -2.3530      2.7019         201.8254     -2.3530      2.7019
          2      -2.3750    193.3238      1.5583          -2.3750    204.3898      1.5156
          3       1.8455      1.0637    191.9507           1.8455      1.0650    202.9090
          (     192.0362      6.9896     -0.6683 ) (     203.0414      7.0304     -0.6468 )
    6     1     194.9060     -0.0000      0.0000         205.8972     -0.0000      0.0000
          2      -0.0000    189.2271     -3.1142          -0.0000    200.2930     -3.1569
          3       0.0000     -2.1415    191.9485           0.0000     -2.1402    202.9068
          (     192.0272      7.2774     -0.6265 ) (     203.0324      7.2507     -0.6293 )
    7     1     576.9991     -1.7694      0.0139         587.9904     -1.7694      0.0139
          2       1.8408    576.6597      0.0030           1.8408    587.7256     -0.0397
          3      -0.0462     -0.0585    566.8042          -0.0462     -0.0572    577.7625
          (     573.4877     10.1988     -0.9320 ) (     584.4929     10.2329     -0.9464 )
    8     1     576.9991      1.7694     -0.0139         587.9904      1.7694     -0.0139
          2      -1.8408    576.6597      0.0030          -1.8408    587.7256     -0.0397
          3       0.0462     -0.0585    566.8042           0.0462     -0.0572    577.7625
          (     573.4877     10.1988     -0.9320 ) (     584.4929     10.2329     -0.9464 )
    9     1     576.9991      1.7694     -0.0139         587.9904      1.7694     -0.0139
          2      -1.8408    576.6597      0.0030          -1.8408    587.7256     -0.0397
          3       0.0462     -0.0585    566.8042           0.0462     -0.0572    577.7625
          (     573.4877     10.1988     -0.9320 ) (     584.4929     10.2329     -0.9464 )
   10     1     576.9991     -1.7694      0.0139         587.9904     -1.7694      0.0139
          2       1.8408    576.6597      0.0030           1.8408    587.7256     -0.0397
          3      -0.0462     -0.0585    566.8042          -0.0462     -0.0572    577.7625
          (     573.4877     10.1988     -0.9320 ) (     584.4929     10.2329     -0.9464 )
```

The susceptibility's mean is -53.5. For a cell of 84.4 Å³ that is -1.053×10⁻⁶ by volume, so the sample's own field adds −(8π/3) × (-1.053) = 8.82 ppm. Atom 1's tensor without that term has the diagonal 194.91, 189.23, 191.95, whose mean is 192.03. With the term, and averaged over like atoms, O1 has 200.86 ppm. Like atoms differ by at most 0.01 ppm before they are averaged.

| Site | σ₁₁ | σ₂₂ | σ₃₃ | Isotropic |
| --- | --- | --- | --- | --- |
| O1 | 196.5 | 202.4 | 203.6 | 200.9 |
| Al1 | 575.6 | 585.7 | 585.7 | 582.3 |

| Site | Atoms | Isotropic shielding (ppm) | Span (ppm) | Skew |
| --- | --- | --- | --- | --- |
| O1 | 6 | 200.7 ± 0.1 | 7.1 ± <0.1 | -0.62 |
| Al1 | 4 | 582.2 ± 0.1 | 10.0 ± 0.1 | -1.00 |

### CaCl2, a competing phase

Within 0.02 Å its space group is Pbca, and its cell of 24 atoms has these vectors in Å, which fix x, y and z: a₁ = (-6.6269, 0.0000, 0.0000); a₂ = (0.0000, 0.0000, -6.8666); a₃ = (0.0000, -12.9182, 0.0000). Each atom's number in VASP's tables for this cell (a supercell has its own), its site and its fractional coordinates are:

```
  1 Cl1   0.49773 0.23526 0.46930
  2 Cl1   0.99773 0.76474 0.03070
  3 Cl1   0.00227 0.73526 0.53070
  4 Cl1   0.50227 0.26474 0.96930
  5 Cl1   0.50227 0.76474 0.53070
  6 Cl1   0.00227 0.23526 0.96930
  7 Cl1   0.99773 0.26474 0.46930
  8 Cl1   0.49773 0.73526 0.03070
  9 Cl2   0.34439 0.88830 0.79585
 10 Cl2   0.84439 0.11170 0.70415
 11 Cl2   0.15561 0.38830 0.20415
 12 Cl2   0.65561 0.61170 0.29585
 13 Cl2   0.65561 0.11170 0.20415
 14 Cl2   0.15561 0.88830 0.29585
 15 Cl2   0.84439 0.61170 0.79585
 16 Cl2   0.34439 0.38830 0.70415
 17 Ca1   0.22761 0.04580 0.61192
 18 Ca1   0.72761 0.95421 0.88808
 19 Ca1   0.27239 0.54580 0.38808
 20 Ca1   0.77239 0.45420 0.11192
 21 Ca1   0.77239 0.95421 0.38808
 22 Ca1   0.27239 0.04580 0.11192
 23 Ca1   0.72761 0.45420 0.61192
 24 Ca1   0.22761 0.54580 0.88808
```

| Site | Atoms in the cell | Neighbours (within 1.2 times either atom's nearest, as they are or scaled by covalent radii, with no atom but hydrogen between; a cation among anions lists only those) |
| --- | --- | --- |
| Cl1 | 8 | 4 Ca at 2.81–2.88 Å; 4 Cl at 3.32–3.37 Å |
| Cl2 | 8 | 3 Ca at 2.72–2.84 Å; 1 Cl at 3.37 Å |
| Ca1 | 8 | 7 Cl at 2.72–2.88 Å |

The main mesh makes the crystal repeat after at least 25.8 Å, with 32 k-points. On it r²SCAN-L's least direct gap is 5.92 eV. VASP's susceptibility, in 10⁻⁶ cm³ per mole of cells, and its tensors, in ppm, are:

```
Approximate magnetic susceptibility, vGv (10^-6 cm^3/mole)
     1       -349.776733          0.000000         -0.000000
     2          0.000000       -354.020797          0.000000
     3         -0.000000          0.000000       -353.299657

CSA tensor (J. Mason, Solid State Nucl. Magn. Reson. 2, 285 (1993))
  for chemical shielding  (including the isotropic core contribution)
  BDIR labels direction of applied magnetic field (i.e. B0)
  For BDIR==1, B0 along x-axis, etc.
  Induced field listed along cartesian directions for each BDIR
 ------------------------------------------------------------------------------------------
                 EXCLUDING G=0 CONTRIBUTION              INCLUDING G=0 CONTRIBUTION
 ------------------------------------------------------------------------------------------
  ion  BDIR            X           Y           Z                X           Y           Z
          (   iso_shield        span        skew ) (   iso_shield        span        skew )
 ------------------------------------------------------------------------------------------
    1     1     754.2288     17.5868    -22.3617         764.3247     17.5868    -22.3617
          2      21.0935    746.8501     -3.9495          21.0935    757.0151     -3.9495
          3     -21.1421     -1.0910    758.9063         -21.1421     -1.0910    769.0625
          (     753.3284     59.3759      0.1761 ) (     763.4674     59.3755      0.1751 )
    2     1     754.2288    -17.5868     22.3617         764.3247    -17.5868     22.3617
          2     -21.0935    746.8501     -3.9495         -21.0935    757.0151     -3.9495
          3      21.1421     -1.0910    758.9063          21.1421     -1.0910    769.0625
          (     753.3284     59.3759      0.1761 ) (     763.4674     59.3755      0.1751 )
    3     1     754.2288     17.5868     22.3617         764.3247     17.5868     22.3617
          2      21.0935    746.8501      3.9495          21.0935    757.0151      3.9495
          3      21.1421      1.0910    758.9063          21.1421      1.0910    769.0625
          (     753.3284     59.3759      0.1761 ) (     763.4674     59.3755      0.1751 )
    4     1     754.2288    -17.5868    -22.3617         764.3247    -17.5868    -22.3617
          2     -21.0935    746.8501      3.9495         -21.0935    757.0151      3.9495
          3     -21.1421      1.0910    758.9063         -21.1421      1.0910    769.0625
          (     753.3284     59.3759      0.1761 ) (     763.4674     59.3755      0.1751 )
    5     1     754.2288     17.5868    -22.3617         764.3247     17.5868    -22.3617
          2      21.0935    746.8501     -3.9495          21.0935    757.0151     -3.9495
          3     -21.1421     -1.0910    758.9063         -21.1421     -1.0910    769.0625
          (     753.3284     59.3759      0.1761 ) (     763.4674     59.3755      0.1751 )
    6     1     754.2288    -17.5868     22.3617         764.3247    -17.5868     22.3617
          2     -21.0935    746.8501     -3.9495         -21.0935    757.0151     -3.9495
          3      21.1421     -1.0910    758.9063          21.1421     -1.0910    769.0625
          (     753.3284     59.3759      0.1761 ) (     763.4674     59.3755      0.1751 )
    7     1     754.2288     17.5868     22.3617         764.3247     17.5868     22.3617
          2      21.0935    746.8501      3.9495          21.0935    757.0151      3.9495
          3      21.1421      1.0910    758.9063          21.1421      1.0910    769.0625
          (     753.3284     59.3759      0.1761 ) (     763.4674     59.3755      0.1751 )
    8     1     754.2288    -17.5868    -22.3617         764.3247    -17.5868    -22.3617
          2     -21.0935    746.8501      3.9495         -21.0935    757.0151      3.9495
          3     -21.1421      1.0910    758.9063         -21.1421      1.0910    769.0625
          (     753.3284     59.3759      0.1761 ) (     763.4674     59.3755      0.1751 )
    9     1     735.5143     30.0634     -0.7989         745.6102     30.0634     -0.7989
          2      28.7663    783.7953    -55.4806          28.7663    793.9603    -55.4806
          3       0.7785    -61.3204    763.5004           0.7785    -61.3204    773.6566
          (     760.9367    135.8124      0.4051 ) (     771.0757    135.8289      0.4056 )
   10     1     735.5143    -30.0634      0.7989         745.6102    -30.0634      0.7989
          2     -28.7663    783.7953    -55.4806         -28.7663    793.9603    -55.4806
          3      -0.7785    -61.3204    763.5004          -0.7785    -61.3204    773.6566
          (     760.9367    135.8124      0.4051 ) (     771.0757    135.8289      0.4056 )
   11     1     735.5143     30.0634      0.7989         745.6102     30.0634      0.7989
          2      28.7663    783.7953     55.4806          28.7663    793.9603     55.4806
          3      -0.7785     61.3204    763.5004          -0.7785     61.3204    773.6566
          (     760.9367    135.8124      0.4051 ) (     771.0757    135.8289      0.4056 )
   12     1     735.5143    -30.0634     -0.7989         745.6102    -30.0634     -0.7989
          2     -28.7663    783.7953     55.4806         -28.7663    793.9603     55.4806
          3       0.7785     61.3204    763.5004           0.7785     61.3204    773.6566
          (     760.9367    135.8124      0.4051 ) (     771.0757    135.8289      0.4056 )
   13     1     735.5143     30.0634     -0.7989         745.6102     30.0634     -0.7989
          2      28.7663    783.7953    -55.4806          28.7663    793.9603    -55.4806
          3       0.7785    -61.3204    763.5004           0.7785    -61.3204    773.6566
          (     760.9367    135.8124      0.4051 ) (     771.0757    135.8289      0.4056 )
   14     1     735.5143    -30.0634      0.7989         745.6102    -30.0634      0.7989
          2     -28.7663    783.7953    -55.4806         -28.7663    793.9603    -55.4806
          3      -0.7785    -61.3204    763.5004          -0.7785    -61.3204    773.6566
          (     760.9367    135.8124      0.4051 ) (     771.0757    135.8289      0.4056 )
   15     1     735.5143     30.0634      0.7989         745.6102     30.0634      0.7989
          2      28.7663    783.7953     55.4806          28.7663    793.9603     55.4806
          3      -0.7785     61.3204    763.5004          -0.7785     61.3204    773.6566
          (     760.9367    135.8124      0.4051 ) (     771.0757    135.8289      0.4056 )
   16     1     735.5143    -30.0634     -0.7989         745.6102    -30.0634     -0.7989
          2     -28.7663    783.7953     55.4806         -28.7663    793.9603     55.4806
          3       0.7785     61.3204    763.5004           0.7785     61.3204    773.6566
          (     760.9367    135.8124      0.4051 ) (     771.0757    135.8289      0.4056 )
   17     1    1094.1828     18.7678      3.6535        1104.2787     18.7678      3.6535
          2      18.4284   1116.8489      2.8204          18.4284   1127.0139      2.8204
          3       3.0720      0.0269   1113.2840           3.0720      0.0269   1123.4401
          (    1108.1052     44.3036     -0.3231 ) (    1118.2442     44.3393     -0.3240 )
   18     1    1094.1828    -18.7678     -3.6535        1104.2787    -18.7678     -3.6535
          2     -18.4284   1116.8489      2.8204         -18.4284   1127.0139      2.8204
          3      -3.0720      0.0269   1113.2840          -3.0720      0.0269   1123.4401
          (    1108.1052     44.3036     -0.3231 ) (    1118.2442     44.3393     -0.3240 )
   19     1    1094.1828     18.7678     -3.6535        1104.2787     18.7678     -3.6535
          2      18.4284   1116.8489     -2.8204          18.4284   1127.0139     -2.8204
          3      -3.0720     -0.0269   1113.2840          -3.0720     -0.0269   1123.4401
          (    1108.1052     44.3036     -0.3231 ) (    1118.2442     44.3393     -0.3240 )
   20     1    1094.1828    -18.7678      3.6535        1104.2787    -18.7678      3.6535
          2     -18.4284   1116.8489     -2.8204         -18.4284   1127.0139     -2.8204
          3       3.0720     -0.0269   1113.2840           3.0720     -0.0269   1123.4401
          (    1108.1052     44.3036     -0.3231 ) (    1118.2442     44.3393     -0.3240 )
   21     1    1094.1828     18.7678      3.6535        1104.2787     18.7678      3.6535
          2      18.4284   1116.8489      2.8204          18.4284   1127.0139      2.8204
          3       3.0720      0.0269   1113.2840           3.0720      0.0269   1123.4401
          (    1108.1052     44.3036     -0.3231 ) (    1118.2442     44.3393     -0.3240 )
   22     1    1094.1828    -18.7678     -3.6535        1104.2787    -18.7678     -3.6535
          2     -18.4284   1116.8489      2.8204         -18.4284   1127.0139      2.8204
          3      -3.0720      0.0269   1113.2840          -3.0720      0.0269   1123.4401
          (    1108.1052     44.3036     -0.3231 ) (    1118.2442     44.3393     -0.3240 )
   23     1    1094.1828     18.7678     -3.6535        1104.2787     18.7678     -3.6535
          2      18.4284   1116.8489     -2.8204          18.4284   1127.0139     -2.8204
          3      -3.0720     -0.0269   1113.2840          -3.0720     -0.0269   1123.4401
          (    1108.1052     44.3036     -0.3231 ) (    1118.2442     44.3393     -0.3240 )
   24     1    1094.1828    -18.7678      3.6535        1104.2787    -18.7678      3.6535
          2     -18.4284   1116.8489     -2.8204         -18.4284   1127.0139     -2.8204
          3       3.0720     -0.0269   1113.2840           3.0720     -0.0269   1123.4401
          (    1108.1052     44.3036     -0.3231 ) (    1118.2442     44.3393     -0.3240 )
```

The susceptibility's mean is -352.4. For a cell of 587.8 Å³ that is -0.995×10⁻⁶ by volume, so the sample's own field adds −(8π/3) × (-0.995) = 8.34 ppm. Atom 1's tensor without that term has the diagonal 754.23, 746.85, 758.91, whose mean is 753.33. With the term, and averaged over like atoms, Cl1 has 761.67 ppm. Like atoms differ by at most 0.00 ppm before they are averaged.

| Site | σ₁₁ | σ₂₂ | σ₃₃ | Isotropic |
| --- | --- | --- | --- | --- |
| Cl1 | 733.7 | 758.2 | 793.1 | 761.7 |
| Cl2 | 710.5 | 750.9 | 846.4 | 769.3 |
| Ca1 | 1091.9 | 1121.2 | 1136.2 | 1116.4 |

The coarser mesh makes the crystal repeat after at least 19.9 Å, with 18 k-points. On it r²SCAN-L's least direct gap is 5.93 eV. VASP's susceptibility, in 10⁻⁶ cm³ per mole of cells, and its tensors, in ppm, are:

```
Approximate magnetic susceptibility, vGv (10^-6 cm^3/mole)
     1       -347.479606          0.000000          0.000000
     2          0.000000       -353.347971          0.000000
     3          0.000000          0.000000       -353.375578

CSA tensor (J. Mason, Solid State Nucl. Magn. Reson. 2, 285 (1993))
  for chemical shielding  (including the isotropic core contribution)
  BDIR labels direction of applied magnetic field (i.e. B0)
  For BDIR==1, B0 along x-axis, etc.
  Induced field listed along cartesian directions for each BDIR
 ------------------------------------------------------------------------------------------
                 EXCLUDING G=0 CONTRIBUTION              INCLUDING G=0 CONTRIBUTION
 ------------------------------------------------------------------------------------------
  ion  BDIR            X           Y           Z                X           Y           Z
          (   iso_shield        span        skew ) (   iso_shield        span        skew )
 ------------------------------------------------------------------------------------------
    1     1     754.6959     17.6357    -22.3184         764.7286     17.6357    -22.3184
          2      21.1263    747.4430     -3.9496          21.1263    757.5881     -3.9496
          3     -21.2017     -1.1162    759.4153         -21.2017     -1.1162    769.5777
          (     753.8514     59.4280      0.1747 ) (     763.9648     59.4343      0.1729 )
    2     1     754.6959    -17.6357     22.3184         764.7286    -17.6357     22.3184
          2     -21.1263    747.4430     -3.9496         -21.1263    757.5881     -3.9496
          3      21.2017     -1.1162    759.4153          21.2017     -1.1162    769.5777
          (     753.8514     59.4280      0.1747 ) (     763.9648     59.4343      0.1729 )
    3     1     754.6959     17.6357     22.3184         764.7286     17.6357     22.3184
          2      21.1263    747.4430      3.9496          21.1263    757.5881      3.9496
          3      21.2017      1.1162    759.4153          21.2017      1.1162    769.5777
          (     753.8514     59.4280      0.1747 ) (     763.9648     59.4343      0.1729 )
    4     1     754.6959    -17.6357    -22.3184         764.7286    -17.6357    -22.3184
          2     -21.1263    747.4430      3.9496         -21.1263    757.5881      3.9496
          3     -21.2017      1.1162    759.4153         -21.2017      1.1162    769.5777
          (     753.8514     59.4280      0.1747 ) (     763.9648     59.4343      0.1729 )
    5     1     754.6959     17.6357    -22.3184         764.7286     17.6357    -22.3184
          2      21.1263    747.4430     -3.9496          21.1263    757.5881     -3.9496
          3     -21.2017     -1.1162    759.4153         -21.2017     -1.1162    769.5777
          (     753.8514     59.4280      0.1747 ) (     763.9648     59.4343      0.1729 )
    6     1     754.6959    -17.6357     22.3184         764.7286    -17.6357     22.3184
          2     -21.1263    747.4430     -3.9496         -21.1263    757.5881     -3.9496
          3      21.2017     -1.1162    759.4153          21.2017     -1.1162    769.5777
          (     753.8514     59.4280      0.1747 ) (     763.9648     59.4343      0.1729 )
    7     1     754.6959     17.6357     22.3184         764.7286     17.6357     22.3184
          2      21.1263    747.4430      3.9496          21.1263    757.5881      3.9496
          3      21.2017      1.1162    759.4153          21.2017      1.1162    769.5777
          (     753.8514     59.4280      0.1747 ) (     763.9648     59.4343      0.1729 )
    8     1     754.6959    -17.6357    -22.3184         764.7286    -17.6357    -22.3184
          2     -21.1263    747.4430      3.9496         -21.1263    757.5881      3.9496
          3     -21.2017      1.1162    759.4153         -21.2017      1.1162    769.5777
          (     753.8514     59.4280      0.1747 ) (     763.9648     59.4343      0.1729 )
    9     1     736.0685     30.2185     -0.8019         746.1013     30.2185     -0.8019
          2      28.8357    784.6027    -55.4931          28.8357    794.7479    -55.4931
          3       0.7806    -61.3555    763.9590           0.7806    -61.3555    774.1213
          (     761.5434    136.0158      0.4054 ) (     771.6568    136.0435      0.4062 )
   10     1     736.0685    -30.2185      0.8019         746.1013    -30.2185      0.8019
          2     -28.8357    784.6027    -55.4931         -28.8357    794.7479    -55.4931
          3      -0.7806    -61.3555    763.9590          -0.7806    -61.3555    774.1213
          (     761.5434    136.0158      0.4054 ) (     771.6568    136.0435      0.4062 )
   11     1     736.0685     30.2185      0.8019         746.1013     30.2185      0.8019
          2      28.8357    784.6027     55.4931          28.8357    794.7479     55.4931
          3      -0.7806     61.3555    763.9590          -0.7806     61.3555    774.1213
          (     761.5434    136.0158      0.4054 ) (     771.6568    136.0435      0.4062 )
   12     1     736.0685    -30.2185     -0.8019         746.1013    -30.2185     -0.8019
          2     -28.8357    784.6027     55.4931         -28.8357    794.7479     55.4931
          3       0.7806     61.3555    763.9590           0.7806     61.3555    774.1213
          (     761.5434    136.0158      0.4054 ) (     771.6568    136.0435      0.4062 )
   13     1     736.0685     30.2185     -0.8019         746.1013     30.2185     -0.8019
          2      28.8357    784.6027    -55.4931          28.8357    794.7479    -55.4931
          3       0.7806    -61.3555    763.9590           0.7806    -61.3555    774.1213
          (     761.5434    136.0158      0.4054 ) (     771.6568    136.0435      0.4062 )
   14     1     736.0685    -30.2185      0.8019         746.1013    -30.2185      0.8019
          2     -28.8357    784.6027    -55.4931         -28.8357    794.7479    -55.4931
          3      -0.7806    -61.3555    763.9590          -0.7806    -61.3555    774.1213
          (     761.5434    136.0158      0.4054 ) (     771.6568    136.0435      0.4062 )
   15     1     736.0685     30.2185      0.8019         746.1013     30.2185      0.8019
          2      28.8357    784.6027     55.4931          28.8357    794.7479     55.4931
          3      -0.7806     61.3555    763.9590          -0.7806     61.3555    774.1213
          (     761.5434    136.0158      0.4054 ) (     771.6568    136.0435      0.4062 )
   16     1     736.0685    -30.2185     -0.8019         746.1013    -30.2185     -0.8019
          2     -28.8357    784.6027     55.4931         -28.8357    794.7479     55.4931
          3       0.7806     61.3555    763.9590           0.7806     61.3555    774.1213
          (     761.5434    136.0158      0.4054 ) (     771.6568    136.0435      0.4062 )
   17     1    1094.2499     18.7463      3.6410        1104.2827     18.7463      3.6410
          2      18.4374   1117.2967      2.8356          18.4374   1127.4419      2.8356
          3       3.0797      0.0405   1113.5636           3.0797      0.0405   1123.7259
          (    1108.3701     44.4902     -0.3228 ) (    1118.4835     44.5501     -0.3256 )
   18     1    1094.2499    -18.7463     -3.6410        1104.2827    -18.7463     -3.6410
          2     -18.4374   1117.2967      2.8356         -18.4374   1127.4419      2.8356
          3      -3.0797      0.0405   1113.5636          -3.0797      0.0405   1123.7259
          (    1108.3701     44.4902     -0.3228 ) (    1118.4835     44.5501     -0.3256 )
   19     1    1094.2499     18.7463     -3.6410        1104.2827     18.7463     -3.6410
          2      18.4374   1117.2967     -2.8356          18.4374   1127.4419     -2.8356
          3      -3.0797     -0.0405   1113.5636          -3.0797     -0.0405   1123.7259
          (    1108.3701     44.4902     -0.3228 ) (    1118.4835     44.5501     -0.3256 )
   20     1    1094.2499    -18.7463      3.6410        1104.2827    -18.7463      3.6410
          2     -18.4374   1117.2967     -2.8356         -18.4374   1127.4419     -2.8356
          3       3.0797     -0.0405   1113.5636           3.0797     -0.0405   1123.7259
          (    1108.3701     44.4902     -0.3228 ) (    1118.4835     44.5501     -0.3256 )
   21     1    1094.2499     18.7463      3.6410        1104.2827     18.7463      3.6410
          2      18.4374   1117.2967      2.8356          18.4374   1127.4419      2.8356
          3       3.0797      0.0405   1113.5636           3.0797      0.0405   1123.7259
          (    1108.3701     44.4902     -0.3228 ) (    1118.4835     44.5501     -0.3256 )
   22     1    1094.2499    -18.7463     -3.6410        1104.2827    -18.7463     -3.6410
          2     -18.4374   1117.2967      2.8356         -18.4374   1127.4419      2.8356
          3      -3.0797      0.0405   1113.5636          -3.0797      0.0405   1123.7259
          (    1108.3701     44.4902     -0.3228 ) (    1118.4835     44.5501     -0.3256 )
   23     1    1094.2499     18.7463     -3.6410        1104.2827     18.7463     -3.6410
          2      18.4374   1117.2967     -2.8356          18.4374   1127.4419     -2.8356
          3      -3.0797     -0.0405   1113.5636          -3.0797     -0.0405   1123.7259
          (    1108.3701     44.4902     -0.3228 ) (    1118.4835     44.5501     -0.3256 )
   24     1    1094.2499    -18.7463      3.6410        1104.2827    -18.7463      3.6410
          2     -18.4374   1117.2967     -2.8356         -18.4374   1127.4419     -2.8356
          3       3.0797     -0.0405   1113.5636           3.0797     -0.0405   1123.7259
          (    1108.3701     44.4902     -0.3228 ) (    1118.4835     44.5501     -0.3256 )
```

The susceptibility's mean is -351.4. For a cell of 587.8 Å³ that is -0.993×10⁻⁶ by volume, so the sample's own field adds −(8π/3) × (-0.993) = 8.32 ppm. Atom 1's tensor without that term has the diagonal 754.70, 747.44, 759.42, whose mean is 753.85. With the term, and averaged over like atoms, Cl1 has 762.17 ppm. Like atoms differ by at most 0.00 ppm before they are averaged.

| Site | σ₁₁ | σ₂₂ | σ₃₃ | Isotropic |
| --- | --- | --- | --- | --- |
| Cl1 | 734.2 | 758.7 | 793.6 | 762.2 |
| Cl2 | 711.0 | 751.4 | 847.1 | 769.9 |
| Ca1 | 1092.0 | 1121.5 | 1136.6 | 1116.7 |

| Site | Atoms | Isotropic shielding (ppm) | Span (ppm) | Skew |
| --- | --- | --- | --- | --- |
| Cl1 | 8 | 761.7 ± 0.5 | 59.4 ± 0.1 | +0.17 |
| Cl2 | 8 | 769.3 ± 0.6 | 135.8 ± 0.2 | +0.41 |
| Ca1 | 8 | 1116.4 ± 0.2 | 44.4 ± 0.2 | -0.32 |

### CaAl2S4, a competing phase

Within 0.02 Å its space group is Fddd, and its cell of 56 atoms has these vectors in Å, which fix x, y and z: a₁ = (6.0197, 9.9815, 0.0000); a₂ = (-6.0197, 9.9815, 0.0000); a₃ = (6.0197, 0.0000, 10.0316). Each atom's number in VASP's tables for this cell (a supercell has its own), its site and its fractional coordinates are:

```
  1 Al1   0.99143 0.73618 0.74884
  2 Al1   0.01267 0.25973 0.25115
  3 Al1   0.73618 0.99143 0.25115
  4 Al1   0.25973 0.01267 0.74884
  5 Al1   0.25858 0.51382 0.75115
  6 Al1   0.23733 0.99027 0.24884
  7 Al1   0.51382 0.25857 0.24884
  8 Al1   0.99027 0.23733 0.75115
  9 Al2   0.76277 0.59519 0.75020
 10 Al2   0.15501 0.48703 0.24980
 11 Al2   0.59520 0.76277 0.24980
 12 Al2   0.48703 0.15500 0.75020
 13 Al2   0.48723 0.65480 0.74980
 14 Al2   0.09500 0.76297 0.25020
 15 Al2   0.65481 0.48723 0.25020
 16 Al2   0.76297 0.09500 0.74980
 17 S1    0.27994 0.31048 0.75187
 18 S1    0.44139 0.96819 0.24813
 19 S1    0.31049 0.27993 0.24813
 20 S1    0.96820 0.44138 0.75187
 21 S1    0.97007 0.93952 0.74813
 22 S1    0.80862 0.28180 0.25187
 23 S1    0.93952 0.97006 0.25187
 24 S1    0.28181 0.80861 0.74813
 25 S2    0.20872 0.04191 0.08085
 26 S2    0.03894 0.71043 0.91915
 27 S2    0.04191 0.20871 0.91915
 28 S2    0.71044 0.03894 0.08085
 29 S2    0.04129 0.20809 0.41915
 30 S2    0.21106 0.53956 0.58085
 31 S2    0.20809 0.04128 0.58085
 32 S2    0.53957 0.21106 0.41915
 33 S3    0.20907 0.54062 0.07965
 34 S3    0.53904 0.71128 0.92035
 35 S3    0.54062 0.20906 0.92035
 36 S3    0.71128 0.53903 0.07965
 37 S3    0.04094 0.70938 0.42035
 38 S3    0.71097 0.53872 0.57965
 39 S3    0.70938 0.04093 0.57965
 40 S3    0.53872 0.71096 0.42035
 41 S4    0.46716 0.97091 0.74769
 42 S4    0.77679 0.78515 0.25230
 43 S4    0.97091 0.46715 0.25230
 44 S4    0.78515 0.77678 0.74769
 45 S4    0.78285 0.27909 0.75230
 46 S4    0.47322 0.46485 0.24769
 47 S4    0.27909 0.78284 0.24769
 48 S4    0.46485 0.47321 0.75230
 49 Ca1   0.50199 0.99801 0.99602
 50 Ca1   0.99801 0.50199 0.00398
 51 Ca1   0.74801 0.25199 0.50398
 52 Ca1   0.25199 0.74801 0.49602
 53 Ca2   0.75000 0.75000 0.50000
 54 Ca2   0.50000 0.50000 0.00000
 55 Ca3   0.25000 0.25000 0.50000
 56 Ca3   0.00000 0.00000 0.00000
```

| Site | Atoms in the cell | Neighbours (within 1.2 times either atom's nearest, as they are or scaled by covalent radii, with no atom but hydrogen between; a cation among anions lists only those) |
| --- | --- | --- |
| Al1 | 8 | 4 S at 2.23–2.27 Å |
| Al2 | 8 | 4 S at 2.23–2.26 Å |
| S1 | 8 | 2 Al at 2.23–2.27 Å; 2 Ca at 3.00 Å |
| S2 | 8 | 2 Al at 2.26 Å; 2 Ca at 3.02–3.04 Å |
| S3 | 8 | 2 Al at 2.26 Å; 2 Ca at 3.00–3.03 Å |
| S4 | 8 | 2 Al at 2.23–2.26 Å; 2 Ca at 2.99–2.99 Å |
| Ca1 | 4 | 8 S at 2.99–3.04 Å |
| Ca2 | 2 | 8 S at 2.99–3.03 Å |
| Ca3 | 2 | 8 S at 3.00–3.02 Å |

The main mesh makes the crystal repeat after at least 12 Å, with 4 k-points. On it r²SCAN-L's least direct gap is 4.41 eV. VASP's susceptibility, in 10⁻⁶ cm³ per mole of cells, and its tensors, in ppm, are:

```
Approximate magnetic susceptibility, vGv (10^-6 cm^3/mole)
     1       -690.301171          0.000000          0.000000
     2          0.000000       -655.962900         -0.000000
     3          0.000000         -0.000000       -639.561700

CSA tensor (J. Mason, Solid State Nucl. Magn. Reson. 2, 285 (1993))
  for chemical shielding  (including the isotropic core contribution)
  BDIR labels direction of applied magnetic field (i.e. B0)
  For BDIR==1, B0 along x-axis, etc.
  Induced field listed along cartesian directions for each BDIR
 ------------------------------------------------------------------------------------------
                 EXCLUDING G=0 CONTRIBUTION              INCLUDING G=0 CONTRIBUTION
 ------------------------------------------------------------------------------------------
  ion  BDIR            X           Y           Z                X           Y           Z
          (   iso_shield        span        skew ) (   iso_shield        span        skew )
 ------------------------------------------------------------------------------------------
    1     1     450.7779      9.5932      0.3976         461.2521      9.5932      0.3976
          2      17.1935    481.2789      0.9835          17.1935    491.3563      0.9835
          3      -0.6032      0.3794    470.9656          -0.6032      0.3794    480.7201
          (     467.6741     40.6216     -0.2417 ) (     477.7762     40.3239     -0.2177 )
    2     1     450.7779     -9.5932     -0.3976         461.2521     -9.5932     -0.3976
          2     -17.1935    481.2789      0.9835         -17.1935    491.3563      0.9835
          3       0.6032      0.3794    470.9656           0.6032      0.3794    480.7201
          (     467.6741     40.6216     -0.2417 ) (     477.7762     40.3239     -0.2177 )
    3     1     450.7779     -9.5932      0.3976         461.2521     -9.5932      0.3976
          2     -17.1935    481.2789     -0.9835         -17.1935    491.3563     -0.9835
          3      -0.6032     -0.3794    470.9656          -0.6032     -0.3794    480.7201
          (     467.6741     40.6216     -0.2417 ) (     477.7762     40.3239     -0.2177 )
    4     1     450.7779      9.5932     -0.3976         461.2521      9.5932     -0.3976
          2      17.1935    481.2789     -0.9835          17.1935    491.3563     -0.9835
          3       0.6032     -0.3794    470.9656           0.6032     -0.3794    480.7201
          (     467.6741     40.6216     -0.2417 ) (     477.7762     40.3239     -0.2177 )
    5     1     450.7779      9.5932      0.3976         461.2521      9.5932      0.3976
          2      17.1935    481.2789      0.9835          17.1935    491.3563      0.9835
          3      -0.6032      0.3794    470.9656          -0.6032      0.3794    480.7201
          (     467.6741     40.6216     -0.2417 ) (     477.7762     40.3239     -0.2177 )
    6     1     450.7779     -9.5932     -0.3976         461.2521     -9.5932     -0.3976
          2     -17.1935    481.2789      0.9835         -17.1935    491.3563      0.9835
          3       0.6032      0.3794    470.9656           0.6032      0.3794    480.7201
          (     467.6741     40.6216     -0.2417 ) (     477.7762     40.3239     -0.2177 )
    7     1     450.7779     -9.5932      0.3976         461.2521     -9.5932      0.3976
          2     -17.1935    481.2789     -0.9835         -17.1935    491.3563     -0.9835
          3      -0.6032     -0.3794    470.9656          -0.6032     -0.3794    480.7201
          (     467.6741     40.6216     -0.2417 ) (     477.7762     40.3239     -0.2177 )
    8     1     450.7779      9.5932     -0.3976         461.2521      9.5932     -0.3976
          2      17.1935    481.2789     -0.9835          17.1935    491.3563     -0.9835
          3       0.6032     -0.3794    470.9656           0.6032     -0.3794    480.7201
          (     467.6741     40.6216     -0.2417 ) (     477.7762     40.3239     -0.2177 )
    9     1     500.2529     -4.9042     -0.2120         510.7270     -4.9042     -0.2120
          2     -10.6303    451.3178     -0.5029         -10.6303    461.3952     -0.5029
          3       0.0611      0.0844    477.5582           0.0611      0.0844    487.3126
          (     476.3763     51.3434     -0.0692 ) (     486.4783     51.7217     -0.0485 )
   10     1     500.2529      4.9042      0.2120         510.7270      4.9042      0.2120
          2      10.6303    451.3178     -0.5029          10.6303    461.3952     -0.5029
          3      -0.0611      0.0844    477.5582          -0.0611      0.0844    487.3126
          (     476.3763     51.3434     -0.0692 ) (     486.4783     51.7217     -0.0485 )
   11     1     500.2529      4.9042     -0.2120         510.7270      4.9042     -0.2120
          2      10.6303    451.3178      0.5029          10.6303    461.3952      0.5029
          3       0.0611     -0.0844    477.5582           0.0611     -0.0844    487.3126
          (     476.3763     51.3434     -0.0692 ) (     486.4783     51.7217     -0.0485 )
   12     1     500.2529     -4.9042      0.2120         510.7270     -4.9042      0.2120
          2     -10.6303    451.3178      0.5029         -10.6303    461.3952      0.5029
          3      -0.0611     -0.0844    477.5582          -0.0611     -0.0844    487.3126
          (     476.3763     51.3434     -0.0692 ) (     486.4783     51.7217     -0.0485 )
   13     1     500.2529     -4.9042     -0.2120         510.7270     -4.9042     -0.2120
          2     -10.6303    451.3178     -0.5029         -10.6303    461.3952     -0.5029
          3       0.0611      0.0844    477.5582           0.0611      0.0844    487.3126
          (     476.3763     51.3434     -0.0692 ) (     486.4783     51.7217     -0.0485 )
   14     1     500.2529      4.9042      0.2120         510.7270      4.9042      0.2120
          2      10.6303    451.3178     -0.5029          10.6303    461.3952     -0.5029
          3      -0.0611      0.0844    477.5582          -0.0611      0.0844    487.3126
          (     476.3763     51.3434     -0.0692 ) (     486.4783     51.7217     -0.0485 )
   15     1     500.2529      4.9042     -0.2120         510.7270      4.9042     -0.2120
          2      10.6303    451.3178      0.5029          10.6303    461.3952      0.5029
          3       0.0611     -0.0844    477.5582           0.0611     -0.0844    487.3126
          (     476.3763     51.3434     -0.0692 ) (     486.4783     51.7217     -0.0485 )
   16     1     500.2529     -4.9042      0.2120         510.7270     -4.9042      0.2120
          2     -10.6303    451.3178      0.5029         -10.6303    461.3952      0.5029
          3      -0.0611     -0.0844    477.5582          -0.0611     -0.0844    487.3126
          (     476.3763     51.3434     -0.0692 ) (     486.4783     51.7217     -0.0485 )
   17     1     628.4518    -21.7842     -0.8803         638.9259    -21.7842     -0.8803
          2       5.0524    634.2844      7.8406           5.0524    644.3619      7.8406
          3      -1.0137      8.7154    623.6718          -1.0137      8.7154    633.4262
          (     628.8027     25.2525      0.3937 ) (     638.9047     25.4305      0.3763 )
   18     1     628.4518     21.7842      0.8803         638.9259     21.7842      0.8803
          2      -5.0524    634.2844      7.8406          -5.0524    644.3619      7.8406
          3       1.0137      8.7154    623.6718           1.0137      8.7154    633.4262
          (     628.8027     25.2525      0.3937 ) (     638.9047     25.4305      0.3763 )
   19     1     628.4518     21.7842     -0.8803         638.9259     21.7842     -0.8803
          2      -5.0524    634.2844     -7.8406          -5.0524    644.3619     -7.8406
          3      -1.0137     -8.7154    623.6718          -1.0137     -8.7154    633.4262
          (     628.8027     25.2525      0.3937 ) (     638.9047     25.4305      0.3763 )
   20     1     628.4518    -21.7842      0.8803         638.9259    -21.7842      0.8803
          2       5.0524    634.2844     -7.8406           5.0524    644.3619     -7.8406
          3       1.0137     -8.7154    623.6718           1.0137     -8.7154    633.4262
          (     628.8027     25.2525      0.3937 ) (     638.9047     25.4305      0.3763 )
   21     1     628.4518    -21.7842     -0.8803         638.9259    -21.7842     -0.8803
          2       5.0524    634.2844      7.8406           5.0524    644.3619      7.8406
          3      -1.0137      8.7154    623.6718          -1.0137      8.7154    633.4262
          (     628.8027     25.2525      0.3937 ) (     638.9047     25.4305      0.3763 )
   22     1     628.4518     21.7842      0.8803         638.9259     21.7842      0.8803
          2      -5.0524    634.2844      7.8406          -5.0524    644.3619      7.8406
          3       1.0137      8.7154    623.6718           1.0137      8.7154    633.4262
          (     628.8027     25.2525      0.3937 ) (     638.9047     25.4305      0.3763 )
   23     1     628.4518     21.7842     -0.8803         638.9259     21.7842     -0.8803
          2      -5.0524    634.2844     -7.8406          -5.0524    644.3619     -7.8406
          3      -1.0137     -8.7154    623.6718          -1.0137     -8.7154    633.4262
          (     628.8027     25.2525      0.3937 ) (     638.9047     25.4305      0.3763 )
   24     1     628.4518    -21.7842      0.8803         638.9259    -21.7842      0.8803
          2       5.0524    634.2844     -7.8406           5.0524    644.3619     -7.8406
          3       1.0137     -8.7154    623.6718           1.0137     -8.7154    633.4262
          (     628.8027     25.2525      0.3937 ) (     638.9047     25.4305      0.3763 )
   25     1     570.0395    -35.8318      0.5383         580.5136    -35.8318      0.5383
          2     -49.9561    606.7047      0.7134         -49.9561    616.7821      0.7134
          3      -0.6502     -0.8657    725.5069          -0.6502     -0.8657    735.2613
          (     634.0837    183.7822     -0.0153 ) (     644.1857    183.1832     -0.0169 )
   26     1     570.0395     35.8318     -0.5383         580.5136     35.8318     -0.5383
          2      49.9561    606.7047      0.7134          49.9561    616.7821      0.7134
          3       0.6502     -0.8657    725.5069           0.6502     -0.8657    735.2613
          (     634.0837    183.7822     -0.0153 ) (     644.1857    183.1832     -0.0169 )
   27     1     570.0395     35.8318      0.5383         580.5136     35.8318      0.5383
          2      49.9561    606.7047     -0.7134          49.9561    616.7821     -0.7134
          3      -0.6502      0.8657    725.5069          -0.6502      0.8657    735.2613
          (     634.0837    183.7822     -0.0153 ) (     644.1857    183.1832     -0.0169 )
   28     1     570.0395    -35.8318     -0.5383         580.5136    -35.8318     -0.5383
          2     -49.9561    606.7047     -0.7134         -49.9561    616.7821     -0.7134
          3       0.6502      0.8657    725.5069           0.6502      0.8657    735.2613
          (     634.0837    183.7822     -0.0153 ) (     644.1857    183.1832     -0.0169 )
   29     1     570.0395    -35.8318      0.5383         580.5136    -35.8318      0.5383
          2     -49.9561    606.7047      0.7134         -49.9561    616.7821      0.7134
          3      -0.6502     -0.8657    725.5069          -0.6502     -0.8657    735.2613
          (     634.0837    183.7822     -0.0153 ) (     644.1857    183.1832     -0.0169 )
   30     1     570.0395     35.8318     -0.5383         580.5136     35.8318     -0.5383
          2      49.9561    606.7047      0.7134          49.9561    616.7821      0.7134
          3       0.6502     -0.8657    725.5069           0.6502     -0.8657    735.2613
          (     634.0837    183.7822     -0.0153 ) (     644.1857    183.1832     -0.0169 )
   31     1     570.0395     35.8318      0.5383         580.5136     35.8318      0.5383
          2      49.9561    606.7047     -0.7134          49.9561    616.7821     -0.7134
          3      -0.6502      0.8657    725.5069          -0.6502      0.8657    735.2613
          (     634.0837    183.7822     -0.0153 ) (     644.1857    183.1832     -0.0169 )
   32     1     570.0395    -35.8318     -0.5383         580.5136    -35.8318     -0.5383
          2     -49.9561    606.7047     -0.7134         -49.9561    616.7821     -0.7134
          3       0.6502      0.8657    725.5069           0.6502      0.8657    735.2613
          (     634.0837    183.7822     -0.0153 ) (     644.1857    183.1832     -0.0169 )
   33     1     592.4730    -29.8628      0.1835         602.9472    -29.8628      0.1835
          2     -14.3705    536.4839      1.3628         -14.3705    546.5614      1.3628
          3      -2.2305      1.8749    647.4917          -2.2305      1.8749    657.2462
          (     592.1496    118.7615     -0.2010 ) (     602.2516    118.3967     -0.2100 )
   34     1     592.4730     29.8628     -0.1835         602.9472     29.8628     -0.1835
          2      14.3705    536.4839      1.3628          14.3705    546.5614      1.3628
          3       2.2305      1.8749    647.4917           2.2305      1.8749    657.2462
          (     592.1496    118.7615     -0.2010 ) (     602.2516    118.3967     -0.2100 )
   35     1     592.4730     29.8628      0.1835         602.9472     29.8628      0.1835
          2      14.3705    536.4839     -1.3628          14.3705    546.5614     -1.3628
          3      -2.2305     -1.8749    647.4917          -2.2305     -1.8749    657.2462
          (     592.1496    118.7615     -0.2010 ) (     602.2516    118.3967     -0.2100 )
   36     1     592.4730    -29.8628     -0.1835         602.9472    -29.8628     -0.1835
          2     -14.3705    536.4839     -1.3628         -14.3705    546.5614     -1.3628
          3       2.2305     -1.8749    647.4917           2.2305     -1.8749    657.2462
          (     592.1496    118.7615     -0.2010 ) (     602.2516    118.3967     -0.2100 )
   37     1     592.4730    -29.8628      0.1835         602.9472    -29.8628      0.1835
          2     -14.3705    536.4839      1.3628         -14.3705    546.5614      1.3628
          3      -2.2305      1.8749    647.4917          -2.2305      1.8749    657.2462
          (     592.1496    118.7615     -0.2010 ) (     602.2516    118.3967     -0.2100 )
   38     1     592.4730     29.8628     -0.1835         602.9472     29.8628     -0.1835
          2      14.3705    536.4839      1.3628          14.3705    546.5614      1.3628
          3       2.2305      1.8749    647.4917           2.2305      1.8749    657.2462
          (     592.1496    118.7615     -0.2010 ) (     602.2516    118.3967     -0.2100 )
   39     1     592.4730     29.8628      0.1835         602.9472     29.8628      0.1835
          2      14.3705    536.4839     -1.3628          14.3705    546.5614     -1.3628
          3      -2.2305     -1.8749    647.4917          -2.2305     -1.8749    657.2462
          (     592.1496    118.7615     -0.2010 ) (     602.2516    118.3967     -0.2100 )
   40     1     592.4730    -29.8628     -0.1835         602.9472    -29.8628     -0.1835
          2     -14.3705    536.4839     -1.3628         -14.3705    546.5614     -1.3628
          3       2.2305     -1.8749    647.4917           2.2305     -1.8749    657.2462
          (     592.1496    118.7615     -0.2010 ) (     602.2516    118.3967     -0.2100 )
   41     1     616.9360      5.9262     -1.9559         627.4102      5.9262     -1.9559
          2      -5.5022    633.6270      1.8294          -5.5022    643.7044      1.8294
          3      -1.7500      2.7969    582.6072          -1.7500      2.7969    592.3616
          (     611.0567     51.3303     -0.3494 ) (     621.1587     51.6501     -0.3687 )
   42     1     616.9360     -5.9262      1.9559         627.4102     -5.9262      1.9559
          2       5.5022    633.6270      1.8294           5.5022    643.7044      1.8294
          3       1.7500      2.7969    582.6072           1.7500      2.7969    592.3616
          (     611.0567     51.3303     -0.3494 ) (     621.1587     51.6501     -0.3687 )
   43     1     616.9360     -5.9262     -1.9559         627.4102     -5.9262     -1.9559
          2       5.5022    633.6270     -1.8294           5.5022    643.7044     -1.8294
          3      -1.7500     -2.7969    582.6072          -1.7500     -2.7969    592.3616
          (     611.0567     51.3303     -0.3494 ) (     621.1587     51.6501     -0.3687 )
   44     1     616.9360      5.9262      1.9559         627.4102      5.9262      1.9559
          2      -5.5022    633.6270     -1.8294          -5.5022    643.7044     -1.8294
          3       1.7500     -2.7969    582.6072           1.7500     -2.7969    592.3616
          (     611.0567     51.3303     -0.3494 ) (     621.1587     51.6501     -0.3687 )
   45     1     616.9360      5.9262     -1.9559         627.4102      5.9262     -1.9559
          2      -5.5022    633.6270      1.8294          -5.5022    643.7044      1.8294
          3      -1.7500      2.7969    582.6072          -1.7500      2.7969    592.3616
          (     611.0567     51.3303     -0.3494 ) (     621.1587     51.6501     -0.3687 )
   46     1     616.9360     -5.9262      1.9559         627.4102     -5.9262      1.9559
          2       5.5022    633.6270      1.8294           5.5022    643.7044      1.8294
          3       1.7500      2.7969    582.6072           1.7500      2.7969    592.3616
          (     611.0567     51.3303     -0.3494 ) (     621.1587     51.6501     -0.3687 )
   47     1     616.9360     -5.9262     -1.9559         627.4102     -5.9262     -1.9559
          2       5.5022    633.6270     -1.8294           5.5022    643.7044     -1.8294
          3      -1.7500     -2.7969    582.6072          -1.7500     -2.7969    592.3616
          (     611.0567     51.3303     -0.3494 ) (     621.1587     51.6501     -0.3687 )
   48     1     616.9360      5.9262      1.9559         627.4102      5.9262      1.9559
          2      -5.5022    633.6270     -1.8294          -5.5022    643.7044     -1.8294
          3       1.7500     -2.7969    582.6072           1.7500     -2.7969    592.3616
          (     611.0567     51.3303     -0.3494 ) (     621.1587     51.6501     -0.3687 )
   49     1    1121.6541     -4.8487      0.0000        1132.1283     -4.8487      0.0000
          2     -11.2203   1125.0705     -0.0000         -11.2203   1135.1480     -0.0000
          3       0.0000     -0.0000   1143.4203           0.0000     -0.0000   1153.1748
          (    1130.0483     28.2721     -0.1621 ) (    1140.1503     27.7117     -0.1800 )
   50     1    1121.6541      4.8487      0.0000        1132.1283      4.8487      0.0000
          2      11.2203   1125.0705     -0.0000          11.2203   1135.1480     -0.0000
          3       0.0000     -0.0000   1143.4203           0.0000     -0.0000   1153.1748
          (    1130.0483     28.2721     -0.1621 ) (    1140.1503     27.7117     -0.1800 )
   51     1    1121.6541     -4.8487      0.0000        1132.1283     -4.8487      0.0000
          2     -11.2203   1125.0705     -0.0000         -11.2203   1135.1480     -0.0000
          3       0.0000     -0.0000   1143.4203           0.0000     -0.0000   1153.1748
          (    1130.0483     28.2721     -0.1621 ) (    1140.1503     27.7117     -0.1800 )
   52     1    1121.6541      4.8487      0.0000        1132.1283      4.8487      0.0000
          2      11.2203   1125.0705     -0.0000          11.2203   1135.1480     -0.0000
          3       0.0000     -0.0000   1143.4203           0.0000     -0.0000   1153.1748
          (    1130.0483     28.2721     -0.1621 ) (    1140.1503     27.7117     -0.1800 )
   53     1    1128.5437      0.0000      0.0000        1139.0179      0.0000      0.0000
          2       0.0000   1104.9769     -0.0000           0.0000   1115.0543     -0.0000
          3       0.0000     -0.0000   1146.6967           0.0000     -0.0000   1156.4511
          (    1126.7391     41.7198     -0.1298 ) (    1136.8411     41.3968     -0.1577 )
   54     1    1128.5437      0.0000      0.0000        1139.0179      0.0000      0.0000
          2       0.0000   1104.9769     -0.0000           0.0000   1115.0543     -0.0000
          3       0.0000     -0.0000   1146.6967           0.0000     -0.0000   1156.4511
          (    1126.7391     41.7198     -0.1298 ) (    1136.8411     41.3968     -0.1577 )
   55     1    1114.0737      0.0000      0.0000        1124.5478      0.0000      0.0000
          2       0.0000   1142.4574     -0.0000           0.0000   1152.5348     -0.0000
          3       0.0000     -0.0000   1146.6265           0.0000     -0.0000   1156.3810
          (    1134.3859     32.5529     -0.7439 ) (    1144.4879     31.8331     -0.7584 )
   56     1    1114.0737      0.0000      0.0000        1124.5478      0.0000      0.0000
          2       0.0000   1142.4574     -0.0000           0.0000   1152.5348     -0.0000
          3       0.0000     -0.0000   1146.6265           0.0000     -0.0000   1156.3810
          (    1134.3859     32.5529     -0.7439 ) (    1144.4879     31.8331     -0.7584 )
```

The susceptibility's mean is -661.9. For a cell of 1205.5 Å³ that is -0.912×10⁻⁶ by volume, so the sample's own field adds −(8π/3) × (-0.912) = 7.64 ppm. Atom 1's tensor without that term has the diagonal 450.78, 481.28, 470.97, whose mean is 467.67. With the term, and averaged over like atoms, Al1 has 475.31 ppm. Like atoms differ by at most 0.00 ppm before they are averaged.

| Site | σ₁₁ | σ₂₂ | σ₃₃ | Isotropic |
| --- | --- | --- | --- | --- |
| Al1 | 453.6 | 478.3 | 494.0 | 475.3 |
| Al2 | 457.7 | 484.9 | 509.4 | 484.0 |
| S1 | 625.4 | 633.2 | 650.7 | 636.4 |
| S2 | 549.6 | 642.7 | 732.9 | 641.7 |
| S3 | 536.4 | 608.0 | 654.9 | 599.8 |
| S4 | 589.8 | 625.0 | 641.3 | 618.7 |
| Ca1 | 1123.0 | 1139.3 | 1150.8 | 1137.7 |
| Ca2 | 1112.5 | 1136.5 | 1154.1 | 1134.4 |
| Ca3 | 1122.0 | 1150.0 | 1154.0 | 1142.0 |

| Site | Atoms | Isotropic shielding (ppm) | Span (ppm) | Skew |
| --- | --- | --- | --- | --- |
| Al1 | 8 | 475.3 | 40.3 | -0.22 |
| Al2 | 8 | 484.0 | 51.7 | -0.05 |
| S1 | 8 | 636.4 | 25.4 | +0.38 |
| S2 | 8 | 641.7 | 183.3 | -0.02 |
| S3 | 8 | 599.8 | 118.5 | -0.21 |
| S4 | 8 | 618.7 | 51.5 | -0.37 |
| Ca1 | 4 | 1137.7 | 27.8 | -0.17 |
| Ca2 | 2 | 1134.4 | 41.5 | -0.15 |
| Ca3 | 2 | 1142.0 | 32.0 | -0.75 |

### CaS, a competing phase

Within 0.02 Å its space group is Fm-3m, and its cell of 2 atoms has these vectors in Å, which fix x, y and z: a₁ = (0.0000, 2.8355, 2.8355); a₂ = (2.8355, 0.0000, 2.8355); a₃ = (2.8355, 2.8355, 0.0000). Each atom's number in VASP's tables for this cell (a supercell has its own), its site and its fractional coordinates are:

```
  1 S1    0.00000 0.00000 0.00000
  2 Ca1   0.50000 0.50000 0.50000
```

| Site | Atoms in the cell | Neighbours (within 1.2 times either atom's nearest, as they are or scaled by covalent radii, with no atom but hydrogen between; a cation among anions lists only those) |
| --- | --- | --- |
| S1 | 1 | 6 Ca at 2.84 Å |
| Ca1 | 1 | 6 S at 2.84 Å |

The main mesh makes the crystal repeat after at least 34 Å, with 864 k-points. On it r²SCAN-L's least direct gap is 3.69 eV. VASP's susceptibility, in 10⁻⁶ cm³ per mole of cells, and its tensors, in ppm, are:

```
Approximate magnetic susceptibility, vGv (10^-6 cm^3/mole)
     1        -24.440212         -0.000000         -0.000000
     2         -0.000000        -24.440212          0.000000
     3         -0.000000          0.000000        -24.440212

CSA tensor (J. Mason, Solid State Nucl. Magn. Reson. 2, 285 (1993))
  for chemical shielding  (including the isotropic core contribution)
  BDIR labels direction of applied magnetic field (i.e. B0)
  For BDIR==1, B0 along x-axis, etc.
  Induced field listed along cartesian directions for each BDIR
 ------------------------------------------------------------------------------------------
                 EXCLUDING G=0 CONTRIBUTION              INCLUDING G=0 CONTRIBUTION
 ------------------------------------------------------------------------------------------
  ion  BDIR            X           Y           Z                X           Y           Z
          (   iso_shield        span        skew ) (   iso_shield        span        skew )
 ------------------------------------------------------------------------------------------
    1     1     431.6542     -0.0000      0.0000         441.0120     -0.0000      0.0000
          2      -0.0000    431.6542      0.0000          -0.0000    441.0120      0.0000
          3      -0.0000      0.0000    431.6542          -0.0000      0.0000    441.0120
          (     431.6542      0.0000      0.0000 ) (     441.0120      0.0000      0.0000 )
    2     1    1017.8317     -0.0000     -0.0000        1027.1894     -0.0000     -0.0000
          2      -0.0000   1017.8317      0.0000          -0.0000   1027.1894      0.0000
          3      -0.0000      0.0000   1017.8317          -0.0000      0.0000   1027.1894
          (    1017.8317      0.0000      0.0000 ) (    1027.1894      0.0000      0.0000 )
```

The susceptibility's mean is -24.4. For a cell of 45.6 Å³ that is -0.890×10⁻⁶ by volume, so the sample's own field adds −(8π/3) × (-0.890) = 7.46 ppm. Atom 1's tensor without that term has the diagonal 431.65, 431.65, 431.65, whose mean is 431.65. With the term, and averaged over like atoms, S1 has 439.11 ppm. Like atoms differ by at most 0.00 ppm before they are averaged.

| Site | σ₁₁ | σ₂₂ | σ₃₃ | Isotropic |
| --- | --- | --- | --- | --- |
| S1 | 439.1 | 439.1 | 439.1 | 439.1 |
| Ca1 | 1025.3 | 1025.3 | 1025.3 | 1025.3 |

The coarser mesh makes the crystal repeat after at least 22.7 Å, with 256 k-points. On it r²SCAN-L's least direct gap is 3.96 eV. VASP's susceptibility, in 10⁻⁶ cm³ per mole of cells, and its tensors, in ppm, are:

```
Approximate magnetic susceptibility, vGv (10^-6 cm^3/mole)
     1        -25.032510          0.000000          0.000000
     2         -0.000000        -25.032510          0.000000
     3          0.000000          0.000000        -25.032510

CSA tensor (J. Mason, Solid State Nucl. Magn. Reson. 2, 285 (1993))
  for chemical shielding  (including the isotropic core contribution)
  BDIR labels direction of applied magnetic field (i.e. B0)
  For BDIR==1, B0 along x-axis, etc.
  Induced field listed along cartesian directions for each BDIR
 ------------------------------------------------------------------------------------------
                 EXCLUDING G=0 CONTRIBUTION              INCLUDING G=0 CONTRIBUTION
 ------------------------------------------------------------------------------------------
  ion  BDIR            X           Y           Z                X           Y           Z
          (   iso_shield        span        skew ) (   iso_shield        span        skew )
 ------------------------------------------------------------------------------------------
    1     1     429.2251      0.0000     -0.0000         438.7888      0.0000     -0.0000
          2       0.0000    429.2251      0.0000           0.0000    438.7888      0.0000
          3       0.0000      0.0000    429.2251           0.0000      0.0000    438.7888
          (     429.2251      0.0000      0.0000 ) (     438.7888      0.0000      0.0000 )
    2     1    1016.4162      0.0000      0.0000        1025.9799      0.0000      0.0000
          2      -0.0000   1016.4162      0.0000          -0.0000   1025.9799      0.0000
          3      -0.0000      0.0000   1016.4162          -0.0000      0.0000   1025.9799
          (    1016.4162      0.0000      0.0000 ) (    1025.9799      0.0000      0.0000 )
```

The susceptibility's mean is -25.0. For a cell of 45.6 Å³ that is -0.912×10⁻⁶ by volume, so the sample's own field adds −(8π/3) × (-0.912) = 7.64 ppm. Atom 1's tensor without that term has the diagonal 429.23, 429.23, 429.23, whose mean is 429.23. With the term, and averaged over like atoms, S1 has 436.86 ppm. Like atoms differ by at most 0.00 ppm before they are averaged.

| Site | σ₁₁ | σ₂₂ | σ₃₃ | Isotropic |
| --- | --- | --- | --- | --- |
| S1 | 436.9 | 436.9 | 436.9 | 436.9 |
| Ca1 | 1024.1 | 1024.1 | 1024.1 | 1024.1 |

| Site | Atoms | Isotropic shielding (ppm) | Span (ppm) | Skew |
| --- | --- | --- | --- | --- |
| S1 | 1 | 439.1 ± 2.2 | 0.0 ± <0.1 | none |
| Ca1 | 1 | 1025.3 ± 1.2 | 0.0 ± <0.1 | none |

### Shifts

O's mean shielding in Al2O3 is 200.7 ppm, so O1 has a shift of 200.7 − (226.3) = -25.6 ppm. The others follow in the same way.

| Element | Reference | Its mean shielding (ppm) |
| --- | --- | --- |
| O | Al2O3 | 200.7 |
| Al | Al2O3 | 582.2 |
| S | CaAl2S4 | 624.2 |
| Cl | CaCl2 | 765.5 |
| Ca | CaCl2 | 1116.4 |

| Phase | Site | Reference | Shift (ppm) |
| --- | --- | --- | --- |
| S2 | O1 | Al2O3 | -25.6 |
| S2 | O2 | Al2O3 | -14.9 |
| S2 | O3 | Al2O3 | -19.7 |
| S2 | O4 | Al2O3 | -15.7 |
| S2 | O5 | Al2O3 | -10.8 |
| S2 | O6 | Al2O3 | -36.7 |
| S2 | O7 | Al2O3 | -30.8 |
| S2 | O8 | Al2O3 | -29.0 |
| S2 | O9 | Al2O3 | -22.3 |
| S2 | O10 | Al2O3 | -42.5 |
| S2 | O11 | Al2O3 | -13.7 |
| S2 | O12 | Al2O3 | -43.7 |
| S2 | Al1 | Al2O3 | +64.2 |
| S2 | Al2 | Al2O3 | +71.7 |
| S2 | Al3 | Al2O3 | +61.5 |
| S2 | Al4 | Al2O3 | +63.2 |
| S2 | Al5 | Al2O3 | +70.1 |
| S2 | Al6 | Al2O3 | +69.2 |
| S2 | Al7 | Al2O3 | +72.4 |
| S2 | Al8 | Al2O3 | +61.2 |
| S2 | Al9 | Al2O3 | +68.2 |
| S2 | Al10 | Al2O3 | +73.5 |
| S2 | Al11 | Al2O3 | +73.1 |
| S2 | Al12 | Al2O3 | +69.0 |
| CaAl2S4 | Al1 | Al2O3 | +106.9 |
| CaAl2S4 | Al2 | Al2O3 | +98.2 |
| S2 | S1 | CaAl2S4 | +14.7 |
| S2 | S2 | CaAl2S4 | -8.7 |
| S2 | S3 | CaAl2S4 | +37.2 |
| S2 | S4 | CaAl2S4 | +45.2 |
| S2 | S5 | CaAl2S4 | +9.5 |
| S2 | S6 | CaAl2S4 | -9.5 |
| S2 | S7 | CaAl2S4 | -65.6 |
| S2 | S8 | CaAl2S4 | -5.5 |
| S2 | S9 | CaAl2S4 | -6.9 |
| S2 | S10 | CaAl2S4 | +0.4 |
| S2 | S11 | CaAl2S4 | -13.0 |
| S2 | S12 | CaAl2S4 | -74.9 |
| CaAl2S4 | S1 | CaAl2S4 | -12.3 |
| CaAl2S4 | S2 | CaAl2S4 | -17.6 |
| CaAl2S4 | S3 | CaAl2S4 | +24.4 |
| CaAl2S4 | S4 | CaAl2S4 | +5.5 |
| CaS | S1 | CaAl2S4 | +185.1 |
| S2 | Cl1 | CaCl2 | -50.0 |
| S2 | Cl2 | CaCl2 | -35.3 |
| S2 | Cl3 | CaCl2 | -52.2 |
| S2 | Cl4 | CaCl2 | -41.9 |
| S2 | Cl5 | CaCl2 | -37.8 |
| S2 | Cl6 | CaCl2 | -49.7 |
| S2 | Cl7 | CaCl2 | -40.5 |
| S2 | Cl8 | CaCl2 | -69.5 |
| S2 | Cl9 | CaCl2 | -64.6 |
| S2 | Cl10 | CaCl2 | -41.0 |
| S2 | Cl11 | CaCl2 | -94.9 |
| S2 | Cl12 | CaCl2 | -87.6 |
| CaCl2 | Cl1 | CaCl2 | +3.8 ± <0.1 |
| CaCl2 | Cl2 | CaCl2 | -3.8 ± <0.1 |
| S2 | Ca1 | CaCl2 | -42.7 |
| S2 | Ca2 | CaCl2 | +10.4 |
| S2 | Ca3 | CaCl2 | +11.1 |
| S2 | Ca4 | CaCl2 | +13.0 |
| S2 | Ca5 | CaCl2 | +48.8 |
| S2 | Ca6 | CaCl2 | -28.9 |
| S2 | Ca7 | CaCl2 | -25.3 |
| S2 | Ca8 | CaCl2 | -44.5 |
| S2 | Ca9 | CaCl2 | -23.6 |
| S2 | Ca10 | CaCl2 | +59.4 |
| S2 | Ca11 | CaCl2 | +1.9 |
| S2 | Ca12 | CaCl2 | -36.6 |
| CaAl2S4 | Ca1 | CaCl2 | -21.2 |
| CaAl2S4 | Ca2 | CaCl2 | -17.9 |
| CaAl2S4 | Ca3 | CaCl2 | -25.6 |
| CaS | Ca1 | CaCl2 | +91.2 ± 1.5 |

### Pictures

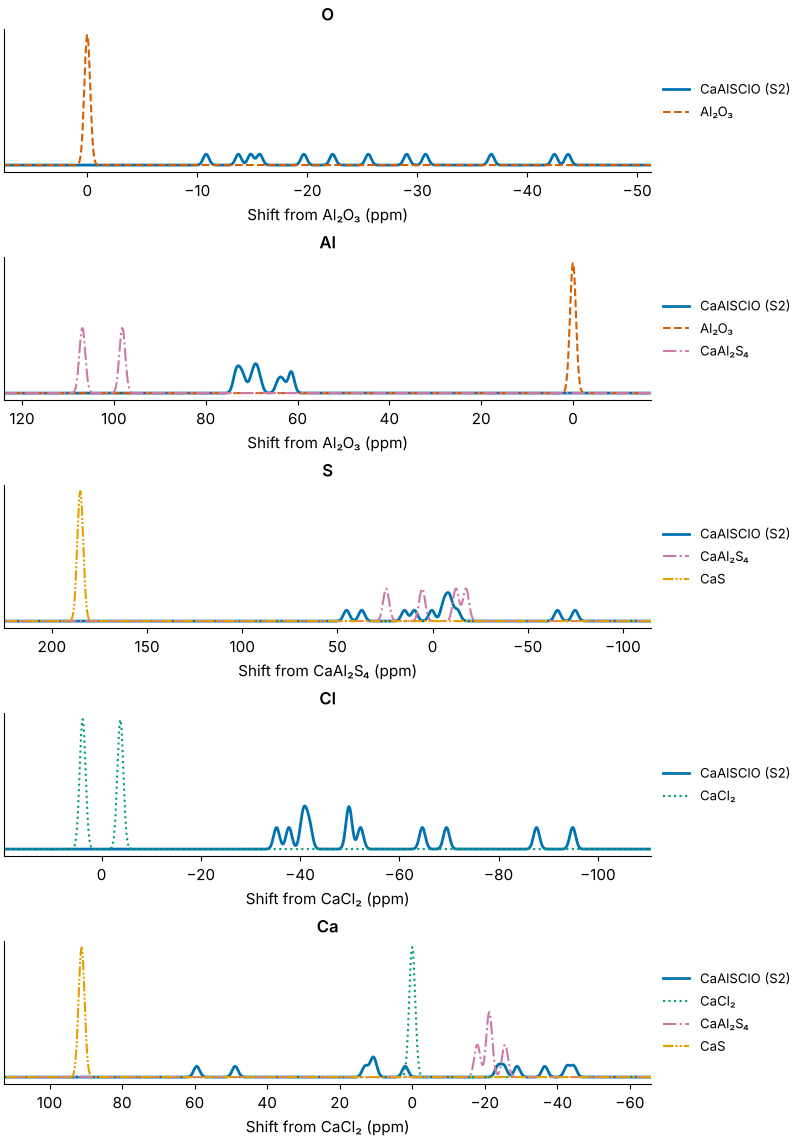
The isotropic NMR lines of CaAlSClO (S2) and of its competing phases, as fast spinning would leave them, in r²SCAN-L. Areas follow the numbers of atoms. The widths are only for drawing, and quadrupolar shifts and broadening are left out.

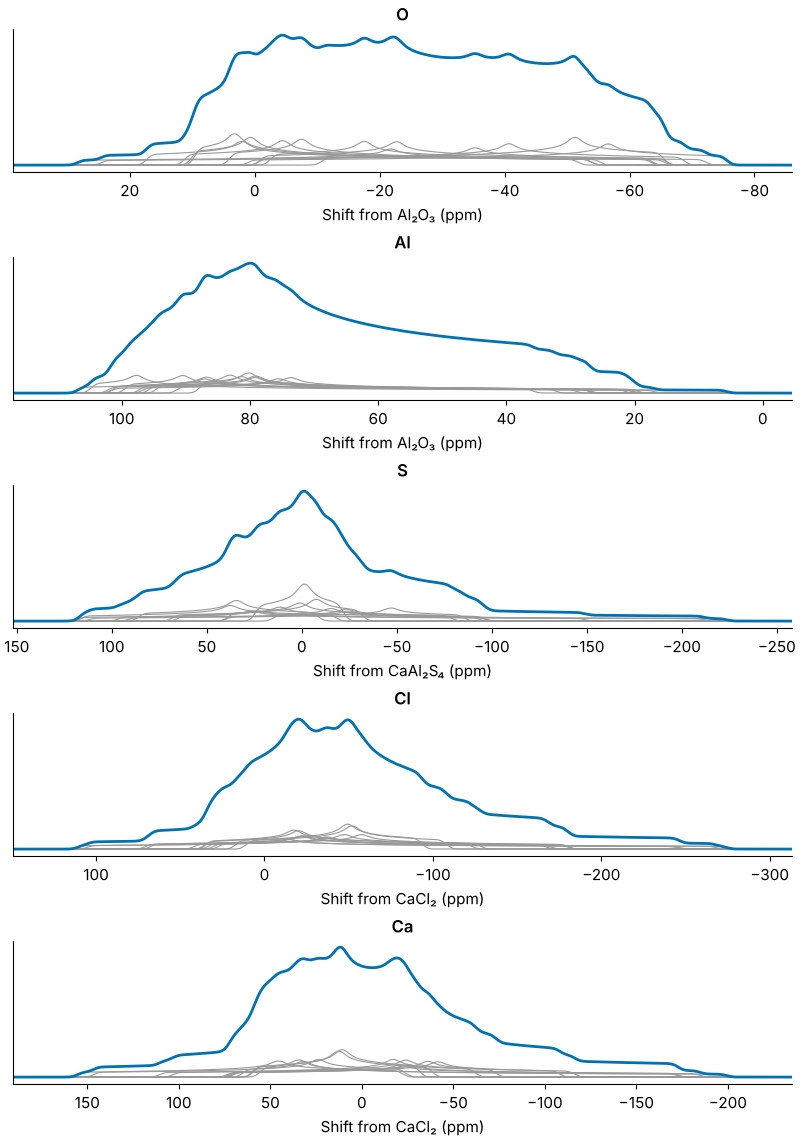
The lines of a powder of CaAlSClO (S2) at rest, from the shieldings' anisotropy alone. Thick lines are the sums, and thin ones single sites. Quadrupolar and dipolar broadening are left out.

### Wall times

Each is the whole time from the start to the converged result. Like runs can differ several times over from one machine to another.

```
VASP, r²SCAN-L, NMR shieldings, CaAlSClO (S2), 60 atoms, 600 eV, 1 k-points: 315.3 min on 16 virtual CPU cores (AMD EPYC)
VASP, r²SCAN-L, NMR shieldings, Al2O3, 10 atoms, 600 eV, 216 k-points: 11.0 min on 16 virtual CPU cores (Intel(R) Xeon(R) Processor)
VASP, r²SCAN-L, NMR shieldings, Al2O3, 10 atoms, 600 eV, 96 k-points: 8.6 min on 16 virtual CPU cores (Intel(R) Xeon(R) Processor @ 2.80GHz)
VASP, r²SCAN-L, NMR shieldings, CaCl2, 24 atoms, 600 eV, 32 k-points: 18.8 min on 16 virtual CPU cores (AMD EPYC)
VASP, r²SCAN-L, NMR shieldings, CaCl2, 24 atoms, 600 eV, 18 k-points: 20.8 min on 16 virtual CPU cores (AMD EPYC)
VASP, r²SCAN-L, NMR shieldings, CaAl2S4, 56 atoms, 600 eV, 4 k-points: 146.1 min on 16 virtual CPU cores (Intel(R) Xeon(R) Processor @ 2.80GHz)
VASP, r²SCAN-L, NMR shieldings, CaS, 2 atoms, 600 eV, 864 k-points: 1.1 min on 16 virtual CPU cores (Intel(R) Xeon(R) Processor @ 2.80GHz)
VASP, r²SCAN-L, NMR shieldings, CaS, 2 atoms, 600 eV, 256 k-points: 0.82 min on 16 virtual CPU cores (AMD EPYC)
```

## Field gradients at the nuclei of CaAlSClO, polymorph S2

A nucleus with a spin above 1/2 isn't spherical, so its energy depends on its direction in the gradient of the electric field at its site. That gradient is a traceless tensor, zero at a cubic site, and comes mostly from the atom's own p and d electrons close to the nucleus. It is therefore a sensitive mark of how a site is bonded. Its principal values are ordered so that |Vxx| ≤ |Vyy| ≤ |Vzz|, and it is described by Vzz and the asymmetry η = |Vxx − Vyy|/|Vzz|. The sign of Vzz means little where η is near 1.

VASP finds the tensor from the all-electron density that the PAW method rebuilds inside each atom. The structures are held as they were relaxed in r²SCAN+rVV10, and the dispersion term, which hardly touches the density, is left out here. Each run is made in r²SCAN and again in LAK, a meta-GGA of another design, and the difference is the error bar. Each functional has its own zero of total energy, so the two energies can't be compared. The bar shows how far a value hangs on the functional, and leaves out the error of the structure, vibrations and spin–orbit coupling. Like atoms' values are averaged. A gradient under 0.005×10²¹ V/m² is within the numerical noise, and gets no η or coupling.

The coupling C_Q = eQVzz/h sets the levels of H = h C_Q [3Iz² − I(I + 1) + η(Ix² − Iy²)]/(4I(2I − 1)), whose transitions in no magnetic field are the lines of quadrupole resonance. Nuclear constants, which are inputs: ¹⁷O, spin 5/2, Q = -25.6 mb; ²⁷Al, spin 5/2, Q = 146.6 mb; ³³S, spin 3/2, Q = -69.4 mb; ³⁵Cl, spin 3/2, Q = -81.7 mb; ⁴³Ca, spin 7/2, Q = -40.8 mb.

Polymorph S2 has the space group P1 and 60 atoms in its cell.

For reference, Al2O3, CaCl2, CaAl2S4 and CaS are relaxed in the same way and put through the same calculation. They made up the lowest mixture of competing phases at 0 K in the learned potential of the structure search. DFT may favour another mixture, so a sample that split could hold other phases, with other spectra.

### CaAlSClO, polymorph S2

Within 0.02 Å its space group is P1, and its cell of 60 atoms has these vectors in Å, which fix x, y and z: a₁ = (7.3821, 0.0029, 0.0009); a₂ = (-2.4108, 11.1074, -0.0010); a₃ = (-2.1485, -2.3699, 15.3386). Each atom's number in VASP's tables for this cell (a supercell has its own), its site and its fractional coordinates are:

```
  1 O1    0.73137 0.34435 0.95428
  2 O2    0.75409 0.85717 0.01541
  3 O3    0.09048 0.77418 0.03272
  4 O4    0.06866 0.26405 0.97479
  5 O5    0.40826 0.68068 0.97698
  6 O6    0.41972 0.18993 0.00703
  7 O7    0.73950 0.10148 0.99967
  8 O8    0.73239 0.59870 0.97479
  9 O9    0.07128 0.01620 0.98132
 10 O10   0.08292 0.52436 0.01348
 11 O11   0.41403 0.43633 0.01330
 12 O12   0.39406 0.92449 0.97901
 13 Al1   0.00466 0.90754 0.05496
 14 Al2   0.92505 0.11111 0.93741
 15 Al3   0.95087 0.63125 0.05265
 16 Al4   0.97104 0.38694 0.93663
 17 Al5   0.67127 0.24114 0.03052
 18 Al6   0.58308 0.44741 0.93799
 19 Al7   0.62488 0.96923 0.04067
 20 Al8   0.63279 0.72067 0.93918
 21 Al9   0.33594 0.57171 0.04669
 22 Al10  0.24533 0.77324 0.95262
 23 Al11  0.29275 0.29718 0.04758
 24 Al12  0.29706 0.04526 0.94643
 25 S1    0.82311 0.08734 0.79817
 26 S2    0.05767 0.98357 0.19195
 27 S3    0.97749 0.40529 0.80029
 28 S4    0.90310 0.66092 0.18730
 29 S5    0.45152 0.42136 0.80344
 30 S6    0.81123 0.35548 0.14864
 31 S7    0.57545 0.76595 0.80745
 32 S8    0.60300 0.02333 0.17444
 33 S9    0.04555 0.71008 0.83635
 34 S10   0.42071 0.65271 0.18210
 35 S11   0.27352 0.04811 0.80911
 36 S12   0.29508 0.30453 0.18713
 37 Cl1   0.69671 0.85200 0.59664
 38 Cl2   0.00421 0.85850 0.39673
 39 Cl3   0.17590 0.21163 0.39102
 40 Cl4   0.01595 0.55151 0.39356
 41 Cl5   0.86804 0.20523 0.59010
 42 Cl6   0.86140 0.51442 0.59588
 43 Cl7   0.34306 0.45631 0.59593
 44 Cl8   0.50336 0.92516 0.36438
 45 Cl9   0.37670 0.14057 0.62196
 46 Cl10  0.52984 0.60854 0.39282
 47 Cl11  0.16801 0.78517 0.62919
 48 Cl12  0.71021 0.28207 0.35844
 49 Ca1   0.22604 0.71912 0.31112
 50 Ca2   0.13893 0.22503 0.73324
 51 Ca3   0.85755 0.70365 0.49907
 52 Ca4   0.01773 0.36095 0.48886
 53 Ca5   0.94358 0.20005 0.23728
 54 Ca6   0.24207 0.58661 0.73708
 55 Ca7   0.39378 0.11257 0.28422
 56 Ca8   0.65057 0.34743 0.67830
 57 Ca9   0.62863 0.48399 0.25008
 58 Ca10  0.93228 0.87038 0.74931
 59 Ca11  0.73939 0.84454 0.25134
 60 Ca12  0.48598 0.95516 0.70460
```

(This table is printed above, under “NMR shieldings of CaAlSClO, polymorph S2”.)

The main run is in r²SCAN, on a 3×2×2 mesh of k-points. Its settings, its last cycles and its gradients are:

```
ENCUT = 600
LASPH = True
EDIFF = 1.2e-05
ISMEAR = 0
SIGMA = 0.03
METAGGA = R2SCAN
LEFG = True

       N       E                     dE             d eps       ncg     rms          rms(c)
DAV:   7    -0.619231323450E+03    0.35478E-04   -0.27148E-04  5888   0.670E-02    0.711E-02
DAV:   8    -0.619231344335E+03   -0.20885E-04   -0.12164E-04  5424   0.358E-02    0.217E-02
DAV:   9    -0.619231337101E+03    0.72339E-05   -0.17450E-05  3568   0.278E-02
   1 F= -.61923134E+03 E0= -.61923134E+03  d E =-.122511E-17

Electric field gradients (V/A^2)
---------------------------------------------------------------------
 ion       V_xx      V_yy      V_zz      V_xy      V_xz      V_yz
---------------------------------------------------------------------
   1      33.114    16.587   -49.700    -5.230   -15.072   -30.317
   2      19.470     2.673   -22.144    -8.325    12.342    40.261
   3       8.987    34.861   -43.847    -4.110   -34.682    -7.271
   4      -2.967    24.748   -21.781    -5.827    41.155     5.905
   5      23.196     5.766   -28.962    -4.536   -18.458   -32.734
   6      24.268    11.717   -35.985     0.149     6.174    36.487
   7       2.997    26.179   -29.176    -2.549   -32.416    -8.060
   8      -7.324    27.828   -20.504    -3.195    48.392     0.378
   9      13.194     4.550   -17.744    -6.024    -4.145   -43.564
  10      24.847    -2.613   -22.234    -7.211     6.761    45.693
  11       2.139    21.621   -23.760    -3.003   -42.751    -9.518
  12       8.145    28.950   -37.095     1.964    35.916     6.885
  13      13.648     0.777   -14.425     9.741    -1.082   -10.138
  14       5.360    14.002   -19.363     0.460    -4.273     2.402
  15       2.571    12.481   -15.052     0.966    12.814    -3.662
  16       9.570     6.337   -15.907    -3.578     5.134     6.839
  17      12.682    -2.998    -9.684    -6.060   -10.581   -17.316
  18       3.365    10.049   -13.414     6.904   -10.434    -2.839
  19      -0.294    10.427   -10.134     4.269     7.434    -6.255
  20      16.061    -1.280   -14.781     4.216    -6.598    16.837
  21      14.072     1.546   -15.618     0.485    -1.734    -8.055
  22      -5.189    13.187    -7.998     0.003   -18.978   -10.923
  23       8.626    14.491   -23.117     3.387     4.826     6.094
  24      15.161    -0.520   -14.642     2.757     1.865     5.047
  25     -35.202   -26.636    61.838    -3.097    17.988    -5.307
  26     -27.355   -31.932    59.288    -0.802    -4.699    12.382
  27     -24.339   -42.771    67.111     3.331    -7.433   -23.349
  28     -17.301   -43.087    60.388    -2.670   -28.363    -0.165
  29     -33.818   -13.430    47.249    -2.066    16.148    10.784
  30      -8.673    -7.136    15.809     0.653    21.415    43.256
  31     -27.635   -17.961    45.596     4.003    17.103   -42.532
  32     -28.934   -13.630    42.564    -6.642   -17.125    16.306
  33       3.793   -18.563    14.769     4.244    34.172    26.690
  34     -28.393   -16.379    44.772    -4.538     9.507    28.103
  35     -25.964   -22.508    48.472     1.690    -3.330    -2.809
  36     -37.369   -25.087    62.455    14.090    -1.080   -20.416
  37      11.435   -20.383     8.948   -26.531   -13.163    17.234
  38       8.220   -12.680     4.460    -4.401    -1.101   -13.193
  39      11.799   -20.081     8.283   -26.700   -12.491    16.293
  40      -4.269     5.027    -0.758    -5.546    -7.783   -10.958
  41       8.043   -11.363     3.320    -4.042    -2.376   -13.379
  42      -4.774     4.692     0.082    -4.766    -6.289   -11.287
  43      20.683   -12.314    -8.369    -7.288     7.286     8.393
  44       7.332    18.502   -25.834    -4.463    -1.419     7.082
  45       6.890    18.528   -25.417    -5.615     1.339     7.338
  46      21.130   -14.446    -6.684    -7.989     8.837     8.640
  47      14.312   -11.638    -2.674    -1.992    15.528     7.834
  48      13.424   -11.303    -2.121    -1.923    12.818     9.137
  49     -14.373    12.617     1.755   -12.220     2.116   -11.521
  50     -17.552     1.308    16.244    13.300    -4.051    -4.270
  51       0.944     2.960    -3.903    -1.474    -3.017    -0.033
  52       1.355     2.889    -4.245    -2.304    -4.410    -0.568
  53     -11.916    -4.569    16.485    12.445   -17.547    11.690
  54     -10.657    -3.511    14.168     7.064    17.092   -10.948
  55      -9.207     3.173     6.035    -0.394    -5.517   -11.769
  56     -14.803    12.872     1.931   -11.234     4.362   -12.983
  57      -8.913    -4.009    12.922     4.740    19.693   -13.115
  58      -7.452    -6.521    13.973    14.777   -19.019    11.500
  59     -17.779     1.255    16.524    10.167    -3.512    -3.017
  60     -11.714     7.504     4.210     1.859    -0.600   -13.655
```

For an error bar it is repeated in LAK, on a 3×2×2 mesh of k-points. Its settings, its last cycles and its gradients are:

```
ENCUT = 600
LASPH = True
EDIFF = 1.2e-05
ISMEAR = 0
SIGMA = 0.03
METAGGA = LAK
LEFG = True

       N       E                     dE             d eps       ncg     rms          rms(c)
DAV:   7    -0.297247591316E+03   -0.23769E-03   -0.13406E-03  6080   0.150E-01    0.926E-02
DAV:   8    -0.297247555850E+03    0.35465E-04   -0.14205E-04  5576   0.600E-02    0.458E-02
DAV:   9    -0.297247558454E+03   -0.26039E-05   -0.10366E-04  5280   0.418E-02
   1 F= -.29724756E+03 E0= -.29724756E+03  d E =-.222851E-39

Electric field gradients (V/A^2)
---------------------------------------------------------------------
 ion       V_xx      V_yy      V_zz      V_xy      V_xz      V_yz
---------------------------------------------------------------------
   1      32.664    16.600   -49.263    -4.972   -14.704   -29.522
   2      19.203     2.577   -21.780    -8.251    11.696    39.387
   3       9.031    34.402   -43.433    -3.939   -33.791    -6.959
   4      -3.271    24.508   -21.237    -5.615    40.392     5.626
   5      22.713     5.760   -28.473    -4.486   -17.840   -32.107
   6      23.711    11.415   -35.127     0.287     5.910    35.631
   7       2.807    25.815   -28.622    -2.530   -31.758    -7.663
   8      -7.518    27.549   -20.031    -3.086    47.518    -0.041
   9      13.113     4.217   -17.330    -5.857    -3.741   -42.727
  10      24.654    -2.862   -21.791    -7.103     6.429    45.002
  11       1.956    21.382   -23.338    -2.845   -42.017    -9.114
  12       7.946    28.394   -36.340     1.902    35.124     6.590
  13      14.088     1.208   -15.296     9.741    -1.020   -10.647
  14       5.970    14.401   -20.371     0.339    -4.501     2.331
  15       3.054    12.902   -15.956     0.929    13.271    -3.451
  16       9.963     6.843   -16.805    -3.660     5.429     7.209
  17      13.182    -2.498   -10.684    -6.144   -10.776   -17.751
  18       3.735    10.551   -14.285     6.860   -10.942    -2.733
  19       0.259    10.838   -11.097     4.238     7.770    -6.381
  20      16.470    -0.779   -15.691     4.222    -6.577    17.283
  21      14.465     2.084   -16.549     0.388    -1.822    -8.379
  22      -4.817    13.723    -8.906    -0.030   -19.511   -10.976
  23       9.103    14.965   -24.069     3.281     5.114     6.185
  24      15.631     0.037   -15.669     2.730     1.902     5.279
  25     -35.624   -29.613    65.236    -3.609    18.572    -5.864
  26     -28.706   -33.771    62.477    -1.070    -5.473    13.486
  27     -25.384   -44.491    69.875     3.382    -7.581   -24.506
  28     -17.738   -45.474    63.212    -2.773   -29.391     0.100
  29     -34.734   -14.726    49.460    -1.683    16.790     9.879
  30     -10.431    -8.431    18.862     0.908    22.880    45.811
  31     -30.153   -18.909    49.062     3.196    17.851   -42.677
  32     -29.560   -15.538    45.098    -6.719   -17.773    17.536
  33       3.101   -20.977    17.877     4.485    37.431    27.214
  34     -30.748   -16.388    47.137    -3.829     8.828    28.749
  35     -28.054   -23.186    51.239     1.993    -2.628    -3.413
  36     -38.739   -27.245    65.984    13.317    -2.058   -19.164
  37      10.952   -16.950     5.998   -23.918   -11.371    15.169
  38       9.719   -12.857     3.138    -4.374    -0.267   -12.547
  39      11.365   -16.633     5.268   -24.057   -10.613    14.426
  40      -2.412     2.926    -0.514    -5.794    -6.636    -8.827
  41       9.456   -11.473     2.017    -4.152    -1.560   -12.870
  42      -2.906     2.693     0.213    -5.062    -5.233    -9.201
  43      19.652    -9.896    -9.756    -7.063     5.842     8.740
  44       8.495    17.353   -25.848    -4.648    -0.815     7.207
  45       8.141    17.366   -25.506    -5.807     1.977     7.448
  46      20.000   -12.002    -7.998    -7.765     7.412     8.867
  47      13.900   -10.492    -3.408    -3.633    13.448     6.366
  48      12.886    -9.976    -2.910    -3.493    10.661     7.593
  49     -14.215    13.208     1.007   -12.874     2.055   -12.140
  50     -17.811     0.689    17.121    14.028    -4.488    -4.637
  51       0.721     2.851    -3.572    -1.815    -3.138     0.134
  52       1.112     2.812    -3.924    -2.686    -4.631    -0.432
  53     -11.776    -5.886    17.661    13.036   -18.473    12.587
  54     -11.610    -3.417    15.027     7.151    18.201   -11.316
  55      -9.648     3.797     5.851    -0.947    -5.661   -12.734
  56     -14.680    13.460     1.220   -11.830     4.377   -13.609
  57      -9.761    -3.928    13.689     4.679    20.948   -13.681
  58      -7.000    -7.963    14.963    15.519   -20.092    12.515
  59     -18.096     0.705    17.391    10.638    -3.879    -3.401
  60     -12.301     8.318     3.983     1.523    -0.402   -14.723
```

At Al8, atom 20 of the table, the tensor's principal values are 10.10, 17.47 and -27.57 V/Å². As 1 V/Å² is 10²⁰ V/m², Vzz = -2.757×10²¹ V/m², and η = |1.010 − (1.747)|/2.757 = 0.27. Its coupling is C_Q = eQVzz/h = 0.02418 × (146.6) × (-2.757) = -9.775 MHz.

| Site | Atoms | Vzz (10²¹ V/m²) | η |
| --- | --- | --- | --- |
| O1 | 1 | -6.409 ± 0.102 | 0.12 ± <0.01 |
| O2 | 1 | -5.484 ± 0.120 | 0.18 ± <0.01 |
| O3 | 1 | -6.175 ± 0.110 | 0.15 ± <0.01 |
| O4 | 1 | -5.544 ± 0.102 | 0.08 ± 0.01 |
| O5 | 1 | -5.300 ± 0.109 | 0.21 ± 0.01 |
| O6 | 1 | -5.608 ± 0.134 | 0.16 ± <0.01 |
| O7 | 1 | -5.016 ± 0.100 | 0.11 ± <0.01 |
| O8 | 1 | -6.282 ± 0.107 | 0.13 ± <0.01 |
| O9 | 1 | -5.231 ± 0.102 | 0.47 ± <0.01 |
| O10 | 1 | -6.028 ± 0.090 | 0.15 ± <0.01 |
| O11 | 1 | -5.662 ± 0.099 | 0.23 ± <0.01 |
| O12 | 1 | -5.722 ± 0.122 | 0.18 ± <0.01 |
| Al1 | 1 | +1.994 ± 0.093 | 0.99 ± 0.04 |
| Al2 | 1 | -2.026 ± 0.102 | 0.40 ± 0.03 |
| Al3 | 1 | -2.218 ± 0.093 | 0.18 ± 0.02 |
| Al4 | 1 | -1.907 ± 0.105 | 0.25 ± 0.02 |
| Al5 | 1 | -2.757 ± 0.085 | 0.23 ± 0.01 |
| Al6 | 1 | -1.842 ± 0.104 | 0.81 ± 0.05 |
| Al7 | 1 | -1.626 ± 0.086 | 0.55 ± 0.03 |
| Al8 | 1 | -2.757 ± 0.084 | 0.27 ± 0.01 |
| Al9 | 1 | -1.887 ± 0.097 | 0.51 ± 0.03 |
| Al10 | 1 | -2.726 ± 0.087 | 0.54 ± 0.02 |
| Al11 | 1 | -2.463 ± 0.100 | 0.42 ± 0.02 |
| Al12 | 1 | -1.629 ± 0.102 | 0.95 ± 0.06 |
| S1 | 1 | +6.543 ± 0.354 | 0.19 ± 0.04 |
| S2 | 1 | +6.120 ± 0.347 | 0.10 ± <0.01 |
| S3 | 1 | +7.252 ± 0.304 | 0.31 ± <0.01 |
| S4 | 1 | +6.964 ± 0.312 | 0.25 ± 0.01 |
| S5 | 1 | +5.194 ± 0.203 | 0.45 ± 0.02 |
| S6 | 1 | +5.403 ± 0.430 | 0.67 ± 0.04 |
| S7 | 1 | +6.882 ± 0.295 | 0.35 ± 0.04 |
| S8 | 1 | +5.112 ± 0.296 | 0.30 ± 0.04 |
| S9 | 1 | +5.175 ± 0.450 | 0.52 ± 0.05 |
| S10 | 1 | +5.634 ± 0.240 | 0.27 ± 0.04 |
| S11 | 1 | +4.874 ± 0.275 | 0.10 ± 0.02 |
| S12 | 1 | +6.715 ± 0.282 | 0.42 ± 0.04 |
| Cl1 | 1 | +3.978 ± 0.444 | 0.87 ± 0.04 |
| Cl2 | 1 | -2.051 ± 0.025 | 0.17 ± 0.01 |
| Cl3 | 1 | +3.895 ± 0.434 | 0.89 ± 0.04 |
| Cl4 | 1 | -1.660 ± 0.229 | 0.62 ± 0.20 |
| Cl5 | 1 | -2.006 ± 0.016 | 0.12 ± 0.04 |
| Cl6 | 1 | -1.514 ± 0.209 | 0.84 ± 0.19 |
| Cl7 | 1 | +2.322 ± 0.147 | 0.85 ± 0.05 |
| Cl8 | 1 | -2.695 ± 0.007 | 0.57 ± 0.06 |
| Cl9 | 1 | -2.676 ± 0.025 | 0.62 ± 0.07 |
| Cl10 | 1 | +2.448 ± 0.171 | 0.88 ± 0.03 |
| Cl11 | 1 | +2.367 ± 0.243 | 0.65 ± 0.04 |
| Cl12 | 1 | +2.091 ± 0.265 | 0.85 ± 0.06 |
| Ca1 | 1 | +2.346 ± 0.105 | 0.65 ± 0.04 |
| Ca2 | 1 | -2.449 ± 0.095 | 0.57 ± 0.03 |
| Ca3 | 1 | -0.540 ± 0.011 | 0.50 ± 0.14 |
| Ca4 | 1 | -0.694 ± 0.006 | 0.50 ± 0.09 |
| Ca5 | 1 | -3.063 ± 0.155 | 0.69 ± 0.03 |
| Ca6 | 1 | -2.541 ± 0.134 | 0.93 ± 0.01 |
| Ca7 | 1 | +1.704 ± 0.102 | 0.48 ± 0.03 |
| Ca8 | 1 | +2.499 ± 0.102 | 0.50 ± 0.04 |
| Ca9 | 1 | +2.726 ± 0.163 | 0.92 ± 0.01 |
| Ca10 | 1 | -3.210 ± 0.187 | 0.58 ± 0.02 |
| Ca11 | 1 | -2.230 ± 0.071 | 0.62 ± 0.04 |
| Ca12 | 1 | +1.971 ± 0.138 | 0.21 ± 0.03 |

| Site | Nucleus | C_Q (MHz) | Lines with no applied or hyperfine field (MHz) |
| --- | --- | --- | --- |
| O1 | ¹⁷O | +3.97 ± 0.06 | 0.60, 1.19 |
| O2 | ¹⁷O | +3.39 ± 0.07 | 0.53, 1.01 |
| O3 | ¹⁷O | +3.82 ± 0.07 | 0.59, 1.14 |
| O4 | ¹⁷O | +3.43 ± 0.06 | 0.52, 1.03 |
| O5 | ¹⁷O | +3.28 ± 0.07 | 0.52, 0.98 |
| O6 | ¹⁷O | +3.47 ± 0.08 | 0.54, 1.04 |
| O7 | ¹⁷O | +3.10 ± 0.06 | 0.47, 0.93 |
| O8 | ¹⁷O | +3.89 ± 0.07 | 0.59, 1.16 |
| O9 | ¹⁷O | +3.24 ± 0.06 | 0.59, 0.93 |
| O10 | ¹⁷O | +3.73 ± 0.06 | 0.57, 1.11 |
| O11 | ¹⁷O | +3.50 ± 0.06 | 0.55, 1.04 |
| O12 | ¹⁷O | +3.54 ± 0.08 | 0.55, 1.06 |
| Al1 | ²⁷Al | +7.07 ± 0.33 | 1.86, 1.87 |
| Al2 | ²⁷Al | -7.18 ± 0.36 | 1.25, 2.09 |
| Al3 | ²⁷Al | -7.86 ± 0.33 | 1.22, 2.34 |
| Al4 | ²⁷Al | -6.76 ± 0.37 | 1.08, 2.00 |
| Al5 | ²⁷Al | -9.77 ± 0.30 | 1.55, 2.90 |
| Al6 | ²⁷Al | -6.53 ± 0.37 | 1.52, 1.78 |
| Al7 | ²⁷Al | -5.76 ± 0.30 | 1.11, 1.64 |
| Al8 | ²⁷Al | -9.77 ± 0.30 | 1.58, 2.89 |
| Al9 | ²⁷Al | -6.69 ± 0.34 | 1.26, 1.92 |
| Al10 | ²⁷Al | -9.66 ± 0.31 | 1.85, 2.76 |
| Al11 | ²⁷Al | -8.73 ± 0.36 | 1.54, 2.54 |
| Al12 | ²⁷Al | -5.77 ± 0.36 | 1.48, 1.54 |
| S1 | ³³S | -10.98 ± 0.59 | 5.52 |
| S2 | ³³S | -10.27 ± 0.58 | 5.14 |
| S3 | ³³S | -12.17 ± 0.51 | 6.18 |
| S4 | ³³S | -11.69 ± 0.52 | 5.90 |
| S5 | ³³S | -8.72 ± 0.34 | 4.50 |
| S6 | ³³S | -9.07 ± 0.72 | 4.86 |
| S7 | ³³S | -11.55 ± 0.49 | 5.89 |
| S8 | ³³S | -8.58 ± 0.50 | 4.36 |
| S9 | ³³S | -8.68 ± 0.76 | 4.53 |
| S10 | ³³S | -9.45 ± 0.40 | 4.79 |
| S11 | ³³S | -8.18 ± 0.46 | 4.10 |
| S12 | ³³S | -11.27 ± 0.47 | 5.80 |
| Cl1 | ³⁵Cl | -7.86 ± 0.88 | 4.40 |
| Cl2 | ³⁵Cl | +4.05 ± 0.05 | 2.04 |
| Cl3 | ³⁵Cl | -7.69 ± 0.86 | 4.33 |
| Cl4 | ³⁵Cl | +3.28 ± 0.45 | 1.74 |
| Cl5 | ³⁵Cl | +3.96 ± 0.03 | 1.99 |
| Cl6 | ³⁵Cl | +2.99 ± 0.41 | 1.66 |
| Cl7 | ³⁵Cl | -4.59 ± 0.29 | 2.55 |
| Cl8 | ³⁵Cl | +5.32 ± 0.01 | 2.80 |
| Cl9 | ³⁵Cl | +5.29 ± 0.05 | 2.81 |
| Cl10 | ³⁵Cl | -4.84 ± 0.34 | 2.71 |
| Cl11 | ³⁵Cl | -4.68 ± 0.48 | 2.50 |
| Cl12 | ³⁵Cl | -4.13 ± 0.52 | 2.30 |
| Ca1 | ⁴³Ca | -2.31 ± 0.10 | 0.32, 0.30, 0.47 |
| Ca2 | ⁴³Ca | +2.42 ± 0.09 | 0.31, 0.32, 0.50 |
| Ca3 | ⁴³Ca | +0.533 ± 0.011 | 0.063, 0.070, 0.111 |
| Ca4 | ⁴³Ca | +0.685 ± 0.006 | 0.081, 0.090, 0.143 |
| Ca5 | ⁴³Ca | +3.02 ± 0.15 | 0.44, 0.39, 0.61 |
| Ca6 | ⁴³Ca | +2.51 ± 0.13 | 0.46, 0.33, 0.49 |
| Ca7 | ⁴³Ca | -1.68 ± 0.10 | 0.19, 0.22, 0.35 |
| Ca8 | ⁴³Ca | -2.47 ± 0.10 | 0.29, 0.33, 0.51 |
| Ca9 | ⁴³Ca | -2.69 ± 0.16 | 0.48, 0.36, 0.52 |
| Ca10 | ⁴³Ca | +3.17 ± 0.18 | 0.41, 0.41, 0.65 |
| Ca11 | ⁴³Ca | +2.20 ± 0.07 | 0.30, 0.29, 0.45 |
| Ca12 | ⁴³Ca | -1.94 ± 0.14 | 0.16, 0.27, 0.41 |

### Al2O3, a competing phase

Within 0.02 Å its space group is R-3c, and its cell of 10 atoms has these vectors in Å, which fix x, y and z: a₁ = (-4.7497, 0.0000, 0.0000); a₂ = (2.3749, -4.1134, 0.0000); a₃ = (2.3749, 1.3711, 4.3212). Each atom's number in VASP's tables for this cell (a supercell has its own), its site and its fractional coordinates are:

```
  1 O1    0.80634 0.75000 0.25000
  2 O1    0.80634 0.55634 0.75000
  3 O1    0.19366 0.44366 0.25000
  4 O1    0.50000 0.05634 0.25000
  5 O1    0.50000 0.94366 0.75000
  6 O1    0.19366 0.25000 0.75000
  7 Al1   0.29629 0.64815 0.94444
  8 Al1   0.70371 0.85186 0.55556
  9 Al1   0.29629 0.14815 0.44444
 10 Al1   0.70371 0.35186 0.05557
```

| Site | Atoms in the cell | Neighbours (within 1.2 times either atom's nearest, as they are or scaled by covalent radii, with no atom but hydrogen between; a cation among anions lists only those) |
| --- | --- | --- |
| O1 | 6 | 4 Al at 1.85–1.96 Å |
| Al1 | 4 | 6 O at 1.85–1.96 Å |

The main run is in r²SCAN, on a 7×6×5 mesh of k-points. Its settings, its last cycles and its gradients are:

```
ENCUT = 600
LASPH = True
EDIFF = 2e-06
ISMEAR = 0
SIGMA = 0.03
METAGGA = R2SCAN
LEFG = True

       N       E                     dE             d eps       ncg     rms          rms(c)
DAV:   6    -0.963275775056E+02   -0.10283E-05   -0.88979E-05 10832   0.949E-02    0.152E-02
DAV:   7    -0.963275926207E+02   -0.15115E-04   -0.21152E-06  6344   0.243E-02    0.558E-03
DAV:   8    -0.963275920530E+02    0.56773E-06   -0.29627E-06  6352   0.147E-02
   1 F= -.96327592E+02 E0= -.96327592E+02  d E =-.144026E-23

Electric field gradients (V/A^2)
---------------------------------------------------------------------
 ion       V_xx      V_yy      V_zz      V_xy      V_xz      V_yz
---------------------------------------------------------------------
   1       9.664    -6.150    -3.514    -0.016    -0.001   -33.742
   2      -2.170     5.690    -3.519     6.822   -29.231    16.866
   3      -2.170     5.690    -3.519     6.822   -29.231    16.866
   4      -2.166     5.690    -3.524    -6.844    29.230    16.879
   5      -2.166     5.690    -3.524    -6.844    29.230    16.879
   6       9.664    -6.150    -3.514    -0.016    -0.001   -33.742
   7      -3.014    -3.015     6.029     0.001     0.000    -0.000
   8      -3.014    -3.013     6.027    -0.001     0.000    -0.000
   9      -3.014    -3.013     6.027    -0.001     0.000    -0.000
  10      -3.014    -3.015     6.029     0.001     0.000    -0.000
```

For an error bar it is repeated in LAK, on a 7×6×5 mesh of k-points. Its settings, its last cycles and its gradients are:

```
ENCUT = 600
LASPH = True
EDIFF = 2e-06
ISMEAR = 0
SIGMA = 0.03
METAGGA = LAK
LEFG = True

       N       E                     dE             d eps       ncg     rms          rms(c)
DAV:   6    -0.727217877225E+02    0.13792E-04   -0.73728E-04 11448   0.284E-01    0.614E-02
DAV:   7    -0.727218097328E+02   -0.22010E-04   -0.57033E-05 11439   0.945E-02    0.619E-03
DAV:   8    -0.727218106318E+02   -0.89902E-06   -0.20205E-06  6352   0.196E-02
   1 F= -.72721811E+02 E0= -.72721811E+02  d E =-.690446E-17

Electric field gradients (V/A^2)
---------------------------------------------------------------------
 ion       V_xx      V_yy      V_zz      V_xy      V_xz      V_yz
---------------------------------------------------------------------
   1       9.611    -6.008    -3.603    -0.013    -0.002   -33.575
   2      -2.080     5.687    -3.607     6.740   -29.085    16.784
   3      -2.080     5.687    -3.607     6.740   -29.085    16.784
   4      -2.077     5.689    -3.611    -6.760    29.083    16.793
   5      -2.077     5.689    -3.611    -6.760    29.083    16.793
   6       9.611    -6.008    -3.603    -0.013    -0.002   -33.575
   7      -2.892    -2.892     5.784     0.001     0.000    -0.000
   8      -2.892    -2.891     5.782    -0.001     0.000    -0.000
   9      -2.892    -2.891     5.782    -0.001     0.000    -0.000
  10      -2.892    -2.892     5.784     0.001     0.000    -0.000
```

At Al1, atom 7 of the table, the tensor's principal values are -3.01, -3.02 and 6.03 V/Å². As 1 V/Å² is 10²⁰ V/m², Vzz = 0.603×10²¹ V/m², and η = |-0.301 − (-0.302)|/0.603 = 0.00. Its coupling is C_Q = eQVzz/h = 0.02418 × (146.6) × (0.603) = 2.137 MHz.

| Site | Atoms | Vzz (10²¹ V/m²) | η |
| --- | --- | --- | --- |
| O1 | 6 | -3.860 ± 0.020 | 0.50 ± <0.01 |
| Al1 | 4 | +0.603 ± 0.024 | 0.00 ± <0.01 |

| Site | Nucleus | C_Q (MHz) | Lines with no applied or hyperfine field (MHz) |
| --- | --- | --- | --- |
| O1 | ¹⁷O | +2.39 ± 0.01 | 0.44, 0.69 |
| Al1 | ²⁷Al | +2.14 ± 0.09 | 0.32, 0.64 |

### CaCl2, a competing phase

Within 0.02 Å its space group is Pbca, and its cell of 24 atoms has these vectors in Å, which fix x, y and z: a₁ = (-6.6269, 0.0000, 0.0000); a₂ = (0.0000, 0.0000, -6.8666); a₃ = (0.0000, -12.9182, 0.0000). Each atom's number in VASP's tables for this cell (a supercell has its own), its site and its fractional coordinates are:

(This output is printed above, under “NMR shieldings of CaAlSClO, polymorph S2”.)

(This table is printed above, under “NMR shieldings of CaAlSClO, polymorph S2”.)

The main run is in r²SCAN, on a 4×4×2 mesh of k-points. Its settings, its last cycles and its gradients are:

```
ENCUT = 600
LASPH = True
EDIFF = 4.8e-06
ISMEAR = 0
SIGMA = 0.03
METAGGA = R2SCAN
LEFG = True

       N       E                     dE             d eps       ncg     rms          rms(c)
DAV:   6    -0.257829478579E+03   -0.25001E-04   -0.36532E-04  6544   0.132E-01    0.617E-02
DAV:   7    -0.257829490813E+03   -0.12234E-04   -0.47863E-05  5352   0.310E-02    0.264E-02
DAV:   8    -0.257829489269E+03    0.15445E-05   -0.29143E-06  3280   0.157E-02
   1 F= -.25782949E+03 E0= -.25782949E+03  d E =-.254685E-11

Electric field gradients (V/A^2)
---------------------------------------------------------------------
 ion       V_xx      V_yy      V_zz      V_xy      V_xz      V_yz
---------------------------------------------------------------------
   1     -10.886    -3.302    14.188     3.197   -11.641     1.924
   2     -10.886    -3.302    14.188    -3.197    11.641     1.924
   3     -10.886    -3.302    14.188     3.197    11.641    -1.924
   4     -10.886    -3.302    14.188    -3.197   -11.641    -1.924
   5     -10.886    -3.302    14.188     3.197   -11.641     1.924
   6     -10.886    -3.302    14.188    -3.197    11.641     1.924
   7     -10.886    -3.302    14.188     3.197    11.641    -1.924
   8     -10.886    -3.302    14.188    -3.197   -11.641    -1.924
   9       9.999     0.036   -10.035    17.869    13.285   -28.523
  10       9.999     0.036   -10.035   -17.869   -13.285   -28.523
  11       9.999     0.036   -10.035    17.869   -13.285    28.523
  12       9.999     0.036   -10.035   -17.869    13.285    28.523
  13       9.999     0.036   -10.035    17.869    13.285   -28.523
  14       9.999     0.036   -10.035   -17.869   -13.285   -28.523
  15       9.999     0.036   -10.035    17.869   -13.285    28.523
  16       9.999     0.036   -10.035   -17.869    13.285    28.523
  17       6.611    -1.171    -5.440    -3.554     0.437     0.819
  18       6.611    -1.171    -5.440     3.554    -0.437     0.819
  19       6.611    -1.171    -5.440    -3.554    -0.437    -0.819
  20       6.611    -1.171    -5.440     3.554     0.437    -0.819
  21       6.611    -1.171    -5.440    -3.554     0.437     0.819
  22       6.611    -1.171    -5.440     3.554    -0.437     0.819
  23       6.611    -1.171    -5.440    -3.554    -0.437    -0.819
  24       6.611    -1.171    -5.440     3.554     0.437    -0.819
```

For an error bar it is repeated in LAK, on a 4×4×2 mesh of k-points. Its settings, its last cycles and its gradients are:

```
ENCUT = 600
LASPH = True
EDIFF = 4.8e-06
ISMEAR = 0
SIGMA = 0.03
METAGGA = LAK
LEFG = True

       N       E                     dE             d eps       ncg     rms          rms(c)
DAV:   5    -0.789142168578E+02    0.28195E-02   -0.14097E-02  7320   0.621E-01    0.158E-01
DAV:   6    -0.789142873923E+02   -0.70534E-04   -0.12037E-03  7312   0.167E-01    0.660E-02
DAV:   7    -0.789142869931E+02    0.39915E-06   -0.38774E-05  5432   0.454E-02
   1 F= -.78914287E+02 E0= -.78914287E+02  d E =-.140931E-31

Electric field gradients (V/A^2)
---------------------------------------------------------------------
 ion       V_xx      V_yy      V_zz      V_xy      V_xz      V_yz
---------------------------------------------------------------------
   1     -11.728    -1.960    13.689     3.842   -10.632     1.883
   2     -11.728    -1.960    13.689    -3.842    10.632     1.883
   3     -11.728    -1.960    13.689     3.842    10.632    -1.883
   4     -11.728    -1.960    13.689    -3.842   -10.632    -1.883
   5     -11.728    -1.960    13.689     3.842   -10.632     1.883
   6     -11.728    -1.960    13.689    -3.842    10.632     1.883
   7     -11.728    -1.960    13.689     3.842    10.632    -1.883
   8     -11.728    -1.960    13.689    -3.842   -10.632    -1.883
   9      10.793    -1.150    -9.642    15.928    12.403   -26.083
  10      10.793    -1.150    -9.642   -15.928   -12.403   -26.083
  11      10.793    -1.150    -9.642    15.928   -12.403    26.083
  12      10.793    -1.150    -9.642   -15.928    12.403    26.083
  13      10.793    -1.150    -9.642    15.928    12.403   -26.083
  14      10.793    -1.150    -9.642   -15.928   -12.403   -26.083
  15      10.793    -1.150    -9.642    15.928   -12.403    26.083
  16      10.793    -1.150    -9.642   -15.928    12.403    26.083
  17       6.956    -1.373    -5.583    -3.863     0.386     0.865
  18       6.956    -1.373    -5.583     3.863    -0.386     0.865
  19       6.956    -1.373    -5.583    -3.863    -0.386    -0.865
  20       6.956    -1.373    -5.583     3.863     0.386    -0.865
  21       6.956    -1.373    -5.583    -3.863     0.386     0.865
  22       6.956    -1.373    -5.583     3.863    -0.386     0.865
  23       6.956    -1.373    -5.583    -3.863    -0.386    -0.865
  24       6.956    -1.373    -5.583     3.863     0.386    -0.865
```

At Cl2, atom 9 of the table, the tensor's principal values are 16.04, 26.86 and -42.90 V/Å². As 1 V/Å² is 10²⁰ V/m², Vzz = -4.290×10²¹ V/m², and η = |1.604 − (2.686)|/4.290 = 0.25. Its coupling is C_Q = eQVzz/h = 0.02418 × (-81.7) × (-4.290) = 8.475 MHz.

| Site | Atoms | Vzz (10²¹ V/m²) | η |
| --- | --- | --- | --- |
| Cl1 | 8 | +1.878 ± 0.122 | 0.76 ± 0.16 |
| Cl2 | 8 | -4.290 ± 0.328 | 0.25 ± 0.05 |
| Ca1 | 8 | +0.799 ± 0.048 | 0.43 ± 0.04 |

| Site | Nucleus | C_Q (MHz) | Lines with no applied or hyperfine field (MHz) |
| --- | --- | --- | --- |
| Cl1 | ³⁵Cl | -3.71 ± 0.24 | 2.02 |
| Cl2 | ³⁵Cl | +8.48 ± 0.65 | 4.28 |
| Ca1 | ⁴³Ca | -0.788 ± 0.047 | 0.085, 0.105, 0.166 |

### CaAl2S4, a competing phase

Within 0.02 Å its space group is Fddd, and its cell of 56 atoms has these vectors in Å, which fix x, y and z: a₁ = (6.0197, 9.9815, 0.0000); a₂ = (-6.0197, 9.9815, 0.0000); a₃ = (6.0197, 0.0000, 10.0316). Each atom's number in VASP's tables for this cell (a supercell has its own), its site and its fractional coordinates are:

```
  1 Al1   0.99143 0.73618 0.74884
  2 Al1   0.01267 0.25973 0.25115
  3 Al1   0.73618 0.99142 0.25115
  4 Al1   0.25973 0.01267 0.74884
  5 Al1   0.25858 0.51382 0.75115
  6 Al1   0.23733 0.99027 0.24884
  7 Al1   0.51382 0.25857 0.24884
  8 Al1   0.99027 0.23733 0.75115
  9 Al2   0.76277 0.59519 0.75020
 10 Al2   0.15501 0.48703 0.24980
 11 Al2   0.59520 0.76277 0.24980
 12 Al2   0.48703 0.15500 0.75020
 13 Al2   0.48723 0.65480 0.74980
 14 Al2   0.09500 0.76297 0.25020
 15 Al2   0.65481 0.48723 0.25020
 16 Al2   0.76297 0.09499 0.74980
 17 S1    0.27994 0.31048 0.75187
 18 S1    0.44139 0.96819 0.24813
 19 S1    0.31049 0.27993 0.24813
 20 S1    0.96820 0.44138 0.75187
 21 S1    0.97006 0.93952 0.74813
 22 S1    0.80862 0.28180 0.25187
 23 S1    0.93952 0.97006 0.25187
 24 S1    0.28181 0.80861 0.74813
 25 S2    0.20872 0.04191 0.08085
 26 S2    0.03894 0.71043 0.91915
 27 S2    0.04191 0.20871 0.91915
 28 S2    0.71044 0.03894 0.08085
 29 S2    0.04129 0.20809 0.41915
 30 S2    0.21106 0.53956 0.58085
 31 S2    0.20809 0.04128 0.58085
 32 S2    0.53957 0.21106 0.41915
 33 S3    0.20907 0.54062 0.07965
 34 S3    0.53904 0.71128 0.92035
 35 S3    0.54062 0.20906 0.92035
 36 S3    0.71128 0.53903 0.07965
 37 S3    0.04094 0.70938 0.42035
 38 S3    0.71097 0.53872 0.57965
 39 S3    0.70938 0.04093 0.57965
 40 S3    0.53872 0.71096 0.42035
 41 S4    0.46716 0.97091 0.74769
 42 S4    0.77679 0.78515 0.25230
 43 S4    0.97091 0.46715 0.25230
 44 S4    0.78515 0.77678 0.74769
 45 S4    0.78285 0.27909 0.75230
 46 S4    0.47322 0.46485 0.24769
 47 S4    0.27909 0.78284 0.24769
 48 S4    0.46485 0.47321 0.75230
 49 Ca1   0.50199 0.99801 0.99602
 50 Ca1   0.99801 0.50199 0.00398
 51 Ca1   0.74801 0.25199 0.50398
 52 Ca1   0.25199 0.74801 0.49602
 53 Ca2   0.75000 0.75000 0.50000
 54 Ca2   0.50000 0.50000 0.00000
 55 Ca3   0.25000 0.25000 0.50000
 56 Ca3   0.00000 0.00000 0.00000
```

(This table is printed above, under “NMR shieldings of CaAlSClO, polymorph S2”.)

The main run is in r²SCAN, on a 3×3×3 mesh of k-points. Its settings, its last cycles and its gradients are:

```
ENCUT = 600
LASPH = True
EDIFF = 1.12e-05
ISMEAR = 0
SIGMA = 0.03
METAGGA = R2SCAN
LEFG = True

       N       E                     dE             d eps       ncg     rms          rms(c)
DAV:   7    -0.551633189024E+03    0.29100E-04   -0.74915E-05  3924   0.318E-02    0.373E-02
DAV:   8    -0.551633215558E+03   -0.26534E-04   -0.21489E-05  3120   0.231E-02    0.139E-02
DAV:   9    -0.551633222315E+03   -0.67564E-05   -0.71208E-06  2668   0.149E-02
   1 F= -.55163322E+03 E0= -.55163322E+03  d E =-.323308E-19

Electric field gradients (V/A^2)
---------------------------------------------------------------------
 ion       V_xx      V_yy      V_zz      V_xy      V_xz      V_yz
---------------------------------------------------------------------
   1     -11.195     4.891     6.304    -8.275    -0.562     0.012
   2     -11.195     4.891     6.304     8.275     0.563     0.012
   3     -11.195     4.890     6.304     8.275    -0.563    -0.012
   4     -11.195     4.891     6.304    -8.275     0.562    -0.012
   5     -11.195     4.891     6.304    -8.275    -0.563     0.012
   6     -11.195     4.890     6.304     8.275     0.563     0.012
   7     -11.195     4.891     6.304     8.275    -0.563    -0.012
   8     -11.195     4.891     6.304    -8.275     0.563    -0.012
   9      -8.136     2.266     5.870   -10.626    -0.544    -0.364
  10      -8.136     2.266     5.870    10.626     0.543    -0.364
  11      -8.136     2.266     5.870    10.626    -0.543     0.364
  12      -8.136     2.266     5.870   -10.626     0.543     0.364
  13      -8.136     2.266     5.870   -10.626    -0.543    -0.364
  14      -8.136     2.266     5.870    10.626     0.543    -0.365
  15      -8.136     2.266     5.870    10.626    -0.543     0.364
  16      -8.136     2.266     5.870   -10.626     0.543     0.364
  17      52.942   -11.830   -41.112   -11.507    -0.023    -0.392
  18      52.942   -11.830   -41.112    11.508     0.023    -0.391
  19      52.942   -11.830   -41.112    11.507    -0.023     0.391
  20      52.942   -11.831   -41.112   -11.508     0.023     0.392
  21      52.942   -11.830   -41.112   -11.507    -0.022    -0.392
  22      52.942   -11.831   -41.112    11.507     0.023    -0.392
  23      52.942   -11.830   -41.112    11.508    -0.022     0.392
  24      52.942   -11.830   -41.112   -11.507     0.022     0.392
  25      37.688   -35.086    -2.602    -9.513     0.208    -0.413
  26      37.687   -35.086    -2.602     9.513    -0.206    -0.412
  27      37.688   -35.086    -2.602     9.513     0.208     0.413
  28      37.688   -35.086    -2.602    -9.513    -0.206     0.413
  29      37.688   -35.086    -2.602    -9.512     0.208    -0.412
  30      37.687   -35.086    -2.602     9.513    -0.207    -0.413
  31      37.688   -35.086    -2.602     9.513     0.207     0.412
  32      37.687   -35.085    -2.602    -9.512    -0.207     0.413
  33       2.352    -3.945     1.593   -39.072     0.883    -0.193
  34       2.352    -3.945     1.593    39.072    -0.883    -0.193
  35       2.352    -3.945     1.593    39.072     0.884     0.193
  36       2.352    -3.945     1.593   -39.072    -0.883     0.193
  37       2.352    -3.945     1.593   -39.071     0.883    -0.193
  38       2.351    -3.945     1.593    39.072    -0.883    -0.193
  39       2.352    -3.945     1.593    39.072     0.883     0.193
  40       2.351    -3.945     1.593   -39.071    -0.883     0.193
  41      -0.178    36.667   -36.489    15.210    -0.369     1.259
  42      -0.179    36.667   -36.488   -15.210     0.370     1.259
  43      -0.178    36.667   -36.488   -15.210    -0.369    -1.259
  44      -0.179    36.667   -36.488    15.210     0.370    -1.259
  45      -0.178    36.667   -36.488    15.210    -0.370     1.259
  46      -0.179    36.667   -36.488   -15.210     0.370     1.259
  47      -0.178    36.667   -36.489   -15.210    -0.370    -1.259
  48      -0.179    36.667   -36.488    15.210     0.370    -1.259
  49      13.252    -5.431    -7.820     1.366     0.001     0.000
  50      13.252    -5.432    -7.820    -1.366     0.001    -0.000
  51      13.252    -5.432    -7.820     1.366     0.001    -0.000
  52      13.252    -5.432    -7.820    -1.366     0.001     0.000
  53      12.757    -4.752    -8.005    -0.000     0.002     0.000
  54      12.757    -4.751    -8.005     0.000     0.001    -0.000
  55      13.274    -4.392    -8.882    -0.000     0.002     0.000
  56      13.274    -4.392    -8.882     0.000     0.001    -0.000
```

For an error bar it is repeated in LAK, on a 3×3×3 mesh of k-points. Its settings, its last cycles and its gradients are:

```
ENCUT = 600
LASPH = True
EDIFF = 1.12e-05
ISMEAR = 0
SIGMA = 0.03
METAGGA = LAK
LEFG = True

       N       E                     dE             d eps       ncg     rms          rms(c)
DAV:   7    -0.226945275007E+03   -0.12495E-03   -0.15964E-04  4668   0.422E-02    0.482E-02
DAV:   8    -0.226945320366E+03   -0.45359E-04   -0.48725E-05  3720   0.228E-02    0.195E-02
DAV:   9    -0.226945327901E+03   -0.75355E-05   -0.68620E-06  2840   0.132E-02
   1 F= -.22694533E+03 E0= -.22694533E+03  d E =-.511047E-20

Electric field gradients (V/A^2)
---------------------------------------------------------------------
 ion       V_xx      V_yy      V_zz      V_xy      V_xz      V_yz
---------------------------------------------------------------------
   1     -11.333     4.914     6.419    -8.487    -0.553     0.011
   2     -11.334     4.915     6.419     8.487     0.553     0.011
   3     -11.333     4.914     6.419     8.487    -0.553    -0.011
   4     -11.334     4.914     6.419    -8.487     0.553    -0.011
   5     -11.333     4.914     6.419    -8.487    -0.554     0.011
   6     -11.333     4.914     6.419     8.487     0.553     0.011
   7     -11.334     4.915     6.419     8.487    -0.553    -0.011
   8     -11.333     4.914     6.419    -8.487     0.554    -0.011
   9      -8.425     2.435     5.990   -10.803    -0.544    -0.363
  10      -8.425     2.435     5.990    10.803     0.543    -0.362
  11      -8.424     2.435     5.990    10.803    -0.544     0.362
  12      -8.424     2.435     5.990   -10.803     0.544     0.363
  13      -8.424     2.435     5.990   -10.803    -0.543    -0.362
  14      -8.424     2.435     5.990    10.803     0.543    -0.363
  15      -8.425     2.435     5.990    10.803    -0.544     0.363
  16      -8.425     2.435     5.990   -10.803     0.543     0.362
  17      55.267   -12.885   -42.382   -12.782    -0.017    -0.442
  18      55.267   -12.885   -42.382    12.783     0.017    -0.442
  19      55.267   -12.885   -42.382    12.782    -0.016     0.442
  20      55.267   -12.885   -42.382   -12.782     0.017     0.442
  21      55.267   -12.885   -42.382   -12.782    -0.016    -0.442
  22      55.267   -12.885   -42.382    12.782     0.016    -0.442
  23      55.267   -12.885   -42.382    12.782    -0.016     0.442
  24      55.267   -12.885   -42.382   -12.782     0.016     0.442
  25      37.238   -37.409     0.171   -11.193     0.006    -0.485
  26      37.237   -37.408     0.171    11.193    -0.005    -0.485
  27      37.237   -37.408     0.171    11.193     0.007     0.485
  28      37.237   -37.408     0.171   -11.193    -0.005     0.485
  29      37.237   -37.408     0.171   -11.193     0.006    -0.485
  30      37.237   -37.408     0.171    11.193    -0.006    -0.485
  31      37.237   -37.408     0.171    11.193     0.006     0.485
  32      37.237   -37.408     0.171   -11.193    -0.006     0.485
  33      -0.318    -4.370     4.687   -41.935     0.693    -0.206
  34      -0.318    -4.369     4.687    41.935    -0.692    -0.205
  35      -0.318    -4.369     4.687    41.935     0.693     0.206
  36      -0.318    -4.369     4.688   -41.935    -0.692     0.206
  37      -0.318    -4.369     4.687   -41.934     0.693    -0.206
  38      -0.318    -4.369     4.687    41.935    -0.693    -0.206
  39      -0.318    -4.369     4.687    41.935     0.692     0.205
  40      -0.318    -4.369     4.687   -41.934    -0.693     0.205
  41      -1.412    38.871   -37.459    16.135    -0.414     1.266
  42      -1.413    38.871   -37.459   -16.135     0.414     1.266
  43      -1.412    38.871   -37.458   -16.135    -0.414    -1.266
  44      -1.413    38.871   -37.458    16.135     0.414    -1.266
  45      -1.412    38.871   -37.458    16.135    -0.414     1.266
  46      -1.413    38.871   -37.458   -16.135     0.414     1.266
  47      -1.412    38.871   -37.459   -16.135    -0.414    -1.266
  48      -1.413    38.871   -37.459    16.135     0.414    -1.266
  49      12.887    -5.144    -7.742     1.463     0.001     0.000
  50      12.887    -5.144    -7.742    -1.463     0.001    -0.000
  51      12.887    -5.145    -7.742     1.462     0.001    -0.000
  52      12.887    -5.145    -7.742    -1.462     0.001     0.000
  53      12.596    -4.583    -8.014    -0.000     0.002     0.000
  54      12.596    -4.582    -8.014     0.000     0.002    -0.000
  55      12.701    -3.846    -8.855    -0.000     0.002     0.000
  56      12.701    -3.845    -8.856     0.000     0.002    -0.000
```

At Al2, atom 9 of the table, the tensor's principal values are 5.89, 8.90 and -14.79 V/Å². As 1 V/Å² is 10²⁰ V/m², Vzz = -1.479×10²¹ V/m², and η = |0.589 − (0.890)|/1.479 = 0.20. Its coupling is C_Q = eQVzz/h = 0.02418 × (146.6) × (-1.479) = -5.241 MHz.

| Site | Atoms | Vzz (10²¹ V/m²) | η |
| --- | --- | --- | --- |
| Al1 | 8 | -1.470 ± 0.027 | 0.14 ± <0.01 |
| Al2 | 8 | -1.479 ± 0.032 | 0.20 ± <0.01 |
| S1 | 8 | +5.493 ± 0.266 | 0.50 ± 0.02 |
| S2 | 8 | +3.891 ± 0.014 | 0.87 ± 0.12 |
| S3 | 8 | -4.000 ± 0.433 | 0.92 ± 0.13 |
| S4 | 8 | +4.215 ± 0.240 | 0.73 ± 0.05 |
| Ca1 | 4 | +1.335 ± 0.035 | 0.17 ± 0.02 |
| Ca2 | 2 | +1.276 ± 0.016 | 0.26 ± 0.02 |
| Ca3 | 2 | +1.327 ± 0.057 | 0.34 ± 0.06 |

| Site | Nucleus | C_Q (MHz) | Lines with no applied or hyperfine field (MHz) |
| --- | --- | --- | --- |
| Al1 | ²⁷Al | -5.21 ± 0.09 | 0.80, 1.56 |
| Al2 | ²⁷Al | -5.24 ± 0.11 | 0.82, 1.56 |
| S1 | ³³S | -9.22 ± 0.45 | 4.79 |
| S2 | ³³S | -6.53 ± 0.02 | 3.65 |
| S3 | ³³S | +6.71 ± 0.73 | 3.80 |
| S4 | ³³S | -7.07 ± 0.40 | 3.84 |
| Ca1 | ⁴³Ca | -1.32 ± 0.03 | 0.10, 0.19, 0.28 |
| Ca2 | ⁴³Ca | -1.26 ± 0.02 | 0.11, 0.17, 0.27 |
| Ca3 | ⁴³Ca | -1.31 ± 0.06 | 0.13, 0.18, 0.28 |

### CaS, a competing phase

Within 0.02 Å its space group is Fm-3m, and its cell of 2 atoms has these vectors in Å, which fix x, y and z: a₁ = (0.0000, 2.8355, 2.8355); a₂ = (2.8355, 0.0000, 2.8355); a₃ = (2.8355, 2.8355, 0.0000). Each atom's number in VASP's tables for this cell (a supercell has its own), its site and its fractional coordinates are:

```
  1 S1    0.00000 0.00000 0.00000
  2 Ca1   0.50000 0.50000 0.50000
```

| Site | Atoms in the cell | Neighbours (within 1.2 times either atom's nearest, as they are or scaled by covalent radii, with no atom but hydrogen between; a cation among anions lists only those) |
| --- | --- | --- |
| S1 | 1 | 6 Ca at 2.84 Å |
| Ca1 | 1 | 6 S at 2.84 Å |

The main run is in r²SCAN, on a 7×7×7 mesh of k-points. Its settings, its last cycles and its gradients are:

```
ENCUT = 600
LASPH = True
EDIFF = 4e-07
ISMEAR = 0
SIGMA = 0.03
METAGGA = R2SCAN
LEFG = True

       N       E                     dE             d eps       ncg     rms          rms(c)
DAV:   4    -0.249013216984E+02   -0.83616E-06   -0.55183E-05   880   0.806E-02    0.282E-02
DAV:   5    -0.249013266323E+02   -0.49339E-05   -0.14971E-05   992   0.454E-02    0.693E-03
DAV:   6    -0.249013265167E+02    0.11562E-06   -0.98713E-08   832   0.288E-03
   1 F= -.24901327E+02 E0= -.24901327E+02  d E =-.317823E-22

Electric field gradients (V/A^2)
---------------------------------------------------------------------
 ion       V_xx      V_yy      V_zz      V_xy      V_xz      V_yz
---------------------------------------------------------------------
   1      -0.000    -0.000     0.000     0.001     0.001     0.001
   2      -0.000    -0.000     0.000     0.002     0.002     0.002
```

For an error bar it is repeated in LAK, on a 7×7×7 mesh of k-points. Its settings, its last cycles and its gradients are:

```
ENCUT = 600
LASPH = True
EDIFF = 4e-07
ISMEAR = 0
SIGMA = 0.03
METAGGA = LAK
LEFG = True

       N       E                     dE             d eps       ncg     rms          rms(c)
DAV:   5    -0.981405241342E+01   -0.27525E-04   -0.97134E-05   992   0.992E-02    0.270E-02
DAV:   6    -0.981406444880E+01   -0.12035E-04   -0.14172E-05   816   0.278E-02    0.272E-02
DAV:   7    -0.981406429699E+01    0.15180E-06   -0.22681E-06   880   0.161E-02
   1 F= -.98140643E+01 E0= -.98140643E+01  d E =-.258763E-40

Electric field gradients (V/A^2)
---------------------------------------------------------------------
 ion       V_xx      V_yy      V_zz      V_xy      V_xz      V_yz
---------------------------------------------------------------------
   1      -0.000    -0.000     0.000     0.000     0.000     0.000
   2      -0.000    -0.000     0.000     0.002     0.002     0.002
```

Every gradient is under 0.005×10²¹ V/m², which is the numerical noise.

| Site | Atoms | Vzz (10²¹ V/m²) | η |
| --- | --- | --- | --- |
| S1 | 1 | +0.000 ± <0.001 | none |
| Ca1 | 1 | +0.000 ± <0.001 | none |

### Pictures

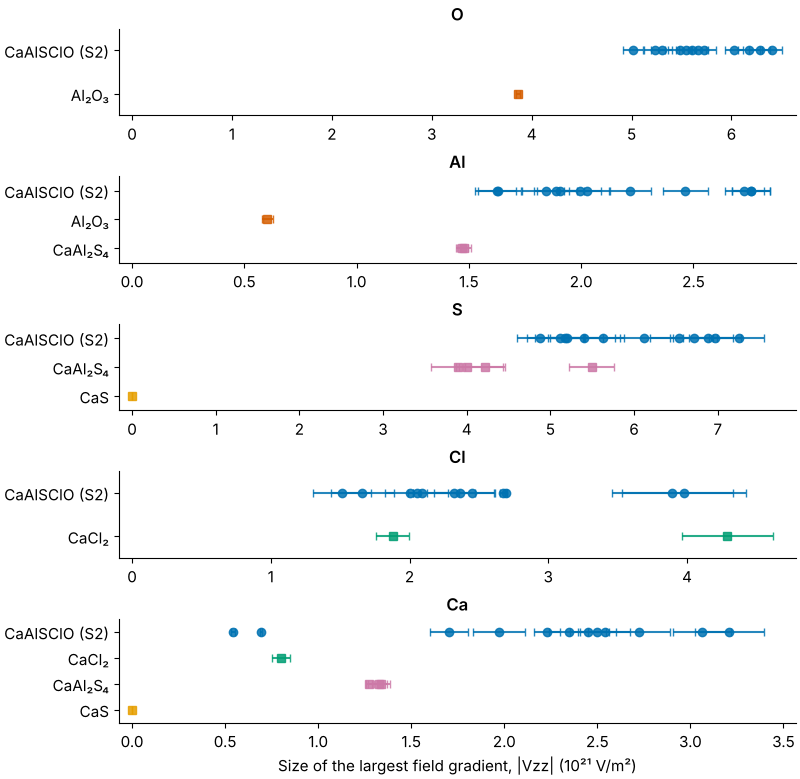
The size of the largest principal field gradient, |Vzz|, at each site of CaAlSClO (S2), as circles, and of its competing phases, as squares, in VASP's r²SCAN. A bar is the change to LAK. Each element has its own scale.

### Wall times

Each is the whole time from the start to the converged result. Like runs can differ several times over from one machine to another.

```
VASP, r²SCAN, field gradients, CaAlSClO (S2), 60 atoms, 600 eV, 3×2×2 k-points: 30.0 min on 16 virtual CPU cores (Intel(R) Xeon(R) Processor)
VASP, LAK, field gradients, CaAlSClO (S2), 60 atoms, 600 eV, 3×2×2 k-points: 23.4 min on 16 virtual CPU cores (AMD EPYC)
VASP, r²SCAN, field gradients, Al2O3, 10 atoms, 600 eV, 7×6×5 k-points: 1.3 min on 16 virtual CPU cores (AMD EPYC)
VASP, LAK, field gradients, Al2O3, 10 atoms, 600 eV, 7×6×5 k-points: 1.4 min on 16 virtual CPU cores (AMD EPYC)
VASP, r²SCAN, field gradients, CaCl2, 24 atoms, 600 eV, 4×4×2 k-points: 4.7 min on 16 virtual CPU cores (AMD EPYC)
VASP, LAK, field gradients, CaCl2, 24 atoms, 600 eV, 4×4×2 k-points: 5.1 min on 16 virtual CPU cores (AMD EPYC)
VASP, r²SCAN, field gradients, CaAl2S4, 56 atoms, 600 eV, 3×3×3 k-points: 14.0 min on 16 virtual CPU cores (AMD EPYC)
VASP, LAK, field gradients, CaAl2S4, 56 atoms, 600 eV, 3×3×3 k-points: 16.7 min on 16 virtual CPU cores (Intel(R) Xeon(R) Processor)
VASP, r²SCAN, field gradients, CaS, 2 atoms, 600 eV, 7×7×7 k-points: 0.23 min on 16 virtual CPU cores (AMD EPYC)
VASP, LAK, field gradients, CaS, 2 atoms, 600 eV, 7×7×7 k-points: 0.22 min on 16 virtual CPU cores (AMD EPYC)
```

Further known sources of error: the PAW files or their frozen cores.

## Core-level photoemission of CaAlSClO, polymorph S2

A core electron's binding energy is the cost of taking it out, and has two parts. The first is the depth of its level in the ground state, which follows the electrostatic potential at the atom. The second is the energy that the other electrons gain as they screen the hole. The second's change between crystals can outweigh the first's, so both are calculated. What the hole adds to the depth is E(hole) − E(ground) + the level in that supercell + the images' correction, or in a metal less the Fermi level in place of that correction. Softer PAW files move the zero of all levels, so a supercell's level differs from that in the crystal's own cell.

The depths come from the crystal's own cell, in r²SCAN at a cutoff of 500 eV, on the structure that r²SCAN+rVV10 relaxed. They are repeated in LAK, a meta-GGA of another design, for an error bar. A level includes exchange and correlation, and feels the potential over its own shell, so its shifts differ from shell to shell, and from those of the electrostatic potential at the core. The holes are made one at a time in supercells, in the same functional at 450 eV with the atoms held, and with softer PAW files for the atoms that only screen. They are made on sites that are picked to differ in depth and in neighbours, and each other site takes the screening of the one that is most like it in both.

Every energy with a hole holds a constant of that atom's PAW file, so the sums below aren't binding energies, and only their differences between crystals or sites have meaning. Each crystal's energies are counted from its own valence top, or from its Fermi level if it has no gap. A spectrometer counts from the Fermi level, whose place in a gap depends on the sample, so a measurement would shift all of one insulator's lines together, and their spacings are the safer test. Spin–orbit partners, multiplets and satellites aren't calculated.

Polymorph S2 has the space group P1 and 60 atoms in its cell.

For reference, Al2O3, CaCl2, CaAl2S4 and CaS are relaxed in the same way and put through the same calculation. They made up the lowest mixture of competing phases at 0 K in the learned potential of the structure search. DFT may favour another mixture, so a sample that split could hold other phases, with other spectra.

### CaAlSClO, polymorph S2

Within 0.02 Å its space group is P1, and its cell of 60 atoms has these vectors in Å, which fix x, y and z: a₁ = (7.3821, 0.0029, 0.0009); a₂ = (-2.4108, 11.1074, -0.0010); a₃ = (-2.1485, -2.3699, 15.3386). Each atom's number in VASP's tables for this cell (a supercell has its own), its site and its fractional coordinates are:

(This output is printed above, under “Field gradients at the nuclei of CaAlSClO, polymorph S2”.)

(This table is printed above, under “NMR shieldings of CaAlSClO, polymorph S2”.)

The ground state in r²SCAN, on a 3×2×2 mesh, where the highest filled level is at 2.8905 and the lowest empty one at 6.4936 eV. Its core levels, by atom, are:

```
       N       E                     dE             d eps       ncg     rms          rms(c)
DAV:   8    -0.618913476937E+03    0.55297E-05   -0.56742E-05  4360   0.352E-02
   1 F= -.61891348E+03 E0= -.61891348E+03  d E =-.296153E-26

the core state eigenenergies are
   1-  1s   -516.1399
   2-  1s   -516.4951
   3-  1s   -516.1181
   4-  1s   -516.4710
   5-  1s   -516.2684
   6-  1s   -516.4009
   7-  1s   -516.4879
   8-  1s   -516.3496
   9-  1s   -516.6151
  10-  1s   -516.3654
  11-  1s   -516.4759
  12-  1s   -516.4334
  13-  1s  -1527.4914  2s   -107.1769  2p    -68.1315
  14-  1s  -1527.5048  2s   -107.2136  2p    -68.1677
  15-  1s  -1527.5392  2s   -107.1583  2p    -68.1144
  16-  1s  -1527.4931  2s   -107.1372  2p    -68.0928
  17-  1s  -1527.0756  2s   -106.8370  2p    -67.7898
  18-  1s  -1527.3407  2s   -107.0386  2p    -67.9929
  19-  1s  -1527.3472  2s   -107.1058  2p    -68.0589
  20-  1s  -1527.6365  2s   -107.2530  2p    -68.2091
  21-  1s  -1527.3419  2s   -107.0522  2p    -68.0063
  22-  1s  -1527.0332  2s   -106.7879  2p    -67.7408
  23-  1s  -1527.4763  2s   -107.1480  2p    -68.1028
  24-  1s  -1527.2540  2s   -107.0361  2p    -67.9886
  25-  1s  -2425.8148  2s   -210.0764  2p   -154.6747
  26-  1s  -2425.7586  2s   -210.0342  2p   -154.6314
  27-  1s  -2425.4798  2s   -209.7529  2p   -154.3503
  28-  1s  -2425.5168  2s   -209.7830  2p   -154.3809
  29-  1s  -2425.6448  2s   -209.9162  2p   -154.5137
  30-  1s  -2425.2078  2s   -209.5122  2p   -154.1073
  31-  1s  -2425.7296  2s   -209.9348  2p   -154.5376
  32-  1s  -2425.7630  2s   -210.0638  2p   -154.6589
  33-  1s  -2425.2180  2s   -209.5232  2p   -154.1182
  34-  1s  -2425.6947  2s   -209.9585  2p   -154.5566
  35-  1s  -2425.7448  2s   -210.0605  2p   -154.6544
  36-  1s  -2425.7098  2s   -209.9292  2p   -154.5310
  37-  1s  -2774.6444  2s   -252.7123  2p   -191.5986
  38-  1s  -2774.4833  2s   -252.5432  2p   -191.4302
  39-  1s  -2774.5918  2s   -252.6584  2p   -191.5448
  40-  1s  -2774.9017  2s   -252.9754  2p   -191.8612
  41-  1s  -2774.4785  2s   -252.5381  2p   -191.4252
  42-  1s  -2774.9324  2s   -253.0054  2p   -191.8912
  43-  1s  -2774.5072  2s   -252.5612  2p   -191.4488
  44-  1s  -2774.3518  2s   -252.4023  2p   -191.2901
  45-  1s  -2774.3581  2s   -252.4086  2p   -191.2965
  46-  1s  -2774.5206  2s   -252.5752  2p   -191.4626
  47-  1s  -2774.8542  2s   -252.9223  2p   -191.8086
  48-  1s  -2774.8248  2s   -252.8961  2p   -191.7820
  49-  1s  -3980.1319  2s   -416.8290  2p   -337.5765
  50-  1s  -3979.7319  2s   -416.4238  2p   -337.1714
  51-  1s  -3980.3108  2s   -417.0281  2p   -337.7735
  52-  1s  -3980.2731  2s   -416.9907  2p   -337.7362
  53-  1s  -3979.6077  2s   -416.3011  2p   -337.0484
  54-  1s  -3979.8822  2s   -416.5701  2p   -337.3183
  55-  1s  -3979.9464  2s   -416.6545  2p   -337.4007
  56-  1s  -3980.1409  2s   -416.8385  2p   -337.5859
  57-  1s  -3979.9187  2s   -416.6072  2p   -337.3554
  58-  1s  -3979.6542  2s   -416.3473  2p   -337.0946
  59-  1s  -3979.8064  2s   -416.4976  2p   -337.2453
  60-  1s  -3980.0049  2s   -416.7116  2p   -337.4579
```

The ground state in LAK, on a 3×2×2 mesh, where the highest filled level is at 2.8873 and the lowest empty one at 6.7076 eV. Its core levels, by atom, are:

```
       N       E                     dE             d eps       ncg     rms          rms(c)
DAV:   9    -0.297225506512E+03   -0.19510E-05   -0.22127E-05  3360   0.262E-02
   1 F= -.29722551E+03 E0= -.29722551E+03  d E =-.586569E-13

the core state eigenenergies are
   1-  1s   -516.7753
   2-  1s   -517.1536
   3-  1s   -516.7557
   4-  1s   -517.1205
   5-  1s   -516.9156
   6-  1s   -517.0606
   7-  1s   -517.1450
   8-  1s   -516.9978
   9-  1s   -517.2763
  10-  1s   -517.0075
  11-  1s   -517.1258
  12-  1s   -517.0946
  13-  1s  -1529.7960  2s   -109.0483  2p    -69.6023
  14-  1s  -1529.8185  2s   -109.0922  2p    -69.6461
  15-  1s  -1529.8306  2s   -109.0231  2p    -69.5776
  16-  1s  -1529.7856  2s   -109.0002  2p    -69.5545
  17-  1s  -1529.3894  2s   -108.7111  2p    -69.2644
  18-  1s  -1529.6400  2s   -108.9032  2p    -69.4571
  19-  1s  -1529.6646  2s   -108.9826  2p    -69.5365
  20-  1s  -1529.9407  2s   -109.1301  2p    -69.6846
  21-  1s  -1529.6464  2s   -108.9208  2p    -69.4747
  22-  1s  -1529.3444  2s   -108.6603  2p    -69.2136
  23-  1s  -1529.7830  2s   -109.0231  2p    -69.5771
  24-  1s  -1529.5730  2s   -108.9131  2p    -69.4666
  25-  1s  -2430.0137  2s   -212.5514  2p   -156.9251
  26-  1s  -2429.9515  2s   -212.5027  2p   -156.8755
  27-  1s  -2429.6527  2s   -212.2025  2p   -156.5754
  28-  1s  -2429.6917  2s   -212.2348  2p   -156.6082
  29-  1s  -2429.8383  2s   -212.3850  2p   -156.7581
  30-  1s  -2429.3857  2s   -211.9672  2p   -156.3379
  31-  1s  -2429.9308  2s   -212.4126  2p   -156.7902
  32-  1s  -2429.9657  2s   -212.5409  2p   -156.9120
  33-  1s  -2429.3961  2s   -211.9782  2p   -156.3488
  34-  1s  -2429.8942  2s   -212.4322  2p   -156.8060
  35-  1s  -2429.9495  2s   -212.5392  2p   -156.9093
  36-  1s  -2429.9170  2s   -212.4120  2p   -156.7887
  37-  1s  -2779.5238  2s   -255.4212  2p   -194.1593
  38-  1s  -2779.3435  2s   -255.2354  2p   -193.9739
  39-  1s  -2779.4688  2s   -255.3651  2p   -194.1033
  40-  1s  -2779.7637  2s   -255.6705  2p   -194.4079
  41-  1s  -2779.3384  2s   -255.2300  2p   -193.9685
  42-  1s  -2779.7951  2s   -255.7011  2p   -194.4386
  43-  1s  -2779.3758  2s   -255.2616  2p   -194.0006
  44-  1s  -2779.2142  2s   -255.0961  2p   -193.8354
  45-  1s  -2779.2193  2s   -255.1014  2p   -193.8406
  46-  1s  -2779.3920  2s   -255.2780  2p   -194.0170
  47-  1s  -2779.7189  2s   -255.6195  2p   -194.3574
  48-  1s  -2779.6877  2s   -255.5915  2p   -194.3292
  49-  1s  -3986.9515  2s   -420.1098  2p   -341.0058
  50-  1s  -3986.5700  2s   -419.7249  2p   -340.6208
  51-  1s  -3987.1321  2s   -420.3098  2p   -341.2041
  52-  1s  -3987.0938  2s   -420.2721  2p   -341.1663
  53-  1s  -3986.4485  2s   -419.6063  2p   -340.5018
  54-  1s  -3986.7224  2s   -419.8705  2p   -340.7672
  55-  1s  -3986.7679  2s   -419.9377  2p   -340.8324
  56-  1s  -3986.9594  2s   -420.1182  2p   -341.0141
  57-  1s  -3986.7592  2s   -419.9082  2p   -340.8048
  58-  1s  -3986.4999  2s   -419.6573  2p   -340.5528
  59-  1s  -3986.6471  2s   -419.8006  2p   -340.6967
  60-  1s  -3986.8299  2s   -419.9982  2p   -340.8931
```

A level's depth is the highest filled level less its own energy:

| Site | Shell | Depth in r²SCAN (eV) | Depth in LAK (eV) |
| --- | --- | --- | --- |
| O1 | 1s | 519.030 | 519.663 |
| O2 | 1s | 519.386 | 520.041 |
| O3 | 1s | 519.009 | 519.643 |
| O4 | 1s | 519.361 | 520.008 |
| O5 | 1s | 519.159 | 519.803 |
| O6 | 1s | 519.291 | 519.948 |
| O7 | 1s | 519.378 | 520.032 |
| O8 | 1s | 519.240 | 519.885 |
| O9 | 1s | 519.506 | 520.164 |
| O10 | 1s | 519.256 | 519.895 |
| O11 | 1s | 519.366 | 520.013 |
| O12 | 1s | 519.324 | 519.982 |
| Al1 | 2p | 71.022 | 72.490 |
| Al2 | 2p | 71.058 | 72.533 |
| Al3 | 2p | 71.005 | 72.465 |
| Al4 | 2p | 70.983 | 72.442 |
| Al5 | 2p | 70.680 | 72.152 |
| Al6 | 2p | 70.883 | 72.344 |
| Al7 | 2p | 70.949 | 72.424 |
| Al8 | 2p | 71.100 | 72.572 |
| Al9 | 2p | 70.897 | 72.362 |
| Al10 | 2p | 70.631 | 72.101 |
| Al11 | 2p | 70.993 | 72.464 |
| Al12 | 2p | 70.879 | 72.354 |
| S1 | 2p | 157.565 | 159.812 |
| S2 | 2p | 157.522 | 159.763 |
| S3 | 2p | 157.241 | 159.463 |
| S4 | 2p | 157.271 | 159.496 |
| S5 | 2p | 157.404 | 159.645 |
| S6 | 2p | 156.998 | 159.225 |
| S7 | 2p | 157.428 | 159.678 |
| S8 | 2p | 157.549 | 159.799 |
| S9 | 2p | 157.009 | 159.236 |
| S10 | 2p | 157.447 | 159.693 |
| S11 | 2p | 157.545 | 159.797 |
| S12 | 2p | 157.422 | 159.676 |
| Cl1 | 2p | 194.489 | 197.047 |
| Cl2 | 2p | 194.321 | 196.861 |
| Cl3 | 2p | 194.435 | 196.991 |
| Cl4 | 2p | 194.752 | 197.295 |
| Cl5 | 2p | 194.316 | 196.856 |
| Cl6 | 2p | 194.782 | 197.326 |
| Cl7 | 2p | 194.339 | 196.888 |
| Cl8 | 2p | 194.181 | 196.723 |
| Cl9 | 2p | 194.187 | 196.728 |
| Cl10 | 2p | 194.353 | 196.904 |
| Cl11 | 2p | 194.699 | 197.245 |
| Cl12 | 2p | 194.673 | 197.216 |
| Ca1 | 2p | 340.467 | 343.893 |
| Ca2 | 2p | 340.062 | 343.508 |
| Ca3 | 2p | 340.664 | 344.091 |
| Ca4 | 2p | 340.627 | 344.054 |
| Ca5 | 2p | 339.939 | 343.389 |
| Ca6 | 2p | 340.209 | 343.654 |
| Ca7 | 2p | 340.291 | 343.720 |
| Ca8 | 2p | 340.476 | 343.901 |
| Ca9 | 2p | 340.246 | 343.692 |
| Ca10 | 2p | 339.985 | 343.440 |
| Ca11 | 2p | 340.136 | 343.584 |
| Ca12 | 2p | 340.348 | 343.780 |

Its holes are made in a supercell of 120 atoms, in which a hole's images lie at least 12.2 Å away. The electron leaves the cell, whose charge a uniform background cancels.

The charge's images are screened by the electrons' permittivity, which r²SCAN gives, for independent particles and at zero frequency, as:

```
  frequency dependent      REAL DIELECTRIC FUNCTION (independent particle, no local field effects) density-density
     E(ev)        X           Y           Z
  ------------------------------------------------
    0.000000    3.492831    3.426724    3.539724
```

Only the diagonal is shown and used.

With it, Ewald's sum for a point charge in this supercell gives 0.428 eV, which the images have taken off the hole's energy and is added back.

A hole in O3's 1s shell, on a 2×2×1 mesh. The settings with the hole are below, and then the last cycles without it and with it.

```
ENCUT = 450
LREAL = Auto
NBANDS = 378
ISMEAR = 0
SIGMA = 0.03
METAGGA = R2SCAN
ICORELEVEL = 2
CLNT = 1
CLN = 1
CLL = 0
CLZ = 1
NELECT = 720.0

       N       E                     dE             d eps       ncg     rms          rms(c)
DAV:   6    -0.111894373749E+04    0.36426E-03   -0.82431E-03  4455   0.170E-01    0.213E-01
DAV:   7    -0.111894369119E+04    0.46298E-04   -0.96162E-04  3285   0.914E-02
   1 F= -.11189437E+04 E0= -.11189437E+04  d E =-.357628E-15
the core state eigenenergies are
   1-  1s   -516.6973

       N       E                     dE             d eps       ncg     rms          rms(c)
DAV:  17    -0.124670107380E+04   -0.23343E-03   -0.24131E-03  4410   0.966E-02    0.198E-01
DAV:  18    -0.124670102259E+04    0.51212E-04   -0.67333E-05  1920   0.301E-02
   1 F= -.12467010E+04 E0= -.12467010E+04  d E =-.568192E-23
```

VASP's list of core levels for the supercell without the hole has it at -516.6973 eV. So the hole adds (-1246.701) − (-1118.944) + (-516.697) + 0.428 = -644.026 eV to the level's depth.

A hole in O9's 1s shell, on a 2×2×1 mesh. The settings with the hole are below, and then the last cycles without it and with it.

```
ENCUT = 450
LREAL = Auto
NBANDS = 378
ISMEAR = 0
SIGMA = 0.03
METAGGA = R2SCAN
ICORELEVEL = 2
CLNT = 1
CLN = 1
CLL = 0
CLZ = 1
NELECT = 720.0

       N       E                     dE             d eps       ncg     rms          rms(c)
DAV:   6    -0.111894191854E+04    0.37834E-03   -0.84164E-03  4620   0.175E-01    0.210E-01
DAV:   7    -0.111894186775E+04    0.50793E-04   -0.99572E-04  3255   0.921E-02
   1 F= -.11189419E+04 E0= -.11189419E+04  d E =-.122565E-14
the core state eigenenergies are
   1-  1s   -517.1973

       N       E                     dE             d eps       ncg     rms          rms(c)
DAV:   4    -0.124623958806E+04   -0.10817E-05   -0.15570E-05  1920   0.148E-02    0.296E-02
DAV:   5    -0.124623958931E+04   -0.12420E-05   -0.14083E-05  1920   0.108E-02
   1 F= -.12462396E+04 E0= -.12462396E+04  d E =-.813182E-13
```

VASP's list of core levels for the supercell without the hole has it at -517.1973 eV. So the hole adds (-1246.240) − (-1118.942) + (-517.197) + 0.428 = -644.067 eV to the level's depth.

A hole in O12's 1s shell, on a 2×2×1 mesh. The settings with the hole are below, and then the last cycles without it and with it.

```
ENCUT = 450
LREAL = Auto
NBANDS = 378
ISMEAR = 0
SIGMA = 0.03
METAGGA = R2SCAN
ICORELEVEL = 2
CLNT = 1
CLN = 1
CLL = 0
CLZ = 1
NELECT = 720.0

       N       E                     dE             d eps       ncg     rms          rms(c)
DAV:   6    -0.111894099827E+04    0.37261E-03   -0.84160E-03  4500   0.174E-01    0.212E-01
DAV:   7    -0.111894095198E+04    0.46289E-04   -0.10247E-03  3225   0.937E-02
   1 F= -.11189410E+04 E0= -.11189410E+04  d E =-.332231E-15
the core state eigenenergies are
   1-  1s   -517.0181

       N       E                     dE             d eps       ncg     rms          rms(c)
DAV:  17    -0.124630140914E+04   -0.28911E-03   -0.16699E-03  3735   0.828E-02    0.221E-01
DAV:  18    -0.124630136709E+04    0.42052E-04   -0.14769E-04  1980   0.685E-02
   1 F= -.12463014E+04 E0= -.12463014E+04  d E =-.547123E-28
```

VASP's list of core levels for the supercell without the hole has it at -517.0181 eV. So the hole adds (-1246.301) − (-1118.941) + (-517.018) + 0.428 = -643.950 eV to the level's depth.

A hole in Al4's 2p shell, on a 2×2×1 mesh. The settings with the hole are below, and then the last cycles without it and with it.

```
ENCUT = 450
LREAL = Auto
NBANDS = 378
ISMEAR = 0
SIGMA = 0.03
METAGGA = R2SCAN
ICORELEVEL = 2
CLNT = 2
CLN = 2
CLL = 1
CLZ = 1
NELECT = 720.0

       N       E                     dE             d eps       ncg     rms          rms(c)
DAV:   6    -0.111893957327E+04    0.58778E-03   -0.76866E-03  4144   0.158E-01    0.204E-01
DAV:   7    -0.111893954689E+04    0.26376E-04   -0.50485E-04  2384   0.787E-02
   1 F= -.11189395E+04 E0= -.11189395E+04  d E =-.366027E-18
the core state eigenenergies are
  25-  1s  -1527.9529  2s   -107.5987  2p    -68.5542

       N       E                     dE             d eps       ncg     rms          rms(c)
DAV:  15    -0.112218204376E+04   -0.13136E-03   -0.28163E-03  4344   0.147E-01    0.225E-01
DAV:  16    -0.112218204871E+04   -0.49540E-05   -0.75784E-04  3064   0.567E-02
   1 F= -.11221820E+04 E0= -.11221820E+04  d E =-.122280E-15
```

VASP's list of core levels for the supercell without the hole has it at -68.5542 eV. So the hole adds (-1122.182) − (-1118.940) + (-68.554) + 0.428 = -71.369 eV to the level's depth.

A hole in Al8's 2p shell, on a 2×2×1 mesh. The settings with the hole are below, and then the last cycles without it and with it.

```
ENCUT = 450
LREAL = Auto
NBANDS = 378
ISMEAR = 0
SIGMA = 0.03
METAGGA = R2SCAN
ICORELEVEL = 2
CLNT = 2
CLN = 2
CLL = 1
CLZ = 1
NELECT = 720.0

       N       E                     dE             d eps       ncg     rms          rms(c)
DAV:   6    -0.111894050755E+04    0.61441E-03   -0.78541E-03  4136   0.160E-01    0.207E-01
DAV:   7    -0.111894048823E+04    0.19318E-04   -0.53238E-04  2464   0.798E-02
   1 F= -.11189405E+04 E0= -.11189405E+04  d E =-.281043E-17
the core state eigenenergies are
  25-  1s  -1528.0957  2s   -107.7142  2p    -68.6702

       N       E                     dE             d eps       ncg     rms          rms(c)
DAV:  15    -0.112207874680E+04   -0.25471E-03   -0.49075E-03  4160   0.163E-01    0.135E-01
DAV:  16    -0.112207871995E+04    0.26843E-04   -0.55259E-04  2648   0.811E-02
   1 F= -.11220787E+04 E0= -.11220787E+04  d E =-.320861E-12
```

VASP's list of core levels for the supercell without the hole has it at -68.6702 eV. So the hole adds (-1122.079) − (-1118.940) + (-68.670) + 0.428 = -71.380 eV to the level's depth.

A hole in Al10's 2p shell, on a 2×2×1 mesh. The settings with the hole are below, and then the last cycles without it and with it.

```
ENCUT = 450
LREAL = Auto
NBANDS = 378
ISMEAR = 0
SIGMA = 0.03
METAGGA = R2SCAN
ICORELEVEL = 2
CLNT = 2
CLN = 2
CLL = 1
CLZ = 1
NELECT = 720.0

       N       E                     dE             d eps       ncg     rms          rms(c)
DAV:   6    -0.111894077979E+04    0.57498E-03   -0.80036E-03  4144   0.162E-01    0.210E-01
DAV:   7    -0.111894075155E+04    0.28240E-04   -0.55964E-04  2504   0.820E-02
   1 F= -.11189408E+04 E0= -.11189408E+04  d E =-.107795E-20
the core state eigenenergies are
  25-  1s  -1527.4897  2s   -107.2467  2p    -68.1996

       N       E                     dE             d eps       ncg     rms          rms(c)
DAV:  16    -0.112254643934E+04    0.25681E-03   -0.51459E-04  2168   0.630E-02    0.193E-01
DAV:  17    -0.112254636584E+04    0.73504E-04   -0.72853E-04  2712   0.574E-02
   1 F= -.11225464E+04 E0= -.11225464E+04  d E =-.971031E-13
```

VASP's list of core levels for the supercell without the hole has it at -68.1996 eV. So the hole adds (-1122.546) − (-1118.941) + (-68.200) + 0.428 = -71.377 eV to the level's depth.

A hole in S1's 2p shell, on a 2×2×1 mesh. The settings with the hole are below, and then the last cycles without it and with it.

```
ENCUT = 450
LREAL = Auto
NBANDS = 378
ISMEAR = 0
SIGMA = 0.03
METAGGA = R2SCAN
ICORELEVEL = 2
CLNT = 3
CLN = 2
CLL = 1
CLZ = 1
NELECT = 720.0

       N       E                     dE             d eps       ncg     rms          rms(c)
DAV:   6    -0.111895400087E+04    0.59704E-03   -0.77148E-03  4120   0.159E-01    0.204E-01
DAV:   7    -0.111895397437E+04    0.26502E-04   -0.51841E-04  2440   0.794E-02
   1 F= -.11189540E+04 E0= -.11189540E+04  d E =-.139256E-20
the core state eigenenergies are
  49-  1s  -2426.2775  2s   -210.5416  2p   -155.1397

       N       E                     dE             d eps       ncg     rms          rms(c)
DAV:   4    -0.118203658461E+04   -0.22330E-05   -0.21647E-05  1760   0.174E-02    0.330E-02
DAV:   5    -0.118203658651E+04   -0.18982E-05   -0.16745E-05  1760   0.113E-02
   1 F= -.11820366E+04 E0= -.11820366E+04  d E =-.994775E-14
```

VASP's list of core levels for the supercell without the hole has it at -155.1397 eV. So the hole adds (-1182.037) − (-1118.954) + (-155.140) + 0.428 = -217.794 eV to the level's depth.

A hole in S6's 2p shell, on a 2×2×1 mesh. The settings with the hole are below, and then the last cycles without it and with it.

```
ENCUT = 450
LREAL = Auto
NBANDS = 378
ISMEAR = 0
SIGMA = 0.03
METAGGA = R2SCAN
ICORELEVEL = 2
CLNT = 3
CLN = 2
CLL = 1
CLZ = 1
NELECT = 720.0

       N       E                     dE             d eps       ncg     rms          rms(c)
DAV:   6    -0.111895256123E+04    0.58837E-03   -0.78545E-03  4104   0.160E-01    0.204E-01
DAV:   7    -0.111895252778E+04    0.33452E-04   -0.54286E-04  2464   0.804E-02
   1 F= -.11189525E+04 E0= -.11189525E+04  d E =-.127938E-17
the core state eigenenergies are
  49-  1s  -2425.6694  2s   -209.9760  2p   -154.5708

       N       E                     dE             d eps       ncg     rms          rms(c)
DAV:  21    -0.118257826544E+04   -0.21540E-03   -0.42892E-03  4320   0.116E-01    0.235E-01
DAV:  22    -0.118257823386E+04    0.31579E-04   -0.26739E-04  2096   0.446E-02
   1 F= -.11825782E+04 E0= -.11825782E+04  d E =-.911598E-11
```

VASP's list of core levels for the supercell without the hole has it at -154.5708 eV. So the hole adds (-1182.578) − (-1118.953) + (-154.571) + 0.428 = -217.768 eV to the level's depth.

A hole in S7's 2p shell, on a 2×2×1 mesh. The settings with the hole are below, and then the last cycles without it and with it.

```
ENCUT = 450
LREAL = Auto
NBANDS = 378
ISMEAR = 0
SIGMA = 0.03
METAGGA = R2SCAN
ICORELEVEL = 2
CLNT = 3
CLN = 2
CLL = 1
CLZ = 1
NELECT = 720.0

       N       E                     dE             d eps       ncg     rms          rms(c)
DAV:   6    -0.111895484349E+04    0.58569E-03   -0.78732E-03  4128   0.160E-01    0.207E-01
DAV:   7    -0.111895481352E+04    0.29972E-04   -0.54949E-04  2496   0.804E-02
   1 F= -.11189548E+04 E0= -.11189548E+04  d E =-.154014E-19
the core state eigenenergies are
  49-  1s  -2426.1953  2s   -210.4020  2p   -155.0048

       N       E                     dE             d eps       ncg     rms          rms(c)
DAV:   4    -0.118224077762E+04   -0.63491E-06   -0.21051E-05  1760   0.174E-02    0.324E-02
DAV:   5    -0.118224077884E+04   -0.12209E-05   -0.16122E-05  1760   0.110E-02
   1 F= -.11822408E+04 E0= -.11822408E+04  d E =-.137010E-15
```

VASP's list of core levels for the supercell without the hole has it at -155.0048 eV. So the hole adds (-1182.241) − (-1118.955) + (-155.005) + 0.428 = -217.863 eV to the level's depth.

A hole in Cl3's 2p shell, on a 2×2×1 mesh. The settings with the hole are below, and then the last cycles without it and with it.

```
ENCUT = 450
LREAL = Auto
NBANDS = 378
ISMEAR = 0
SIGMA = 0.03
METAGGA = R2SCAN
ICORELEVEL = 2
CLNT = 4
CLN = 2
CLL = 1
CLZ = 1
NELECT = 720.0

       N       E                     dE             d eps       ncg     rms          rms(c)
DAV:   6    -0.111895627056E+04    0.55940E-03   -0.78524E-03  4112   0.160E-01    0.205E-01
DAV:   7    -0.111895623287E+04    0.37688E-04   -0.53202E-04  2448   0.796E-02
   1 F= -.11189562E+04 E0= -.11189562E+04  d E =-.103004E-20
the core state eigenenergies are
  73-  1s  -2775.0695  2s   -253.1367  2p   -192.0231

       N       E                     dE             d eps       ncg     rms          rms(c)
DAV:  16    -0.120708398094E+04    0.22097E-03   -0.19978E-03  3800   0.125E-01    0.168E-01
DAV:  17    -0.120708386807E+04    0.11286E-03   -0.88251E-04  3296   0.639E-02
   1 F= -.12070839E+04 E0= -.12070839E+04  d E =-.302991E-22
```

VASP's list of core levels for the supercell without the hole has it at -192.0231 eV. So the hole adds (-1207.084) − (-1118.956) + (-192.023) + 0.428 = -279.723 eV to the level's depth.

A hole in Cl6's 2p shell, on a 2×2×1 mesh. The settings with the hole are below, and then the last cycles without it and with it.

```
ENCUT = 450
LREAL = Auto
NBANDS = 378
ISMEAR = 0
SIGMA = 0.03
METAGGA = R2SCAN
ICORELEVEL = 2
CLNT = 4
CLN = 2
CLL = 1
CLZ = 1
NELECT = 720.0

       N       E                     dE             d eps       ncg     rms          rms(c)
DAV:   6    -0.111895660189E+04    0.57245E-03   -0.78395E-03  4128   0.160E-01    0.206E-01
DAV:   7    -0.111895656886E+04    0.33031E-04   -0.54245E-04  2448   0.803E-02
   1 F= -.11189566E+04 E0= -.11189566E+04  d E =-.402509E-19
the core state eigenenergies are
  73-  1s  -2775.4035  2s   -253.4793  2p   -192.3649

       N       E                     dE             d eps       ncg     rms          rms(c)
DAV:  18    -0.120679105593E+04   -0.17350E-04   -0.14741E-03  3424   0.657E-02    0.992E-02
DAV:  19    -0.120679106523E+04   -0.92987E-05   -0.66520E-05  1760   0.258E-02
   1 F= -.12067911E+04 E0= -.12067911E+04  d E =-.634881E-17
```

VASP's list of core levels for the supercell without the hole has it at -192.3649 eV. So the hole adds (-1206.791) − (-1118.957) + (-192.365) + 0.428 = -279.771 eV to the level's depth.

A hole in Cl8's 2p shell, on a 2×2×1 mesh. The settings with the hole are below, and then the last cycles without it and with it.

```
ENCUT = 450
LREAL = Auto
NBANDS = 378
ISMEAR = 0
SIGMA = 0.03
METAGGA = R2SCAN
ICORELEVEL = 2
CLNT = 4
CLN = 2
CLL = 1
CLZ = 1
NELECT = 720.0

       N       E                     dE             d eps       ncg     rms          rms(c)
DAV:   6    -0.111895635111E+04    0.58345E-03   -0.78482E-03  4112   0.159E-01    0.206E-01
DAV:   7    -0.111895632134E+04    0.29776E-04   -0.48993E-04  2368   0.788E-02
   1 F= -.11189563E+04 E0= -.11189563E+04  d E =-.226810E-21
the core state eigenenergies are
  73-  1s  -2774.8278  2s   -252.8788  2p   -191.7666

       N       E                     dE             d eps       ncg     rms          rms(c)
DAV:  13    -0.120738813871E+04    0.25385E-03   -0.74660E-03  4472   0.171E-01    0.206E-01
DAV:  14    -0.120738813930E+04   -0.59361E-06   -0.11911E-03  3400   0.728E-02
   1 F= -.12073881E+04 E0= -.12073881E+04  d E =-.252145E-11
```

VASP's list of core levels for the supercell without the hole has it at -191.7666 eV. So the hole adds (-1207.388) − (-1118.956) + (-191.767) + 0.428 = -279.770 eV to the level's depth.

The hole in Ca3 gave nothing, since the electrons didn't settle.

A hole in Ca5's 2p shell, on a 2×2×1 mesh. The settings with the hole are below, and then the last cycles without it and with it.

```
ENCUT = 450
LREAL = Auto
NBANDS = 379
ISMEAR = 0
SIGMA = 0.03
NELECT = 722.0
METAGGA = R2SCAN
ICORELEVEL = 2
CLNT = 5
CLN = 2
CLL = 1
CLZ = 1

       N       E                     dE             d eps       ncg     rms          rms(c)
DAV:   7    -0.112391970788E+04    0.76568E-04   -0.13645E-03  3656   0.105E-01    0.157E-01
DAV:   8    -0.112391965606E+04    0.51829E-04   -0.39496E-04  2144   0.688E-02
   1 F= -.11239197E+04 E0= -.11239197E+04  d E =-.533663E-30
the core state eigenenergies are
  97-  1s  -3980.0064  2s   -416.7203  2p   -337.4654

       N       E                     dE             d eps       ncg     rms          rms(c)
DAV:  24    -0.129351177829E+04   -0.31095E-03   -0.21635E-03  4088   0.946E-02    0.559E-01
DAV:  25    -0.129351171611E+04    0.62187E-04   -0.50892E-05  1760   0.247E-02
   1 F= -.12935117E+04 E0= -.12935117E+04  d E =-.137077E-22
```

VASP's list of core levels for the supercell without the hole has it at -337.4654 eV. So the hole adds (-1293.512) − (-1123.920) + (-337.465) + 0.428 = -506.629 eV to the level's depth.

The hole in Ca7 gave nothing, since the electrons didn't settle.

A hole in Ca8's 2p shell, on a 2×2×1 mesh. The settings with the hole are below, and then the last cycles without it and with it.

```
ENCUT = 450
LREAL = Auto
NBANDS = 379
ISMEAR = 0
SIGMA = 0.03
NELECT = 722.0
METAGGA = R2SCAN
ICORELEVEL = 2
CLNT = 5
CLN = 2
CLL = 1
CLZ = 1

       N       E                     dE             d eps       ncg     rms          rms(c)
DAV:   6    -0.112391348383E+04    0.28740E-03   -0.47356E-03  4392   0.144E-01    0.248E-01
DAV:   7    -0.112391339585E+04    0.87979E-04   -0.26198E-04  1876   0.707E-02
   1 F= -.11239134E+04 E0= -.11239134E+04  d E =-.151892E-18
the core state eigenenergies are
  97-  1s  -3980.5461  2s   -417.2645  2p   -338.0097

       N       E                     dE             d eps       ncg     rms          rms(c)
DAV: 132    -0.129278265806E+04    0.67786E-03   -0.52027E-03  4328   0.158E-01    0.338E-01
DAV: 133    -0.129278264053E+04    0.17537E-04   -0.82063E-04  2968   0.741E-02
   1 F= -.12927826E+04 E0= -.12927826E+04  d E =-.196258E-12
```

VASP's list of core levels for the supercell without the hole has it at -338.0097 eV. So the hole adds (-1292.783) − (-1123.913) + (-338.010) + 0.428 = -506.451 eV to the level's depth.

| Site | Depth (eV) | Hole taken from | What it adds (eV) | Sum (eV) |
| --- | --- | --- | --- | --- |
| O1 | 519.030 | O3 | -644.026 | -124.996 |
| O2 | 519.386 | O12 | -643.950 | -124.565 |
| O3 | 519.009 | O3 | -644.026 | -125.018 |
| O4 | 519.361 | O12 | -643.950 | -124.589 |
| O5 | 519.159 | O3 | -644.026 | -124.868 |
| O6 | 519.291 | O12 | -643.950 | -124.659 |
| O7 | 519.378 | O12 | -643.950 | -124.572 |
| O8 | 519.240 | O12 | -643.950 | -124.710 |
| O9 | 519.506 | O9 | -644.067 | -124.561 |
| O10 | 519.256 | O12 | -643.950 | -124.694 |
| O11 | 519.366 | O12 | -643.950 | -124.584 |
| O12 | 519.324 | O12 | -643.950 | -124.626 |
| Al1 | 71.022 | Al4 | -71.369 | -0.347 |
| Al2 | 71.058 | Al8 | -71.380 | -0.322 |
| Al3 | 71.005 | Al4 | -71.369 | -0.364 |
| Al4 | 70.983 | Al4 | -71.369 | -0.385 |
| Al5 | 70.680 | Al10 | -71.377 | -0.697 |
| Al6 | 70.883 | Al4 | -71.369 | -0.485 |
| Al7 | 70.949 | Al4 | -71.369 | -0.419 |
| Al8 | 71.100 | Al8 | -71.380 | -0.281 |
| Al9 | 70.897 | Al4 | -71.369 | -0.472 |
| Al10 | 70.631 | Al10 | -71.377 | -0.746 |
| Al11 | 70.993 | Al4 | -71.369 | -0.375 |
| Al12 | 70.879 | Al4 | -71.369 | -0.489 |
| S1 | 157.565 | S1 | -217.794 | -60.229 |
| S2 | 157.522 | S1 | -217.794 | -60.272 |
| S3 | 157.241 | S7 | -217.863 | -60.622 |
| S4 | 157.271 | S7 | -217.863 | -60.591 |
| S5 | 157.404 | S7 | -217.863 | -60.458 |
| S6 | 156.998 | S6 | -217.768 | -60.771 |
| S7 | 157.428 | S7 | -217.863 | -60.434 |
| S8 | 157.549 | S1 | -217.794 | -60.245 |
| S9 | 157.009 | S6 | -217.768 | -60.760 |
| S10 | 157.447 | S7 | -217.863 | -60.415 |
| S11 | 157.545 | S1 | -217.794 | -60.249 |
| S12 | 157.422 | S7 | -217.863 | -60.441 |
| Cl1 | 194.489 | Cl3 | -279.723 | -85.233 |
| Cl2 | 194.321 | Cl3 | -279.723 | -85.402 |
| Cl3 | 194.435 | Cl3 | -279.723 | -85.287 |
| Cl4 | 194.752 | Cl6 | -279.771 | -85.020 |
| Cl5 | 194.316 | Cl3 | -279.723 | -85.407 |
| Cl6 | 194.782 | Cl6 | -279.771 | -84.990 |
| Cl7 | 194.339 | Cl3 | -279.723 | -85.383 |
| Cl8 | 194.181 | Cl8 | -279.770 | -85.590 |
| Cl9 | 194.187 | Cl8 | -279.770 | -85.583 |
| Cl10 | 194.353 | Cl3 | -279.723 | -85.369 |
| Cl11 | 194.699 | Cl6 | -279.771 | -85.072 |
| Cl12 | 194.673 | Cl6 | -279.771 | -85.099 |
| Ca1 | 340.467 | Ca8 | -506.451 | -165.984 |
| Ca2 | 340.062 | Ca5 | -506.629 | -166.567 |
| Ca3 | 340.664 | Ca8 | -506.451 | -165.787 |
| Ca4 | 340.627 | Ca8 | -506.451 | -165.824 |
| Ca5 | 339.939 | Ca5 | -506.629 | -166.690 |
| Ca6 | 340.209 | Ca5 | -506.629 | -166.420 |
| Ca7 | 340.291 | Ca5 | -506.629 | -166.338 |
| Ca8 | 340.476 | Ca8 | -506.451 | -165.974 |
| Ca9 | 340.246 | Ca5 | -506.629 | -166.383 |
| Ca10 | 339.985 | Ca5 | -506.629 | -166.644 |
| Ca11 | 340.136 | Ca5 | -506.629 | -166.493 |
| Ca12 | 340.348 | Ca5 | -506.629 | -166.281 |

### Al2O3, a competing phase

Within 0.02 Å its space group is R-3c, and its cell of 10 atoms has these vectors in Å, which fix x, y and z: a₁ = (-4.7497, 0.0000, 0.0000); a₂ = (2.3749, -4.1134, 0.0000); a₃ = (2.3749, 1.3711, 4.3212). Each atom's number in VASP's tables for this cell (a supercell has its own), its site and its fractional coordinates are:

(This output is printed above, under “Field gradients at the nuclei of CaAlSClO, polymorph S2”.)

| Site | Atoms in the cell | Neighbours (within 1.2 times either atom's nearest, as they are or scaled by covalent radii, with no atom but hydrogen between; a cation among anions lists only those) |
| --- | --- | --- |
| O1 | 6 | 4 Al at 1.85–1.96 Å |
| Al1 | 4 | 6 O at 1.85–1.96 Å |

The ground state in r²SCAN, on a 7×6×5 mesh, where the highest filled level is at 5.6361 and the lowest empty one at 12.8446 eV. Its core levels, by atom, are:

```
       N       E                     dE             d eps       ncg     rms          rms(c)
DAV:   8    -0.962481501423E+02    0.26012E-06   -0.59366E-07  6360   0.681E-03
   1 F= -.96248150E+02 E0= -.96248150E+02  d E =-.226327E-15

the core state eigenenergies are
   1-  1s   -510.5596
   2-  1s   -510.5596
   3-  1s   -510.5596
   4-  1s   -510.5596
   5-  1s   -510.5596
   6-  1s   -510.5596
   7-  1s  -1522.3147  2s   -101.8194  2p    -62.7807
   8-  1s  -1522.3147  2s   -101.8194  2p    -62.7807
   9-  1s  -1522.3147  2s   -101.8194  2p    -62.7807
  10-  1s  -1522.3147  2s   -101.8194  2p    -62.7807
```

The ground state in LAK, on a 7×6×5 mesh, where the highest filled level is at 5.7284 and the lowest empty one at 13.2709 eV. Its core levels, by atom, are:

```
       N       E                     dE             d eps       ncg     rms          rms(c)
DAV:   9    -0.726753613692E+02    0.21239E-06   -0.11408E-06  6360   0.144E-02
   1 F= -.72675361E+02 E0= -.72675361E+02  d E =-.184694E-11

the core state eigenenergies are
   1-  1s   -511.1119
   2-  1s   -511.1119
   3-  1s   -511.1119
   4-  1s   -511.1125
   5-  1s   -511.1125
   6-  1s   -511.1119
   7-  1s  -1524.6294  2s   -103.6992  2p    -64.2591
   8-  1s  -1524.6294  2s   -103.6992  2p    -64.2591
   9-  1s  -1524.6294  2s   -103.6992  2p    -64.2591
  10-  1s  -1524.6294  2s   -103.6992  2p    -64.2591
```

A level's depth is the highest filled level less its own energy:

| Site | Shell | Depth in r²SCAN (eV) | Depth in LAK (eV) |
| --- | --- | --- | --- |
| O1 | 1s | 516.196 | 516.841 |
| Al1 | 2p | 68.417 | 69.987 |

Its holes are made in a supercell of 60 atoms, in which a hole's images lie at least 8.4 Å away. The electron leaves the cell, whose charge a uniform background cancels.

The charge's images are screened by the electrons' permittivity, which r²SCAN gives, for independent particles and at zero frequency, as:

```
  frequency dependent      REAL DIELECTRIC FUNCTION (independent particle, no local field effects) density-density
     E(ev)        X           Y           Z          XY          YZ          ZX
  --------------------------------------------------------------------------------------------------------------
    0.000000    3.012163    3.012163    2.974214    0.000000   -0.000000   -0.000000
```

With it, Ewald's sum for a point charge in this supercell gives 0.866 eV, which the images have taken off the hole's energy and is added back.

A hole in O1's 1s shell, on a 2×3×2 mesh. The settings with the hole are below, and then the last cycles without it and with it.

```
ENCUT = 450
LREAL = Auto
NBANDS = 153
ISMEAR = 0
SIGMA = 0.03
METAGGA = R2SCAN
ICORELEVEL = 2
CLNT = 1
CLN = 1
CLL = 0
CLZ = 1
NELECT = 288.0

       N       E                     dE             d eps       ncg     rms          rms(c)
DAV:   5    -0.577835244991E+03   -0.17773E-04   -0.13486E-02  2648   0.391E-01    0.491E-02
DAV:   6    -0.577835185147E+03    0.59844E-04   -0.40540E-04  2440   0.712E-02
   1 F= -.57783519E+03 E0= -.57783519E+03  d E =-.969467E-22
the core state eigenenergies are
   1-  1s   -510.4887

       N       E                     dE             d eps       ncg     rms          rms(c)
DAV:  12    -0.711968508679E+03    0.62993E-04   -0.17179E-03  3296   0.191E-01    0.651E-02
DAV:  13    -0.711968542917E+03   -0.34238E-04   -0.43561E-04  2216   0.751E-02
   1 F= -.71196854E+03 E0= -.71196854E+03  d E =-.802030E-20
```

VASP's list of core levels for the supercell without the hole has it at -510.4887 eV. So the hole adds (-711.969) − (-577.835) + (-510.489) + 0.866 = -643.757 eV to the level's depth.

A hole in Al1's 2p shell, on a 2×3×2 mesh. The settings with the hole are below, and then the last cycles without it and with it.

```
ENCUT = 450
LREAL = Auto
NBANDS = 153
ISMEAR = 0
SIGMA = 0.03
METAGGA = R2SCAN
ICORELEVEL = 2
CLNT = 2
CLN = 2
CLL = 1
CLZ = 1
NELECT = 288.0

       N       E                     dE             d eps       ncg     rms          rms(c)
DAV:   5    -0.577829360100E+03    0.34922E-03   -0.11131E-02  2620   0.285E-01    0.636E-02
DAV:   6    -0.577829321973E+03    0.38127E-04   -0.30845E-04  2392   0.514E-02
   1 F= -.57782932E+03 E0= -.57782932E+03  d E =-.979714E-20
the core state eigenenergies are
  37-  1s  -1522.1826  2s   -101.6878  2p    -62.6491

       N       E                     dE             d eps       ncg     rms          rms(c)
DAV:  13    -0.587084431509E+03    0.24463E-03   -0.36009E-03  3488   0.327E-01    0.607E-02
DAV:  14    -0.587084382290E+03    0.49219E-04   -0.55451E-04  2504   0.949E-02
   1 F= -.58708438E+03 E0= -.58708438E+03  d E =-.326404E-21
```

VASP's list of core levels for the supercell without the hole has it at -62.6491 eV. So the hole adds (-587.084) − (-577.829) + (-62.649) + 0.866 = -71.039 eV to the level's depth.

| Site | Depth (eV) | Hole taken from | What it adds (eV) | Sum (eV) |
| --- | --- | --- | --- | --- |
| O1 | 516.196 | O1 | -643.757 | -127.561 |
| Al1 | 68.417 | Al1 | -71.039 | -2.622 |

### CaCl2, a competing phase

Within 0.02 Å its space group is Pbca, and its cell of 24 atoms has these vectors in Å, which fix x, y and z: a₁ = (-6.6269, 0.0000, 0.0000); a₂ = (0.0000, 0.0000, -6.8666); a₃ = (0.0000, -12.9182, 0.0000). Each atom's number in VASP's tables for this cell (a supercell has its own), its site and its fractional coordinates are:

(This output is printed above, under “NMR shieldings of CaAlSClO, polymorph S2”.)

(This table is printed above, under “NMR shieldings of CaAlSClO, polymorph S2”.)

The ground state in r²SCAN, on a 4×4×2 mesh, where the highest filled level is at 0.8967 and the lowest empty one at 7.0568 eV. Its core levels, by atom, are:

```
       N       E                     dE             d eps       ncg     rms          rms(c)
DAV:   7    -0.257711368530E+03   -0.16523E-05   -0.19528E-05  4008   0.292E-02
   1 F= -.25771137E+03 E0= -.25771137E+03  d E =-.290903E-12

the core state eigenenergies are
   1-  1s  -2774.8513  2s   -252.9388  2p   -191.8233
   2-  1s  -2774.8513  2s   -252.9388  2p   -191.8233
   3-  1s  -2774.8513  2s   -252.9388  2p   -191.8233
   4-  1s  -2774.8513  2s   -252.9388  2p   -191.8233
   5-  1s  -2774.8513  2s   -252.9388  2p   -191.8233
   6-  1s  -2774.8513  2s   -252.9388  2p   -191.8233
   7-  1s  -2774.8513  2s   -252.9388  2p   -191.8233
   8-  1s  -2774.8513  2s   -252.9388  2p   -191.8233
   9-  1s  -2774.5415  2s   -252.6130  2p   -191.4989
  10-  1s  -2774.5415  2s   -252.6130  2p   -191.4989
  11-  1s  -2774.5415  2s   -252.6130  2p   -191.4989
  12-  1s  -2774.5415  2s   -252.6130  2p   -191.4989
  13-  1s  -2774.5415  2s   -252.6130  2p   -191.4989
  14-  1s  -2774.5415  2s   -252.6130  2p   -191.4989
  15-  1s  -2774.5415  2s   -252.6130  2p   -191.4989
  16-  1s  -2774.5415  2s   -252.6130  2p   -191.4989
  17-  1s  -3980.5376  2s   -417.2445  2p   -337.9912
  18-  1s  -3980.5376  2s   -417.2445  2p   -337.9912
  19-  1s  -3980.5376  2s   -417.2445  2p   -337.9912
  20-  1s  -3980.5376  2s   -417.2445  2p   -337.9912
  21-  1s  -3980.5376  2s   -417.2445  2p   -337.9912
  22-  1s  -3980.5376  2s   -417.2445  2p   -337.9912
  23-  1s  -3980.5376  2s   -417.2445  2p   -337.9912
  24-  1s  -3980.5376  2s   -417.2445  2p   -337.9912
```

The ground state in LAK, on a 4×4×2 mesh, where the highest filled level is at 0.8516 and the lowest empty one at 7.1816 eV. Its core levels, by atom, are:

```
       N       E                     dE             d eps       ncg     rms          rms(c)
DAV:   9    -0.789588338267E+02   -0.27627E-06   -0.30312E-06  3312   0.187E-02
   1 F= -.78958834E+02 E0= -.78958834E+02  d E =-.327333E-28

the core state eigenenergies are
   1-  1s  -2779.6864  2s   -255.6092  2p   -194.3453
   2-  1s  -2779.6864  2s   -255.6092  2p   -194.3453
   3-  1s  -2779.6864  2s   -255.6092  2p   -194.3453
   4-  1s  -2779.6864  2s   -255.6092  2p   -194.3453
   5-  1s  -2779.6864  2s   -255.6092  2p   -194.3453
   6-  1s  -2779.6864  2s   -255.6092  2p   -194.3453
   7-  1s  -2779.6864  2s   -255.6092  2p   -194.3453
   8-  1s  -2779.6864  2s   -255.6092  2p   -194.3453
   9-  1s  -2779.4046  2s   -255.3082  2p   -194.0458
  10-  1s  -2779.4046  2s   -255.3082  2p   -194.0458
  11-  1s  -2779.4046  2s   -255.3082  2p   -194.0458
  12-  1s  -2779.4046  2s   -255.3082  2p   -194.0458
  13-  1s  -2779.4046  2s   -255.3082  2p   -194.0458
  14-  1s  -2779.4046  2s   -255.3082  2p   -194.0458
  15-  1s  -2779.4046  2s   -255.3082  2p   -194.0458
  16-  1s  -2779.4046  2s   -255.3082  2p   -194.0458
  17-  1s  -3987.3810  2s   -420.5454  2p   -341.4412
  18-  1s  -3987.3810  2s   -420.5454  2p   -341.4412
  19-  1s  -3987.3810  2s   -420.5454  2p   -341.4412
  20-  1s  -3987.3810  2s   -420.5454  2p   -341.4412
  21-  1s  -3987.3810  2s   -420.5454  2p   -341.4412
  22-  1s  -3987.3810  2s   -420.5454  2p   -341.4412
  23-  1s  -3987.3810  2s   -420.5454  2p   -341.4412
  24-  1s  -3987.3810  2s   -420.5454  2p   -341.4412
```

A level's depth is the highest filled level less its own energy:

| Site | Shell | Depth in r²SCAN (eV) | Depth in LAK (eV) |
| --- | --- | --- | --- |
| Cl1 | 2p | 192.720 | 195.197 |
| Cl2 | 2p | 192.396 | 194.897 |
| Ca1 | 2p | 338.888 | 342.293 |

Its holes are made in a supercell of 48 atoms, in which a hole's images lie at least 9.5 Å away. The electron leaves the cell, whose charge a uniform background cancels.

The charge's images are screened by the electrons' permittivity, which r²SCAN gives, for independent particles and at zero frequency, as:

```
  frequency dependent      REAL DIELECTRIC FUNCTION (independent particle, no local field effects) density-density
     E(ev)        X           Y           Z          XY          YZ          ZX
  --------------------------------------------------------------------------------------------------------------
    0.000000    3.199750    3.206285    3.224606    0.000000    0.000000    0.000000
```

With it, Ewald's sum for a point charge in this supercell gives 0.584 eV, which the images have taken off the hole's energy and is added back.

A hole in Cl1's 2p shell, on a 2×2×2 mesh. The settings with the hole are below, and then the last cycles without it and with it.

```
ENCUT = 450
LREAL = Auto
NBANDS = 184
ISMEAR = 0
SIGMA = 0.03
METAGGA = R2SCAN
ICORELEVEL = 2
CLNT = 1
CLN = 2
CLL = 1
CLZ = 1
NELECT = 352.0

       N       E                     dE             d eps       ncg     rms          rms(c)
DAV:   6    -0.435977935557E+03    0.58527E-04   -0.41692E-04  3368   0.702E-02    0.540E-02
DAV:   7    -0.435977935552E+03    0.45511E-08   -0.46962E-05  1664   0.331E-02
   1 F= -.43597794E+03 E0= -.43597794E+03  d E =-.615894E-15
the core state eigenenergies are
   1-  1s  -2775.3868  2s   -253.4764  2p   -192.3608

       N       E                     dE             d eps       ncg     rms          rms(c)
DAV:  15    -0.523967118836E+03    0.92100E-04   -0.61324E-04  3424   0.880E-02    0.474E-02
DAV:  16    -0.523967153868E+03   -0.35032E-04   -0.21962E-04  2288   0.525E-02
   1 F= -.52396715E+03 E0= -.52396715E+03  d E =-.351410E-14
```

VASP's list of core levels for the supercell without the hole has it at -192.3608 eV. So the hole adds (-523.967) − (-435.978) + (-192.361) + 0.584 = -279.766 eV to the level's depth.

A hole in Cl2's 2p shell, on a 2×2×2 mesh. The settings with the hole are below, and then the last cycles without it and with it.

```
ENCUT = 450
LREAL = Auto
NBANDS = 184
ISMEAR = 0
SIGMA = 0.03
METAGGA = R2SCAN
ICORELEVEL = 2
CLNT = 1
CLN = 2
CLL = 1
CLZ = 1
NELECT = 352.0

       N       E                     dE             d eps       ncg     rms          rms(c)
DAV:   6    -0.435978198753E+03    0.71605E-04   -0.46386E-04  3520   0.712E-02    0.532E-02
DAV:   7    -0.435978214000E+03   -0.15247E-04   -0.40253E-05  1664   0.324E-02
   1 F= -.43597821E+03 E0= -.43597821E+03  d E =-.753794E-14
the core state eigenenergies are
   1-  1s  -2775.0816  2s   -253.1545  2p   -192.0404

       N       E                     dE             d eps       ncg     rms          rms(c)
DAV:  15    -0.524267937473E+03   -0.36232E-06   -0.14551E-03  4032   0.129E-01    0.101E-01
DAV:  16    -0.524267915315E+03    0.22159E-04   -0.28502E-04  2776   0.698E-02
   1 F= -.52426792E+03 E0= -.52426792E+03  d E =-.513029E-18
```

VASP's list of core levels for the supercell without the hole has it at -192.0404 eV. So the hole adds (-524.268) − (-435.978) + (-192.040) + 0.584 = -279.746 eV to the level's depth.

A hole in Ca1's 2p shell, on a 2×2×2 mesh. The settings with the hole are below, and then the last cycles without it and with it.

```
ENCUT = 450
LREAL = Auto
NBANDS = 185
ISMEAR = 0
SIGMA = 0.03
NELECT = 354.0
METAGGA = R2SCAN
ICORELEVEL = 2
CLNT = 2
CLN = 2
CLL = 1
CLZ = 1

       N       E                     dE             d eps       ncg     rms          rms(c)
DAV:   7    -0.440930492781E+03   -0.57316E-06   -0.66537E-04  4224   0.144E-01    0.637E-02
DAV:   8    -0.440930493099E+03   -0.31788E-06   -0.12350E-04  1728   0.517E-02
   1 F= -.44093049E+03 E0= -.44093049E+03  d E =-.519264E-15
the core state eigenenergies are
  33-  1s  -3980.9848  2s   -417.7119  2p   -338.4565

       N       E                     dE             d eps       ncg     rms          rms(c)
DAV:  16    -0.609182554705E+03    0.34132E-04   -0.62054E-04  3624   0.752E-02    0.139E-01
DAV:  17    -0.609182558471E+03   -0.37664E-05   -0.67470E-05  1696   0.336E-02
   1 F= -.60918256E+03 E0= -.60918256E+03  d E =-.263267E-11
```

VASP's list of core levels for the supercell without the hole has it at -338.4565 eV. So the hole adds (-609.183) − (-440.930) + (-338.457) + 0.584 = -506.125 eV to the level's depth.

| Site | Depth (eV) | Hole taken from | What it adds (eV) | Sum (eV) |
| --- | --- | --- | --- | --- |
| Cl1 | 192.720 | Cl1 | -279.766 | -87.046 |
| Cl2 | 192.396 | Cl2 | -279.746 | -87.351 |
| Ca1 | 338.888 | Ca1 | -506.125 | -167.237 |

### CaAl2S4, a competing phase

Within 0.02 Å its space group is Fddd, and its cell of 56 atoms has these vectors in Å, which fix x, y and z: a₁ = (6.0197, 9.9815, 0.0000); a₂ = (-6.0197, 9.9815, 0.0000); a₃ = (6.0197, 0.0000, 10.0316). Each atom's number in VASP's tables for this cell (a supercell has its own), its site and its fractional coordinates are:

(This output is printed above, under “Field gradients at the nuclei of CaAlSClO, polymorph S2”.)

(This table is printed above, under “NMR shieldings of CaAlSClO, polymorph S2”.)

The ground state in r²SCAN, on a 3×3×3 mesh, where the highest filled level is at 3.4211 and the lowest empty one at 7.2931 eV. Its core levels, by atom, are:

```
       N       E                     dE             d eps       ncg     rms          rms(c)
DAV:   6    -0.551293634708E+03    0.29880E-05   -0.64922E-05  3912   0.355E-02
   1 F= -.55129363E+03 E0= -.55129363E+03  d E =-.136116E-29

the core state eigenenergies are
   1-  1s  -1526.2196  2s   -105.9103  2p    -66.8608
   2-  1s  -1526.2195  2s   -105.9102  2p    -66.8607
   3-  1s  -1526.2197  2s   -105.9104  2p    -66.8608
   4-  1s  -1526.2196  2s   -105.9103  2p    -66.8607
   5-  1s  -1526.2196  2s   -105.9103  2p    -66.8607
   6-  1s  -1526.2196  2s   -105.9103  2p    -66.8608
   7-  1s  -1526.2195  2s   -105.9102  2p    -66.8607
   8-  1s  -1526.2196  2s   -105.9103  2p    -66.8608
   9-  1s  -1526.2496  2s   -105.9457  2p    -66.8960
  10-  1s  -1526.2497  2s   -105.9457  2p    -66.8961
  11-  1s  -1526.2496  2s   -105.9456  2p    -66.8960
  12-  1s  -1526.2496  2s   -105.9457  2p    -66.8960
  13-  1s  -1526.2496  2s   -105.9457  2p    -66.8960
  14-  1s  -1526.2496  2s   -105.9456  2p    -66.8960
  15-  1s  -1526.2497  2s   -105.9457  2p    -66.8961
  16-  1s  -1526.2496  2s   -105.9457  2p    -66.8960
  17-  1s  -2425.3483  2s   -209.5947  2p   -154.1944
  18-  1s  -2425.3483  2s   -209.5948  2p   -154.1945
  19-  1s  -2425.3482  2s   -209.5947  2p   -154.1944
  20-  1s  -2425.3483  2s   -209.5948  2p   -154.1944
  21-  1s  -2425.3483  2s   -209.5947  2p   -154.1944
  22-  1s  -2425.3482  2s   -209.5947  2p   -154.1943
  23-  1s  -2425.3483  2s   -209.5948  2p   -154.1944
  24-  1s  -2425.3482  2s   -209.5947  2p   -154.1944
  25-  1s  -2425.2903  2s   -209.5080  2p   -154.1101
  26-  1s  -2425.2903  2s   -209.5079  2p   -154.1101
  27-  1s  -2425.2903  2s   -209.5079  2p   -154.1101
  28-  1s  -2425.2903  2s   -209.5080  2p   -154.1101
  29-  1s  -2425.2904  2s   -209.5081  2p   -154.1102
  30-  1s  -2425.2905  2s   -209.5081  2p   -154.1103
  31-  1s  -2425.2905  2s   -209.5081  2p   -154.1103
  32-  1s  -2425.2904  2s   -209.5081  2p   -154.1102
  33-  1s  -2425.3149  2s   -209.5427  2p   -154.1440
  34-  1s  -2425.3149  2s   -209.5426  2p   -154.1440
  35-  1s  -2425.3149  2s   -209.5426  2p   -154.1440
  36-  1s  -2425.3149  2s   -209.5427  2p   -154.1440
  37-  1s  -2425.3150  2s   -209.5428  2p   -154.1442
  38-  1s  -2425.3151  2s   -209.5428  2p   -154.1442
  39-  1s  -2425.3151  2s   -209.5428  2p   -154.1442
  40-  1s  -2425.3150  2s   -209.5428  2p   -154.1441
  41-  1s  -2425.3211  2s   -209.5780  2p   -154.1768
  42-  1s  -2425.3210  2s   -209.5779  2p   -154.1767
  43-  1s  -2425.3211  2s   -209.5780  2p   -154.1768
  44-  1s  -2425.3210  2s   -209.5779  2p   -154.1767
  45-  1s  -2425.3210  2s   -209.5780  2p   -154.1768
  46-  1s  -2425.3211  2s   -209.5780  2p   -154.1769
  47-  1s  -2425.3210  2s   -209.5779  2p   -154.1768
  48-  1s  -2425.3211  2s   -209.5780  2p   -154.1768
  49-  1s  -3979.4714  2s   -416.1479  2p   -336.8976
  50-  1s  -3979.4714  2s   -416.1479  2p   -336.8976
  51-  1s  -3979.4715  2s   -416.1479  2p   -336.8976
  52-  1s  -3979.4715  2s   -416.1479  2p   -336.8976
  53-  1s  -3979.4757  2s   -416.1524  2p   -336.9020
  54-  1s  -3979.4757  2s   -416.1524  2p   -336.9020
  55-  1s  -3979.4705  2s   -416.1466  2p   -336.8963
  56-  1s  -3979.4704  2s   -416.1466  2p   -336.8963
```

The ground state in LAK, on a 3×3×3 mesh, where the highest filled level is at 3.4048 and the lowest empty one at 7.4532 eV. Its core levels, by atom, are:

```
       N       E                     dE             d eps       ncg     rms          rms(c)
DAV:   9    -0.226644948651E+03   -0.32444E-05   -0.50100E-06  2704   0.132E-02
   1 F= -.22664495E+03 E0= -.22664495E+03  d E =-.107994E-23

the core state eigenenergies are
   1-  1s  -1528.4425  2s   -107.7100  2p    -68.2585
   2-  1s  -1528.4424  2s   -107.7099  2p    -68.2584
   3-  1s  -1528.4425  2s   -107.7100  2p    -68.2585
   4-  1s  -1528.4424  2s   -107.7099  2p    -68.2584
   5-  1s  -1528.4424  2s   -107.7099  2p    -68.2584
   6-  1s  -1528.4425  2s   -107.7100  2p    -68.2585
   7-  1s  -1528.4424  2s   -107.7099  2p    -68.2584
   8-  1s  -1528.4425  2s   -107.7100  2p    -68.2585
   9-  1s  -1528.4684  2s   -107.7394  2p    -68.2880
  10-  1s  -1528.4684  2s   -107.7395  2p    -68.2880
  11-  1s  -1528.4683  2s   -107.7394  2p    -68.2879
  12-  1s  -1528.4684  2s   -107.7394  2p    -68.2880
  13-  1s  -1528.4684  2s   -107.7394  2p    -68.2880
  14-  1s  -1528.4683  2s   -107.7394  2p    -68.2879
  15-  1s  -1528.4685  2s   -107.7395  2p    -68.2880
  16-  1s  -1528.4684  2s   -107.7394  2p    -68.2880
  17-  1s  -2429.5185  2s   -212.0476  2p   -156.4220
  18-  1s  -2429.5186  2s   -212.0477  2p   -156.4221
  19-  1s  -2429.5185  2s   -212.0476  2p   -156.4219
  20-  1s  -2429.5186  2s   -212.0477  2p   -156.4220
  21-  1s  -2429.5185  2s   -212.0476  2p   -156.4220
  22-  1s  -2429.5185  2s   -212.0476  2p   -156.4219
  23-  1s  -2429.5185  2s   -212.0477  2p   -156.4220
  24-  1s  -2429.5185  2s   -212.0476  2p   -156.4220
  25-  1s  -2429.4824  2s   -211.9820  2p   -156.3584
  26-  1s  -2429.4823  2s   -211.9819  2p   -156.3582
  27-  1s  -2429.4824  2s   -211.9820  2p   -156.3583
  28-  1s  -2429.4824  2s   -211.9820  2p   -156.3583
  29-  1s  -2429.4825  2s   -211.9822  2p   -156.3585
  30-  1s  -2429.4825  2s   -211.9821  2p   -156.3585
  31-  1s  -2429.4826  2s   -211.9822  2p   -156.3585
  32-  1s  -2429.4825  2s   -211.9821  2p   -156.3584
  33-  1s  -2429.5016  2s   -212.0111  2p   -156.3867
  34-  1s  -2429.5016  2s   -212.0110  2p   -156.3866
  35-  1s  -2429.5016  2s   -212.0110  2p   -156.3867
  36-  1s  -2429.5016  2s   -212.0110  2p   -156.3867
  37-  1s  -2429.5018  2s   -212.0112  2p   -156.3868
  38-  1s  -2429.5018  2s   -212.0112  2p   -156.3869
  39-  1s  -2429.5018  2s   -212.0113  2p   -156.3869
  40-  1s  -2429.5017  2s   -212.0112  2p   -156.3868
  41-  1s  -2429.4994  2s   -212.0370  2p   -156.4108
  42-  1s  -2429.4993  2s   -212.0370  2p   -156.4107
  43-  1s  -2429.4994  2s   -212.0370  2p   -156.4108
  44-  1s  -2429.4993  2s   -212.0370  2p   -156.4107
  45-  1s  -2429.4994  2s   -212.0370  2p   -156.4108
  46-  1s  -2429.4995  2s   -212.0371  2p   -156.4108
  47-  1s  -2429.4993  2s   -212.0370  2p   -156.4107
  48-  1s  -2429.4994  2s   -212.0371  2p   -156.4108
  49-  1s  -3986.3155  2s   -419.4493  2p   -340.3478
  50-  1s  -3986.3155  2s   -419.4493  2p   -340.3478
  51-  1s  -3986.3156  2s   -419.4494  2p   -340.3478
  52-  1s  -3986.3156  2s   -419.4494  2p   -340.3478
  53-  1s  -3986.3165  2s   -419.4503  2p   -340.3487
  54-  1s  -3986.3165  2s   -419.4503  2p   -340.3487
  55-  1s  -3986.3172  2s   -419.4510  2p   -340.3494
  56-  1s  -3986.3172  2s   -419.4509  2p   -340.3493
```

A level's depth is the highest filled level less its own energy:

| Site | Shell | Depth in r²SCAN (eV) | Depth in LAK (eV) |
| --- | --- | --- | --- |
| Al1 | 2p | 70.282 | 71.663 |
| Al2 | 2p | 70.317 | 71.693 |
| S1 | 2p | 157.615 | 159.827 |
| S2 | 2p | 157.531 | 159.763 |
| S3 | 2p | 157.565 | 159.792 |
| S4 | 2p | 157.598 | 159.816 |
| Ca1 | 2p | 340.319 | 343.753 |
| Ca2 | 2p | 340.323 | 343.754 |
| Ca3 | 2p | 340.317 | 343.754 |

Its holes are made in a supercell of 56 atoms, in which a hole's images lie at least 11.7 Å away. The electron leaves the cell, whose charge a uniform background cancels.

The charge's images are screened by the electrons' permittivity, which r²SCAN gives, for independent particles and at zero frequency, as:

```
  frequency dependent      REAL DIELECTRIC FUNCTION (independent particle, no local field effects) density-density
     E(ev)        X           Y           Z          XY          YZ          ZX
  --------------------------------------------------------------------------------------------------------------
    0.000000    5.153556    4.967829    4.824116   -0.000000    0.000000   -0.000000
```

With it, Ewald's sum for a point charge in this supercell gives 0.392 eV, which the images have taken off the hole's energy and is added back.

A hole in Al1's 2p shell, on a 2×2×2 mesh. The settings with the hole are below, and then the last cycles without it and with it.

```
ENCUT = 450
LREAL = Auto
NBANDS = 161
ISMEAR = 0
SIGMA = 0.03
METAGGA = R2SCAN
ICORELEVEL = 2
CLNT = 1
CLN = 2
CLL = 1
CLZ = 1
NELECT = 304.0

       N       E                     dE             d eps       ncg     rms          rms(c)
DAV:   6    -0.512084844785E+03    0.74333E-04   -0.68933E-04  3368   0.852E-02    0.934E-02
DAV:   7    -0.512084818397E+03    0.26388E-04   -0.40265E-05  1504   0.295E-02
   1 F= -.51208482E+03 E0= -.51208482E+03  d E =-.332332E-12
the core state eigenenergies are
   1-  1s  -1526.6113  2s   -106.3054  2p    -67.2557

       N       E                     dE             d eps       ncg     rms          rms(c)
DAV:   4    -0.517473955184E+03    0.79822E-05   -0.10402E-05  1504   0.144E-02    0.356E-03
DAV:   5    -0.517473956809E+03   -0.16244E-05   -0.59489E-06  1504   0.933E-03
   1 F= -.51747396E+03 E0= -.51747396E+03  d E =-.768152E-22
```

VASP's list of core levels for the supercell without the hole has it at -67.2557 eV. So the hole adds (-517.474) − (-512.085) + (-67.256) + 0.392 = -72.253 eV to the level's depth.

A hole in Al2's 2p shell, on a 2×2×2 mesh. The settings with the hole are below, and then the last cycles without it and with it.

```
ENCUT = 450
LREAL = Auto
NBANDS = 161
ISMEAR = 0
SIGMA = 0.03
METAGGA = R2SCAN
ICORELEVEL = 2
CLNT = 1
CLN = 2
CLL = 1
CLZ = 1
NELECT = 304.0

       N       E                     dE             d eps       ncg     rms          rms(c)
DAV:   6    -0.512084597107E+03    0.97997E-04   -0.89306E-04  3744   0.950E-02    0.124E-01
DAV:   7    -0.512084570692E+03    0.26416E-04   -0.46141E-05  1504   0.300E-02
   1 F= -.51208457E+03 E0= -.51208457E+03  d E =-.219435E-14
the core state eigenenergies are
   1-  1s  -1526.6410  2s   -106.3405  2p    -67.2907

       N       E                     dE             d eps       ncg     rms          rms(c)
DAV:  16    -0.517442257592E+03   -0.52175E-03   -0.53389E-03  2968   0.170E-01    0.512E-01
DAV:  17    -0.517442260295E+03   -0.27030E-05   -0.17906E-04  2048   0.407E-02
   1 F= -.51744226E+03 E0= -.51744226E+03  d E =-.132280E-16
```

VASP's list of core levels for the supercell without the hole has it at -67.2907 eV. So the hole adds (-517.442) − (-512.085) + (-67.291) + 0.392 = -72.257 eV to the level's depth.

A hole in S3's 2p shell, on a 2×2×2 mesh. The settings with the hole are below, and then the last cycles without it and with it.

```
ENCUT = 450
LREAL = Auto
NBANDS = 161
ISMEAR = 0
SIGMA = 0.03
METAGGA = R2SCAN
ICORELEVEL = 2
CLNT = 2
CLN = 2
CLL = 1
CLZ = 1
NELECT = 304.0

       N       E                     dE             d eps       ncg     rms          rms(c)
DAV:   6    -0.512099639252E+03    0.10971E-03   -0.93236E-04  3744   0.991E-02    0.127E-01
DAV:   7    -0.512099609306E+03    0.29945E-04   -0.53485E-05  1504   0.321E-02
   1 F= -.51209961E+03 E0= -.51209961E+03  d E =-.300000E-15
the core state eigenenergies are
  17-  1s  -2425.6956  2s   -209.9268  2p   -154.5277

       N       E                     dE             d eps       ncg     rms          rms(c)
DAV:  16    -0.576082950472E+03    0.16862E-03   -0.55139E-04  2696   0.642E-02    0.174E-01
DAV:  17    -0.576082929722E+03    0.20751E-04   -0.30876E-04  2400   0.424E-02
   1 F= -.57608293E+03 E0= -.57608293E+03  d E =-.363830E-14
```

VASP's list of core levels for the supercell without the hole has it at -154.5277 eV. So the hole adds (-576.083) − (-512.100) + (-154.528) + 0.392 = -218.119 eV to the level's depth.

A hole in Ca1's 2p shell, on a 2×2×2 mesh. The settings with the hole are below, and then the last cycles without it and with it.

```
ENCUT = 450
LREAL = Auto
NBANDS = 162
ISMEAR = 0
SIGMA = 0.03
NELECT = 306.0
METAGGA = R2SCAN
ICORELEVEL = 2
CLNT = 3
CLN = 2
CLL = 1
CLZ = 1

       N       E                     dE             d eps       ncg     rms          rms(c)
DAV:   7    -0.517050334013E+03    0.61328E-04   -0.27674E-04  1696   0.692E-02    0.139E-01
DAV:   8    -0.517050324222E+03    0.97905E-05   -0.72821E-05  1152   0.338E-02
   1 F= -.51705032E+03 E0= -.51705032E+03  d E =-.853804E-30
the core state eigenenergies are
  49-  1s  -3979.7785  2s   -416.4758  2p   -337.2232

       N       E                     dE             d eps       ncg     rms          rms(c)
DAV:  49    -0.687118876894E+03    0.17237E-03   -0.70526E-05  1224   0.512E-02    0.200E-01
DAV:  50    -0.687118832946E+03    0.43948E-04   -0.79337E-05  1264   0.288E-02
   1 F= -.68711883E+03 E0= -.68711883E+03  d E =-.170845E-16
```

VASP's list of core levels for the supercell without the hole has it at -337.2232 eV. So the hole adds (-687.119) − (-517.050) + (-337.223) + 0.392 = -506.900 eV to the level's depth.

A hole in Ca2's 2p shell, on a 2×2×2 mesh. The settings with the hole are below, and then the last cycles without it and with it.

```
ENCUT = 450
LREAL = Auto
NBANDS = 162
ISMEAR = 0
SIGMA = 0.03
NELECT = 306.0
METAGGA = R2SCAN
ICORELEVEL = 2
CLNT = 3
CLN = 2
CLL = 1
CLZ = 1

       N       E                     dE             d eps       ncg     rms          rms(c)
DAV:   7    -0.517049572577E+03    0.58344E-04   -0.39602E-04  1664   0.762E-02    0.145E-01
DAV:   8    -0.517049565392E+03    0.71849E-05   -0.76111E-05  1000   0.323E-02
   1 F= -.51704957E+03 E0= -.51704957E+03  d E =-.742338E-28
the core state eigenenergies are
  49-  1s  -3979.7839  2s   -416.4811  2p   -337.2286

       N       E                     dE             d eps       ncg     rms          rms(c)
DAV:  65    -0.687110435982E+03    0.29795E-03   -0.25315E-04  1528   0.791E-02    0.170E-01
DAV:  66    -0.687110418952E+03    0.17031E-04   -0.14435E-04  1352   0.360E-02
   1 F= -.68711042E+03 E0= -.68711042E+03  d E =-.162657E-39
```

VASP's list of core levels for the supercell without the hole has it at -337.2286 eV. So the hole adds (-687.110) − (-517.050) + (-337.229) + 0.392 = -506.898 eV to the level's depth.

A hole in Ca3's 2p shell, on a 2×2×2 mesh. The settings with the hole are below, and then the last cycles without it and with it.

```
ENCUT = 450
LREAL = Auto
NBANDS = 162
ISMEAR = 0
SIGMA = 0.03
NELECT = 306.0
METAGGA = R2SCAN
ICORELEVEL = 2
CLNT = 3
CLN = 2
CLL = 1
CLZ = 1

       N       E                     dE             d eps       ncg     rms          rms(c)
DAV:   6    -0.517050325835E+03    0.22753E-03   -0.29874E-03  2640   0.148E-01    0.179E-01
DAV:   7    -0.517050282633E+03    0.43202E-04   -0.19484E-04  1288   0.600E-02
   1 F= -.51705028E+03 E0= -.51705028E+03  d E =-.186424E-27
the core state eigenenergies are
  49-  1s  -3979.7784  2s   -416.4752  2p   -337.2228

       N       E                     dE             d eps       ncg     rms          rms(c)
DAV:   5    -0.687122318647E+03    0.15568E-03   -0.67028E-06  1000   0.126E-02    0.143E-02
DAV:   6    -0.687122319208E+03   -0.56159E-06   -0.42264E-06  1000   0.109E-02
   1 F= -.68712232E+03 E0= -.68712232E+03  d E =-.446855E-17
```

VASP's list of core levels for the supercell without the hole has it at -337.2228 eV. So the hole adds (-687.122) − (-517.050) + (-337.223) + 0.392 = -506.903 eV to the level's depth.

| Site | Depth (eV) | Hole taken from | What it adds (eV) | Sum (eV) |
| --- | --- | --- | --- | --- |
| Al1 | 70.282 | Al1 | -72.253 | -1.971 |
| Al2 | 70.317 | Al2 | -72.257 | -1.939 |
| S1 | 157.615 | S3 | -218.119 | -60.504 |
| S2 | 157.531 | S3 | -218.119 | -60.588 |
| S3 | 157.565 | S3 | -218.119 | -60.554 |
| S4 | 157.598 | S3 | -218.119 | -60.521 |
| Ca1 | 340.319 | Ca1 | -506.900 | -166.581 |
| Ca2 | 340.323 | Ca2 | -506.898 | -166.575 |
| Ca3 | 340.317 | Ca3 | -506.903 | -166.586 |

### CaS, a competing phase

Within 0.02 Å its space group is Fm-3m, and its cell of 2 atoms has these vectors in Å, which fix x, y and z: a₁ = (0.0000, 2.8355, 2.8355); a₂ = (2.8355, 0.0000, 2.8355); a₃ = (2.8355, 2.8355, 0.0000). Each atom's number in VASP's tables for this cell (a supercell has its own), its site and its fractional coordinates are:

```
  1 S1    0.00000 0.00000 0.00000
  2 Ca1   0.50000 0.50000 0.50000
```

| Site | Atoms in the cell | Neighbours (within 1.2 times either atom's nearest, as they are or scaled by covalent radii, with no atom but hydrogen between; a cation among anions lists only those) |
| --- | --- | --- |
| S1 | 1 | 6 Ca at 2.84 Å |
| Ca1 | 1 | 6 S at 2.84 Å |

The ground state in r²SCAN, on a 7×7×7 mesh, where the highest filled level is at 4.2182 and the lowest empty one at 7.0686 eV. Its core levels, by atom, are:

```
       N       E                     dE             d eps       ncg     rms          rms(c)
DAV:   6    -0.248967600227E+02    0.17191E-06   -0.14134E-07   784   0.377E-03
   1 F= -.24896760E+02 E0= -.24896760E+02  d E =-.541099E-23

the core state eigenenergies are
   1-  1s  -2424.1720  2s   -208.3937  2p   -152.9955
   2-  1s  -3977.8799  2s   -414.5817  2p   -335.3282
```

The ground state in LAK, on a 7×7×7 mesh, where the highest filled level is at 4.2298 and the lowest empty one at 7.3747 eV. Its core levels, by atom, are:

```
       N       E                     dE             d eps       ncg     rms          rms(c)
DAV:   8    -0.980990866705E+01   -0.17405E-06   -0.77034E-07   944   0.549E-03
   1 F= -.98099087E+01 E0= -.98099087E+01  d E =-.198493E-41

the core state eigenenergies are
   1-  1s  -2428.2691  2s   -210.7730  2p   -155.1492
   2-  1s  -3984.7006  2s   -417.8635  2p   -338.7585
```

A level's depth is the highest filled level less its own energy:

| Site | Shell | Depth in r²SCAN (eV) | Depth in LAK (eV) |
| --- | --- | --- | --- |
| S1 | 2p | 157.214 | 159.379 |
| Ca1 | 2p | 339.546 | 342.988 |

Its holes are made in a supercell of 26 atoms, in which a hole's images lie at least 9.0 Å away. The electron leaves the cell, whose charge a uniform background cancels.

The charge's images are screened by the electrons' permittivity, which r²SCAN gives, for independent particles and at zero frequency, as:

```
  frequency dependent      REAL DIELECTRIC FUNCTION (independent particle, no local field effects) density-density
     E(ev)        X           Y           Z          XY          YZ          ZX
  --------------------------------------------------------------------------------------------------------------
    0.000000    4.923584    4.923584    4.923584    0.000000   -0.000000    0.000000
```

With it, Ewald's sum for a point charge in this supercell gives 0.502 eV, which the images have taken off the hole's energy and is added back.

A hole in S1's 2p shell, on a 2×2×2 mesh. The settings with the hole are below, and then the last cycles without it and with it.

```
ENCUT = 450
LREAL = Auto
NBANDS = 99
ISMEAR = 0
SIGMA = 0.03
METAGGA = R2SCAN
ICORELEVEL = 2
CLNT = 1
CLN = 2
CLL = 1
CLZ = 1
NELECT = 182.0

       N       E                     dE             d eps       ncg     rms          rms(c)
DAV:   8    -0.259107100434E+03   -0.59523E-04   -0.11179E-05   480   0.259E-02    0.162E-03
DAV:   9    -0.259107106924E+03   -0.64906E-05   -0.75043E-06   472   0.182E-02
   1 F= -.25910711E+03 E0= -.25910711E+03  d E =-.116881E-11
the core state eigenenergies are
   1-  1s  -2425.5864  2s   -209.8129  2p   -154.4143

       N       E                     dE             d eps       ncg     rms          rms(c)
DAV:  16    -0.323395016783E+03    0.44152E-04   -0.18498E-04   904   0.607E-02    0.140E-01
DAV:  17    -0.323395020447E+03   -0.36640E-05   -0.81048E-05   648   0.362E-02
   1 F= -.32339502E+03 E0= -.32339502E+03  d E =-.386202E-18
```

VASP's list of core levels for the supercell without the hole has it at -154.4143 eV. So the hole adds (-323.395) − (-259.107) + (-154.414) + 0.502 = -218.200 eV to the level's depth.

A hole in Ca1's 2p shell, on a 2×2×2 mesh. The settings with the hole are below, and then the last cycles without it and with it.

```
ENCUT = 450
LREAL = Auto
NBANDS = 100
ISMEAR = 0
SIGMA = 0.03
NELECT = 184.0
METAGGA = R2SCAN
ICORELEVEL = 2
CLNT = 2
CLN = 2
CLL = 1
CLZ = 1

       N       E                     dE             d eps       ncg     rms          rms(c)
DAV:   8    -0.264060233969E+03   -0.20402E-03   -0.73755E-05   680   0.404E-02    0.344E-02
DAV:   9    -0.264060236648E+03   -0.26797E-05   -0.10724E-05   512   0.285E-02
   1 F= -.26406024E+03 E0= -.26406024E+03  d E =-.252966E-17
the core state eigenenergies are
  14-  1s  -3979.1925  2s   -415.9144  2p   -336.6587

       N       E                     dE             d eps       ncg     rms          rms(c)
DAV:  16    -0.434702709758E+03    0.48893E-05   -0.38276E-04   896   0.517E-02    0.167E-01
DAV:  17    -0.434702730141E+03   -0.20383E-04   -0.22825E-05   464   0.243E-02
   1 F= -.43470273E+03 E0= -.43470273E+03  d E =-.166503E-46
```

VASP's list of core levels for the supercell without the hole has it at -336.6587 eV. So the hole adds (-434.703) − (-264.060) + (-336.659) + 0.502 = -506.799 eV to the level's depth.

| Site | Depth (eV) | Hole taken from | What it adds (eV) | Sum (eV) |
| --- | --- | --- | --- | --- |
| S1 | 157.214 | S1 | -218.200 | -60.986 |
| Ca1 | 339.546 | Ca1 | -506.799 | -167.253 |

### Shifts

The mean of O's sums in Al2O3, weighted by atoms, is -127.561 eV. So O1's line lies at -124.996 − (-127.561) = +2.56 eV from it. The column without the hole is the same difference of the depths alone, and the error bar is how much that changes in LAK.

| Element | Reference | Mean of its sums (eV) |
| --- | --- | --- |
| O | Al2O3 | -127.561 |
| Al | Al2O3 | -2.622 |
| S | CaAl2S4 | -60.542 |
| Cl | CaCl2 | -87.198 |
| Ca | CaCl2 | -167.237 |

| Line | Phase | Site | Atoms | Reference | Shift (eV) | That shell's level, without the hole (eV) | Own hole |
| --- | --- | --- | --- | --- | --- | --- | --- |
| O 1s | S2 | O1 | 1 | Al2O3 | +2.56 ± 0.01 | +2.83 | no |
| O 1s | S2 | O2 | 1 | Al2O3 | +3.00 ± 0.01 | +3.19 | no |
| O 1s | S2 | O3 | 1 | Al2O3 | +2.54 ± 0.01 | +2.81 | yes |
| O 1s | S2 | O4 | 1 | Al2O3 | +2.97 ± <0.01 | +3.17 | no |
| O 1s | S2 | O5 | 1 | Al2O3 | +2.69 ± <0.01 | +2.96 | no |
| O 1s | S2 | O6 | 1 | Al2O3 | +2.90 ± 0.01 | +3.10 | no |
| O 1s | S2 | O7 | 1 | Al2O3 | +2.99 ± 0.01 | +3.18 | no |
| O 1s | S2 | O8 | 1 | Al2O3 | +2.85 ± <0.01 | +3.04 | no |
| O 1s | S2 | O9 | 1 | Al2O3 | +3.00 ± 0.01 | +3.31 | yes |
| O 1s | S2 | O10 | 1 | Al2O3 | +2.87 ± 0.01 | +3.06 | no |
| O 1s | S2 | O11 | 1 | Al2O3 | +2.98 ± <0.01 | +3.17 | no |
| O 1s | S2 | O12 | 1 | Al2O3 | +2.93 ± 0.01 | +3.13 | yes |
| Al 2p | S2 | Al1 | 1 | Al2O3 | +2.28 ± 0.10 | +2.61 | no |
| Al 2p | S2 | Al2 | 1 | Al2O3 | +2.30 ± 0.10 | +2.64 | no |
| Al 2p | S2 | Al3 | 1 | Al2O3 | +2.26 ± 0.11 | +2.59 | no |
| Al 2p | S2 | Al4 | 1 | Al2O3 | +2.24 ± 0.11 | +2.57 | yes |
| Al 2p | S2 | Al5 | 1 | Al2O3 | +1.93 ± 0.10 | +2.26 | no |
| Al 2p | S2 | Al6 | 1 | Al2O3 | +2.14 ± 0.11 | +2.47 | no |
| Al 2p | S2 | Al7 | 1 | Al2O3 | +2.20 ± 0.10 | +2.53 | no |
| Al 2p | S2 | Al8 | 1 | Al2O3 | +2.34 ± 0.10 | +2.68 | yes |
| Al 2p | S2 | Al9 | 1 | Al2O3 | +2.15 ± 0.11 | +2.48 | no |
| Al 2p | S2 | Al10 | 1 | Al2O3 | +1.88 ± 0.10 | +2.21 | yes |
| Al 2p | S2 | Al11 | 1 | Al2O3 | +2.25 ± 0.10 | +2.58 | no |
| Al 2p | S2 | Al12 | 1 | Al2O3 | +2.13 ± 0.10 | +2.46 | no |
| Al 2p | CaAl2S4 | Al1 | 8 | Al2O3 | +0.65 ± 0.19 | +1.87 | yes |
| Al 2p | CaAl2S4 | Al2 | 8 | Al2O3 | +0.68 ± 0.20 | +1.90 | yes |
| S 2p | S2 | S1 | 1 | CaAl2S4 | +0.31 ± 0.03 | -0.01 | yes |
| S 2p | S2 | S2 | 1 | CaAl2S4 | +0.27 ± 0.02 | -0.06 | no |
| S 2p | S2 | S3 | 1 | CaAl2S4 | -0.08 ± <0.01 | -0.34 | no |
| S 2p | S2 | S4 | 1 | CaAl2S4 | -0.05 ± <0.01 | -0.31 | no |
| S 2p | S2 | S5 | 1 | CaAl2S4 | +0.08 ± 0.02 | -0.17 | no |
| S 2p | S2 | S6 | 1 | CaAl2S4 | -0.23 ± 0.01 | -0.58 | yes |
| S 2p | S2 | S7 | 1 | CaAl2S4 | +0.11 ± 0.03 | -0.15 | yes |
| S 2p | S2 | S8 | 1 | CaAl2S4 | +0.30 ± 0.03 | -0.03 | no |
| S 2p | S2 | S9 | 1 | CaAl2S4 | -0.22 ± 0.01 | -0.57 | no |
| S 2p | S2 | S10 | 1 | CaAl2S4 | +0.13 ± 0.02 | -0.13 | no |
| S 2p | S2 | S11 | 1 | CaAl2S4 | +0.29 ± 0.03 | -0.03 | no |
| S 2p | S2 | S12 | 1 | CaAl2S4 | +0.10 ± 0.03 | -0.16 | no |
| S 2p | CaAl2S4 | S1 | 8 | CaAl2S4 | +0.04 ± 0.01 | +0.04 | no |
| S 2p | CaAl2S4 | S2 | 8 | CaAl2S4 | -0.05 ± 0.01 | -0.05 | no |
| S 2p | CaAl2S4 | S3 | 8 | CaAl2S4 | -0.01 ± <0.01 | -0.01 | yes |
| S 2p | CaAl2S4 | S4 | 8 | CaAl2S4 | +0.02 ± <0.01 | +0.02 | no |
| S 2p | CaS | S1 | 1 | CaAl2S4 | -0.44 ± 0.06 | -0.36 | yes |
| Cl 2p | S2 | Cl1 | 1 | CaCl2 | +1.96 ± 0.07 | +1.93 | no |
| Cl 2p | S2 | Cl2 | 1 | CaCl2 | +1.80 ± 0.05 | +1.76 | no |
| Cl 2p | S2 | Cl3 | 1 | CaCl2 | +1.91 ± 0.07 | +1.88 | yes |
| Cl 2p | S2 | Cl4 | 1 | CaCl2 | +2.18 ± 0.05 | +2.19 | no |
| Cl 2p | S2 | Cl5 | 1 | CaCl2 | +1.79 ± 0.05 | +1.76 | no |
| Cl 2p | S2 | Cl6 | 1 | CaCl2 | +2.21 ± 0.05 | +2.22 | yes |
| Cl 2p | S2 | Cl7 | 1 | CaCl2 | +1.82 ± 0.06 | +1.78 | no |
| Cl 2p | S2 | Cl8 | 1 | CaCl2 | +1.61 ± 0.05 | +1.62 | yes |
| Cl 2p | S2 | Cl9 | 1 | CaCl2 | +1.62 ± 0.05 | +1.63 | no |
| Cl 2p | S2 | Cl10 | 1 | CaCl2 | +1.83 ± 0.06 | +1.80 | no |
| Cl 2p | S2 | Cl11 | 1 | CaCl2 | +2.13 ± 0.06 | +2.14 | no |
| Cl 2p | S2 | Cl12 | 1 | CaCl2 | +2.10 ± 0.05 | +2.11 | no |
| Cl 2p | CaCl2 | Cl1 | 8 | CaCl2 | +0.15 ± 0.01 | +0.16 | yes |
| Cl 2p | CaCl2 | Cl2 | 8 | CaCl2 | -0.15 ± 0.01 | -0.16 | yes |
| Ca 2p | S2 | Ca1 | 1 | CaCl2 | +1.25 ± 0.02 | +1.58 | no |
| Ca 2p | S2 | Ca2 | 1 | CaCl2 | +0.67 ± 0.04 | +1.17 | no |
| Ca 2p | S2 | Ca3 | 1 | CaCl2 | +1.45 ± 0.02 | +1.78 | no |
| Ca 2p | S2 | Ca4 | 1 | CaCl2 | +1.41 ± 0.02 | +1.74 | no |
| Ca 2p | S2 | Ca5 | 1 | CaCl2 | +0.55 ± 0.05 | +1.05 | yes |
| Ca 2p | S2 | Ca6 | 1 | CaCl2 | +0.82 ± 0.04 | +1.32 | no |
| Ca 2p | S2 | Ca7 | 1 | CaCl2 | +0.90 ± 0.02 | +1.40 | no |
| Ca 2p | S2 | Ca8 | 1 | CaCl2 | +1.26 ± 0.02 | +1.59 | yes |
| Ca 2p | S2 | Ca9 | 1 | CaCl2 | +0.85 ± 0.04 | +1.36 | no |
| Ca 2p | S2 | Ca10 | 1 | CaCl2 | +0.59 ± 0.05 | +1.10 | no |
| Ca 2p | S2 | Ca11 | 1 | CaCl2 | +0.74 ± 0.04 | +1.25 | no |
| Ca 2p | S2 | Ca12 | 1 | CaCl2 | +0.96 ± 0.03 | +1.46 | no |
| Ca 2p | CaAl2S4 | Ca1 | 4 | CaCl2 | +0.66 ± 0.03 | +1.43 | yes |
| Ca 2p | CaAl2S4 | Ca2 | 2 | CaCl2 | +0.66 ± 0.03 | +1.44 | yes |
| Ca 2p | CaAl2S4 | Ca3 | 2 | CaCl2 | +0.65 ± 0.03 | +1.43 | yes |
| Ca 2p | CaS | Ca1 | 1 | CaCl2 | -0.02 ± 0.04 | +0.66 | yes |

The spacing of two elements' lines needs no valence top, and no correction for images while both holes stay compact, so its change from a competing phase is the surer mark. Its error bar is how much the same change, taken from the depths alone, differs in LAK.

| Lines | Phase | Competing phase | Difference of the mean sums (eV) | The same in the competing phase (eV) | Change (eV) |
| --- | --- | --- | --- | --- | --- |
| Al 2p − O 1s | S2 | Al2O3 | 124.255 | 124.939 | -0.68 ± 0.10 |
| S 2p − Al 2p | S2 | CaAl2S4 | -60.009 | -58.586 | -1.42 ± 0.07 |
| Ca 2p − Al 2p | S2 | CaAl2S4 | -165.834 | -164.625 | -1.21 ± 0.09 |
| Ca 2p − S 2p | S2 | CaAl2S4 | -105.825 | -106.039 | +0.21 ± 0.01 |
| Ca 2p − S 2p | S2 | CaS | -105.825 | -106.266 | +0.44 ± 0.08 |
| Ca 2p − Cl 2p | S2 | CaCl2 | -80.996 | -80.038 | -0.96 ± 0.02 |

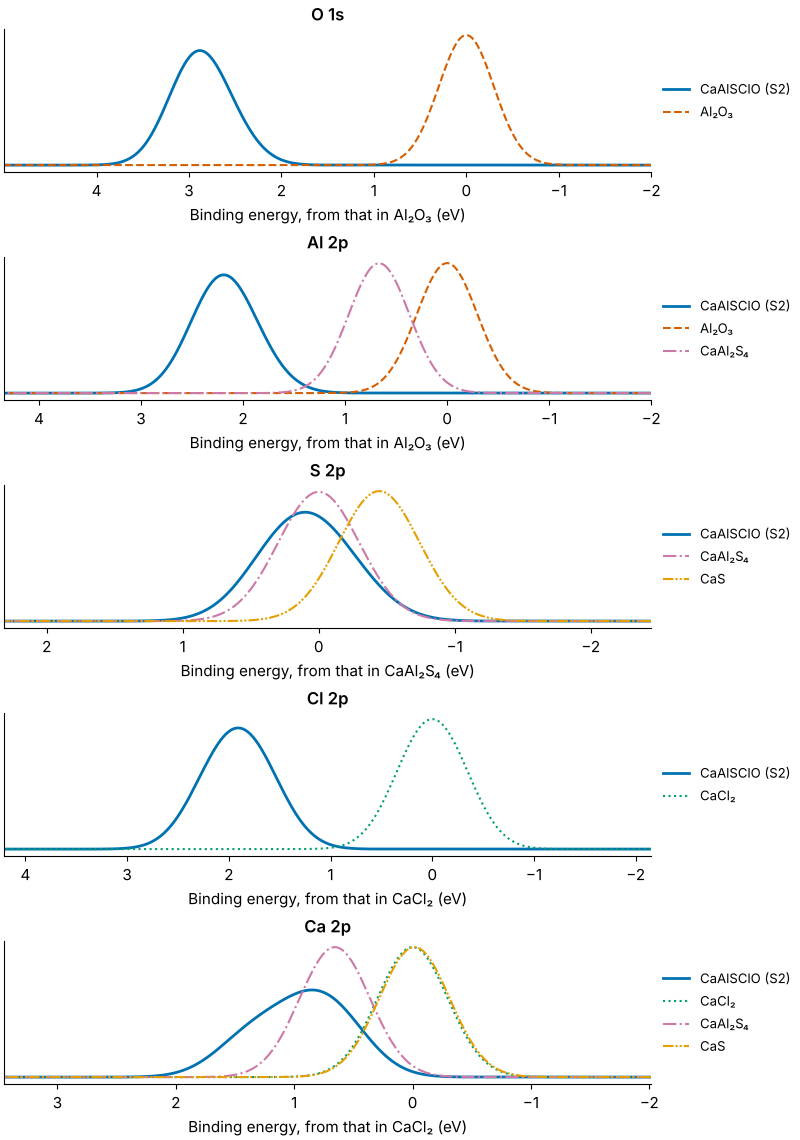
The core-level photoemission lines of CaAlSClO (S2) and of its competing phases, with a core hole, in r²SCAN. Each crystal's energies are counted from its own valence top, or Fermi level if it has no gap, so unless both are metals, an offset between two crystals' lines includes the difference between those zeros. Each panel's zero is the mean line of the phase that its axis names. Lines are drawn 0.7 eV wide, without spin–orbit partners or satellites.

### Wall times

Each is the whole time from the start to the converged result. Like runs can differ several times over from one machine to another.

```
VASP, r²SCAN, core levels, CaAlSClO (S2), 60 atoms, 500 eV, 3×2×2 k-points: 38.3 min on 16 virtual CPU cores (Intel(R) Xeon(R) Processor)
VASP, LAK, core levels, CaAlSClO (S2), 60 atoms, 500 eV, 3×2×2 k-points: 16.0 min on 16 virtual CPU cores (AMD EPYC)
VASP, r²SCAN, permittivity, CaAlSClO (S2), 60 atoms, 450 eV, 3×2×2 k-points: 25.9 min on 16 virtual CPU cores (Intel(R) Xeon(R) Processor)
VASP, r²SCAN, ground state, a hole in O3's 1s and its K edge, CaAlSClO (S2), 120 atoms, 450 eV, 2×2×1 k-points, then 1800 bands on 3×2×2: 41.8 min on 60 virtual CPU cores (Intel(R) Xeon(R) Processor)
VASP, r²SCAN, ground state, a hole in O9's 1s and its K edge, CaAlSClO (S2), 120 atoms, 450 eV, 2×2×1 k-points, then 1800 bands on 3×2×2: 74.1 min on 60 virtual CPU cores (Intel(R) Xeon(R) Processor)
VASP, r²SCAN, ground state, a hole in O12's 1s and its K edge, CaAlSClO (S2), 120 atoms, 450 eV, 2×2×1 k-points, then 1800 bands on 3×2×2: 73.8 min on 60 virtual CPU cores (AMD EPYC)
VASP, r²SCAN, ground state and a hole in Al4's 2p, CaAlSClO (S2), 120 atoms, 450 eV, 2×2×1 k-points: 21.4 min on 16 virtual CPU cores (Intel(R) Xeon(R) Processor)
VASP, r²SCAN, ground state and a hole in Al8's 2p, CaAlSClO (S2), 120 atoms, 450 eV, 2×2×1 k-points: 27.4 min on 16 virtual CPU cores (AMD EPYC)
VASP, r²SCAN, ground state and a hole in Al10's 2p, CaAlSClO (S2), 120 atoms, 450 eV, 2×2×1 k-points: 40.0 min on 16 virtual CPU cores (AMD EPYC)
VASP, r²SCAN, ground state and a hole in S1's 2p, CaAlSClO (S2), 120 atoms, 450 eV, 2×2×1 k-points: 112.9 min on 16 virtual CPU cores (Intel(R) Xeon(R) Processor @ 2.80GHz)
VASP, r²SCAN, ground state and a hole in S6's 2p, CaAlSClO (S2), 120 atoms, 450 eV, 2×2×1 k-points: 40.0 min on 16 virtual CPU cores (Intel(R) Xeon(R) Processor @ 2.80GHz)
VASP, r²SCAN, ground state and a hole in S7's 2p, CaAlSClO (S2), 120 atoms, 450 eV, 2×2×1 k-points: 82.1 min on 16 virtual CPU cores (AMD EPYC)
VASP, r²SCAN, ground state and a hole in Cl3's 2p, CaAlSClO (S2), 120 atoms, 450 eV, 2×2×1 k-points: 20.2 min on 16 virtual CPU cores (AMD EPYC)
VASP, r²SCAN, ground state and a hole in Cl6's 2p, CaAlSClO (S2), 120 atoms, 450 eV, 2×2×1 k-points: 52.6 min on 16 virtual CPU cores (Intel(R) Xeon(R) Processor @ 2.80GHz)
VASP, r²SCAN, ground state and a hole in Cl8's 2p, CaAlSClO (S2), 120 atoms, 450 eV, 2×2×1 k-points: 29.5 min on 16 virtual CPU cores (AMD EPYC)
VASP, r²SCAN, ground state and a hole in Ca5's 2p, CaAlSClO (S2), 120 atoms, 450 eV, 2×2×1 k-points: 156.5 min on 16 virtual CPU cores (AMD EPYC)
VASP, r²SCAN, ground state and a hole in Ca8's 2p, CaAlSClO (S2), 120 atoms, 450 eV, 2×2×1 k-points: 303.9 min on 16 virtual CPU cores (AMD EPYC)
VASP, r²SCAN, core levels, Al2O3, 10 atoms, 500 eV, 7×6×5 k-points: 0.90 min on 16 virtual CPU cores (AMD EPYC)
VASP, LAK, core levels, Al2O3, 10 atoms, 500 eV, 7×6×5 k-points: 1.2 min on 16 virtual CPU cores (AMD EPYC)
VASP, r²SCAN, permittivity, Al2O3, 10 atoms, 450 eV, 6×6×5 k-points: 0.97 min on 16 virtual CPU cores (AMD EPYC)
VASP, r²SCAN, ground state, a hole in O1's 1s and its K edge, Al2O3, 60 atoms, 450 eV, 2×3×2 k-points, then 432 bands on 4×4×3: 14.2 min on 16 virtual CPU cores (Intel(R) Xeon(R) Processor)
VASP, r²SCAN, ground state and a hole in Al1's 2p, Al2O3, 60 atoms, 450 eV, 2×3×2 k-points: 3.8 min on 16 virtual CPU cores (Intel(R) Xeon(R) Processor @ 2.80GHz)
VASP, r²SCAN, core levels, CaCl2, 24 atoms, 500 eV, 4×4×2 k-points: 4.7 min on 16 virtual CPU cores (AMD EPYC)
VASP, LAK, core levels, CaCl2, 24 atoms, 500 eV, 4×4×2 k-points: 4.7 min on 16 virtual CPU cores (AMD EPYC)
VASP, r²SCAN, permittivity, CaCl2, 24 atoms, 450 eV, 3×3×2 k-points: 4.8 min on 16 virtual CPU cores (AMD EPYC)
VASP, r²SCAN, ground state and a hole in Cl1's 2p, CaCl2, 48 atoms, 450 eV, 2×2×2 k-points: 6.9 min on 16 virtual CPU cores (AMD EPYC)
VASP, r²SCAN, ground state and a hole in Cl2's 2p, CaCl2, 48 atoms, 450 eV, 2×2×2 k-points: 10.5 min on 16 virtual CPU cores (AMD EPYC)
VASP, r²SCAN, ground state and a hole in Ca1's 2p, CaCl2, 48 atoms, 450 eV, 2×2×2 k-points: 3.6 min on 16 virtual CPU cores (AMD EPYC)
VASP, r²SCAN, core levels, CaAl2S4, 56 atoms, 500 eV, 3×3×3 k-points: 12.2 min on 16 virtual CPU cores (AMD EPYC)
VASP, LAK, core levels, CaAl2S4, 56 atoms, 500 eV, 3×3×3 k-points: 7.3 min on 16 virtual CPU cores (AMD EPYC)
VASP, r²SCAN, permittivity, CaAl2S4, 56 atoms, 450 eV, 3×3×2 k-points: 13.3 min on 60 virtual CPU cores (Intel(R) Xeon(R) Processor)
VASP, r²SCAN, ground state and a hole in Al1's 2p, CaAl2S4, 56 atoms, 450 eV, 2×2×2 k-points: 34.8 min on 16 virtual CPU cores (Intel(R) Xeon(R) Processor @ 2.80GHz)
VASP, r²SCAN, ground state and a hole in Al2's 2p, CaAl2S4, 56 atoms, 450 eV, 2×2×2 k-points: 8.7 min on 16 virtual CPU cores (AMD EPYC)
VASP, r²SCAN, ground state and a hole in S3's 2p, CaAl2S4, 56 atoms, 450 eV, 2×2×2 k-points: 8.7 min on 16 virtual CPU cores (AMD EPYC)
VASP, r²SCAN, ground state and a hole in Ca1's 2p, CaAl2S4, 56 atoms, 450 eV, 2×2×2 k-points: 25.1 min on 16 virtual CPU cores (Intel(R) Xeon(R) Processor @ 2.80GHz)
VASP, r²SCAN, ground state and a hole in Ca2's 2p, CaAl2S4, 56 atoms, 450 eV, 2×2×2 k-points: 19.1 min on 16 virtual CPU cores (Intel(R) Xeon(R) Processor @ 2.80GHz)
VASP, r²SCAN, ground state and a hole in Ca3's 2p, CaAl2S4, 56 atoms, 450 eV, 2×2×2 k-points: 62.8 min on 16 virtual CPU cores (Intel(R) Xeon(R) Processor)
VASP, r²SCAN, core levels, CaS, 2 atoms, 500 eV, 7×7×7 k-points: 0.25 min on 16 virtual CPU cores (Intel(R) Xeon(R) Processor)
VASP, LAK, core levels, CaS, 2 atoms, 500 eV, 7×7×7 k-points: 0.25 min on 16 virtual CPU cores (AMD EPYC)
VASP, r²SCAN, permittivity, CaS, 2 atoms, 450 eV, 8×8×8 k-points: 0.42 min on 16 virtual CPU cores (Intel(R) Xeon(R) Processor @ 2.80GHz)
VASP, r²SCAN, ground state and a hole in S1's 2p, CaS, 26 atoms, 450 eV, 2×2×2 k-points: 2.5 min on 16 virtual CPU cores (AMD EPYC)
VASP, r²SCAN, ground state and a hole in Ca1's 2p, CaS, 26 atoms, 450 eV, 2×2×2 k-points: 2.4 min on 16 virtual CPU cores (AMD EPYC)
```

## Valence photoemission of CaAlSClO, polymorph S2

An X-ray ejects a valence electron from close to a nucleus, where its orbital is much as in the free atom. So the spectrum is the density of filled states, with each element's s, p, d and f parts weighted by that atomic shell's cross-section: I(E) = Σ (σ/s) × D(E), with s the share that is explained below. The weights fall at different rates as the photons harden, so two photon energies tell the orbitals apart.

The states are from r²SCAN, at a cutoff of 500 eV, on the structure that r²SCAN+rVV10 relaxed, and are repeated in LAK, a meta-GGA of another design, for an error bar. Their energies are Kohn–Sham levels, which put localised bands at too small a binding energy. Spin–orbit splitting, satellites, lifetimes and the angle of emission are left out. Spectra are broadened to 0.6 eV at half height.

A cross-section is for a whole electron, while D(E) counts only the part of each state that lies inside the atoms' spheres. So each cross-section is divided by the share of the free atom's orbital that lies inside the same sphere. That is rough where the share is small, as for a cation's empty outer shells.

Nothing bound by more than 34 eV is shown.

Polymorph S2 has the space group P1 and 60 atoms in its cell.

For reference, Al2O3, CaCl2, CaAl2S4 and CaS are relaxed in the same way and put through the same calculation. They made up the lowest mixture of competing phases at 0 K in the learned potential of the structure search. DFT may favour another mixture, so a sample that split could hold other phases, with other spectra.

The cross-sections are calculated for free atoms in their ground configurations, in the Hartree–Fock–Slater model, without relativity. For each electron of a shell l they are σ = (4π²αω/3)[l R(l − 1)² + (l + 1) R(l + 1)²]/(2l + 1), with R the radial dipole integral to the continuum. Each orbital is given the cross-section of the element's outermost shell of that kind. Where the filled s or p shell beneath is in the valence too, states within 6 eV of that deep band's peak are given the deep shell's cross-section instead. A d or f part with no such shell in the valence is mostly the neighbours' tails, and gets no weight.

| Shell | Level in the free atom (eV) | Barns per electron at 1.5 keV | Barns per electron at 6 keV | Radius set for the sphere (Å) | Share inside it |
| --- | --- | --- | --- | --- | --- |
| O 2s | -29.2 | 934 | 18.3 | 0.85 | 0.85 |
| O 2p | -14.2 | 63.5 | 0.31 | 0.85 | 0.778 |
| Al 3s | -10.1 | 357 | 10.2 | 1.21 | 0.498 |
| Al 3p | -4.9 | 43.9 | 0.338 | 1.21 | 0.254 |
| S 3s | -20.8 | 975 | 33.4 | 1.1 | 0.783 |
| S 3p | -10.3 | 255 | 2.46 | 1.1 | 0.62 |
| Cl 3s | -24.7 | 1230 | 44.4 | 1.1 | 0.851 |
| Cl 3p | -12.3 | 378 | 3.89 | 1.1 | 0.719 |
| Ca 4s | -5.4 | 179 | 7.33 | 1.45 | 0.208 |
| Ca 4p | -3.1 | 40.2 | 0.508 | 1.45 | 0.0626 |
| Ca 3p | -33.8 | 1120 | 13.9 | 1.45 | 0.99 |
| Ca 3d | -5.7 | 32.7 | 0.0921 | 1.45 | 0.853 |

### CaAlSClO, polymorph S2

In r²SCAN, on a 4×3×2 mesh, the highest filled level is at 3.2781 eV. The settings and the last cycles are below, and then, as a sample of VASP's projections, those of the highest filled band at the first k-point. The atoms are 12 O, 12 Al, 12 S, 12 Cl, 12 Ca, in that order.

```
ENCUT = 500
ISMEAR = 0
SIGMA = 0.03
METAGGA = R2SCAN
LORBIT = 1
RWIGS = 0.85 1.21 1.1 1.1 1.45

       N       E                     dE             d eps       ncg     rms          rms(c)
DAV:   7    -0.619158840282E+03    0.89798E-04   -0.45114E-04  7752   0.772E-02    0.635E-02
DAV:   8    -0.619158808457E+03    0.31826E-04   -0.31639E-04  8280   0.555E-02
   1 F= -.61915881E+03 E0= -.61915881E+03  d E =-.136096E-16

band   192 # energy    3.27813193 # occ.  2.00000000
ion      s     py     pz     px    dxy    dyz    dz2    dxz  x2-y2    tot
    1  0.000  0.000  0.005  0.000  0.000  0.000  0.000  0.000  0.000  0.006
    2  0.000  0.000  0.000  0.000  0.000  0.000  0.000  0.000  0.000  0.000
    3  0.000  0.000  0.000  0.000  0.000  0.000  0.000  0.000  0.000  0.001
    4  0.000  0.000  0.000  0.000  0.000  0.000  0.000  0.000  0.000  0.000
    5  0.000  0.000  0.000  0.000  0.000  0.000  0.000  0.000  0.000  0.000
    6  0.000  0.000  0.001  0.001  0.000  0.000  0.000  0.000  0.000  0.002
    7  0.000  0.000  0.000  0.000  0.000  0.000  0.000  0.000  0.000  0.001
    8  0.000  0.000  0.000  0.000  0.000  0.000  0.000  0.000  0.000  0.000
    9  0.000  0.000  0.000  0.000  0.000  0.000  0.000  0.000  0.000  0.000
   10  0.000  0.001  0.000  0.000  0.000  0.000  0.000  0.000  0.000  0.002
   11  0.000  0.000  0.000  0.000  0.000  0.000  0.000  0.000  0.000  0.000
   12  0.000  0.000  0.000  0.000  0.000  0.000  0.000  0.000  0.000  0.000
   13  0.000  0.000  0.000  0.000  0.000  0.000  0.000  0.000  0.000  0.001
   14  0.000  0.000  0.000  0.000  0.000  0.000  0.000  0.000  0.000  0.000
   15  0.000  0.001  0.000  0.000  0.000  0.001  0.000  0.000  0.000  0.002
   16  0.000  0.000  0.000  0.000  0.000  0.000  0.000  0.000  0.000  0.000
   17  0.002  0.000  0.005  0.000  0.000  0.001  0.003  0.000  0.000  0.012
   18  0.000  0.000  0.000  0.000  0.000  0.000  0.000  0.000  0.000  0.000
   19  0.000  0.000  0.000  0.000  0.000  0.000  0.000  0.000  0.000  0.001
   20  0.000  0.000  0.000  0.000  0.000  0.000  0.000  0.000  0.000  0.000
   21  0.000  0.000  0.000  0.000  0.000  0.000  0.000  0.000  0.000  0.000
   22  0.000  0.000  0.000  0.000  0.000  0.000  0.000  0.000  0.000  0.000
   23  0.000  0.000  0.000  0.000  0.000  0.000  0.000  0.001  0.000  0.001
   24  0.000  0.000  0.000  0.000  0.000  0.000  0.000  0.000  0.000  0.000
   25  0.000  0.000  0.000  0.000  0.000  0.000  0.000  0.000  0.000  0.000
   26  0.000  0.034  0.001  0.000  0.000  0.000  0.000  0.000  0.000  0.036
   27  0.000  0.000  0.000  0.000  0.000  0.000  0.000  0.000  0.000  0.000
   28  0.000  0.127  0.001  0.001  0.000  0.000  0.000  0.000  0.000  0.129
   29  0.000  0.000  0.000  0.000  0.000  0.000  0.000  0.000  0.000  0.001
   30  0.005  0.135  0.027  0.083  0.000  0.000  0.000  0.000  0.000  0.251
   31  0.000  0.000  0.000  0.000  0.000  0.000  0.000  0.000  0.000  0.000
   32  0.000  0.017  0.000  0.001  0.000  0.000  0.000  0.000  0.000  0.019
   33  0.000  0.000  0.000  0.000  0.000  0.000  0.000  0.000  0.000  0.000
   34  0.000  0.000  0.000  0.001  0.000  0.000  0.000  0.000  0.000  0.001
   35  0.000  0.000  0.000  0.000  0.000  0.000  0.000  0.000  0.000  0.000
   36  0.000  0.000  0.000  0.063  0.000  0.000  0.000  0.000  0.000  0.064
   37  0.000  0.000  0.000  0.000  0.000  0.000  0.000  0.000  0.000  0.000
   38  0.000  0.000  0.000  0.000  0.000  0.000  0.000  0.000  0.000  0.001
   39  0.000  0.000  0.000  0.000  0.000  0.000  0.000  0.000  0.000  0.000
   40  0.000  0.000  0.000  0.000  0.000  0.000  0.000  0.000  0.000  0.001
   41  0.000  0.000  0.000  0.000  0.000  0.000  0.000  0.000  0.000  0.000
   42  0.000  0.000  0.000  0.000  0.000  0.000  0.000  0.000  0.000  0.000
   43  0.000  0.000  0.000  0.000  0.000  0.000  0.000  0.000  0.000  0.000
   44  0.000  0.000  0.000  0.000  0.000  0.000  0.000  0.000  0.000  0.000
   45  0.000  0.000  0.000  0.000  0.000  0.000  0.000  0.000  0.000  0.000
   46  0.000  0.000  0.000  0.000  0.000  0.000  0.000  0.000  0.000  0.000
   47  0.000  0.000  0.000  0.000  0.000  0.000  0.000  0.000  0.000  0.000
   48  0.000  0.001  0.001  0.001  0.000  0.000  0.000  0.000  0.000  0.003
   49  0.000  0.000  0.000  0.000  0.000  0.001  0.000  0.001  0.000  0.002
   50  0.000  0.000  0.000  0.000  0.000  0.000  0.000  0.000  0.000  0.000
   51  0.000  0.000  0.000  0.000  0.000  0.000  0.000  0.000  0.000  0.000
   52  0.000  0.000  0.000  0.000  0.000  0.000  0.000  0.000  0.000  0.000
   53  0.001  0.003  0.000  0.000  0.000  0.004  0.000  0.001  0.001  0.011
   54  0.000  0.000  0.000  0.000  0.000  0.000  0.000  0.000  0.000  0.000
   55  0.001  0.000  0.000  0.000  0.000  0.000  0.000  0.000  0.000  0.002
   56  0.000  0.000  0.000  0.000  0.000  0.000  0.000  0.000  0.000  0.000
   57  0.000  0.000  0.000  0.002  0.000  0.000  0.000  0.002  0.000  0.006
   58  0.000  0.000  0.000  0.000  0.000  0.000  0.000  0.000  0.000  0.000
   59  0.000  0.002  0.000  0.000  0.002  0.003  0.000  0.001  0.000  0.008
   60  0.000  0.000  0.000  0.000  0.000  0.000  0.000  0.000  0.000  0.000
tot    0.012  0.324  0.045  0.156  0.003  0.010  0.004  0.006  0.002  0.563
```

In LAK, on a 4×3×2 mesh, the highest filled level is at 3.2759 eV. The settings and the last cycles are below, and then, as a sample of VASP's projections, those of the highest filled band at the first k-point. The atoms are 12 O, 12 Al, 12 S, 12 Cl, 12 Ca, in that order.

```
ENCUT = 500
ISMEAR = 0
SIGMA = 0.03
METAGGA = LAK
LORBIT = 1
RWIGS = 0.85 1.21 1.1 1.1 1.45

       N       E                     dE             d eps       ncg     rms          rms(c)
DAV:   7    -0.297242971280E+03   -0.20637E-03   -0.15021E-03 10200   0.163E-01    0.127E-01
DAV:   8    -0.297242946900E+03    0.24379E-04   -0.29351E-04  7912   0.651E-02
   1 F= -.29724295E+03 E0= -.29724295E+03  d E =-.721564E-42

band   192 # energy    3.27592390 # occ.  2.00000000
ion      s     py     pz     px    dxy    dyz    dz2    dxz  x2-y2    tot
    1  0.000  0.000  0.006  0.000  0.000  0.000  0.000  0.000  0.000  0.006
    2  0.000  0.000  0.000  0.000  0.000  0.000  0.000  0.000  0.000  0.000
    3  0.000  0.000  0.000  0.000  0.000  0.000  0.000  0.000  0.000  0.001
    4  0.000  0.000  0.000  0.000  0.000  0.000  0.000  0.000  0.000  0.000
    5  0.000  0.000  0.000  0.000  0.000  0.000  0.000  0.000  0.000  0.000
    6  0.000  0.000  0.001  0.001  0.000  0.000  0.000  0.000  0.000  0.001
    7  0.000  0.000  0.000  0.000  0.000  0.000  0.000  0.000  0.000  0.001
    8  0.000  0.000  0.000  0.000  0.000  0.000  0.000  0.000  0.000  0.000
    9  0.000  0.000  0.000  0.000  0.000  0.000  0.000  0.000  0.000  0.000
   10  0.000  0.001  0.000  0.000  0.000  0.000  0.000  0.000  0.000  0.002
   11  0.000  0.000  0.000  0.000  0.000  0.000  0.000  0.000  0.000  0.000
   12  0.000  0.000  0.000  0.000  0.000  0.000  0.000  0.000  0.000  0.000
   13  0.000  0.000  0.000  0.000  0.000  0.000  0.000  0.000  0.000  0.001
   14  0.000  0.000  0.000  0.000  0.000  0.000  0.000  0.000  0.000  0.000
   15  0.000  0.001  0.000  0.000  0.000  0.001  0.000  0.000  0.000  0.002
   16  0.000  0.000  0.000  0.000  0.000  0.000  0.000  0.000  0.000  0.000
   17  0.002  0.000  0.004  0.000  0.000  0.001  0.003  0.000  0.000  0.012
   18  0.000  0.000  0.000  0.000  0.000  0.000  0.000  0.000  0.000  0.000
   19  0.000  0.000  0.000  0.000  0.000  0.000  0.000  0.000  0.000  0.001
   20  0.000  0.000  0.000  0.000  0.000  0.000  0.000  0.000  0.000  0.000
   21  0.000  0.000  0.000  0.000  0.000  0.000  0.000  0.000  0.000  0.000
   22  0.000  0.000  0.000  0.000  0.000  0.000  0.000  0.000  0.000  0.000
   23  0.000  0.000  0.000  0.000  0.000  0.000  0.000  0.001  0.000  0.001
   24  0.000  0.000  0.000  0.000  0.000  0.000  0.000  0.000  0.000  0.000
   25  0.000  0.000  0.000  0.000  0.000  0.000  0.000  0.000  0.000  0.000
   26  0.000  0.033  0.001  0.000  0.000  0.000  0.000  0.000  0.000  0.034
   27  0.000  0.000  0.000  0.000  0.000  0.000  0.000  0.000  0.000  0.000
   28  0.000  0.129  0.001  0.000  0.000  0.000  0.000  0.000  0.000  0.130
   29  0.000  0.000  0.000  0.000  0.000  0.000  0.000  0.000  0.000  0.001
   30  0.005  0.137  0.029  0.084  0.000  0.000  0.000  0.000  0.000  0.255
   31  0.000  0.000  0.000  0.000  0.000  0.000  0.000  0.000  0.000  0.000
   32  0.000  0.016  0.000  0.001  0.000  0.000  0.000  0.000  0.000  0.017
   33  0.000  0.000  0.000  0.000  0.000  0.000  0.000  0.000  0.000  0.000
   34  0.000  0.000  0.000  0.001  0.000  0.000  0.000  0.000  0.000  0.001
   35  0.000  0.000  0.000  0.000  0.000  0.000  0.000  0.000  0.000  0.000
   36  0.000  0.000  0.000  0.061  0.000  0.000  0.000  0.000  0.000  0.062
   37  0.000  0.000  0.000  0.000  0.000  0.000  0.000  0.000  0.000  0.000
   38  0.000  0.000  0.000  0.000  0.000  0.000  0.000  0.000  0.000  0.001
   39  0.000  0.000  0.000  0.000  0.000  0.000  0.000  0.000  0.000  0.000
   40  0.000  0.000  0.000  0.000  0.000  0.000  0.000  0.000  0.000  0.001
   41  0.000  0.000  0.000  0.000  0.000  0.000  0.000  0.000  0.000  0.000
   42  0.000  0.000  0.000  0.000  0.000  0.000  0.000  0.000  0.000  0.000
   43  0.000  0.000  0.000  0.000  0.000  0.000  0.000  0.000  0.000  0.000
   44  0.000  0.000  0.000  0.000  0.000  0.000  0.000  0.000  0.000  0.000
   45  0.000  0.000  0.000  0.000  0.000  0.000  0.000  0.000  0.000  0.000
   46  0.000  0.000  0.000  0.000  0.000  0.000  0.000  0.000  0.000  0.000
   47  0.000  0.000  0.000  0.000  0.000  0.000  0.000  0.000  0.000  0.000
   48  0.000  0.001  0.001  0.001  0.000  0.000  0.000  0.000  0.000  0.003
   49  0.000  0.000  0.000  0.000  0.000  0.001  0.000  0.001  0.000  0.002
   50  0.000  0.000  0.000  0.000  0.000  0.000  0.000  0.000  0.000  0.000
   51  0.000  0.000  0.000  0.000  0.000  0.000  0.000  0.000  0.000  0.000
   52  0.000  0.000  0.000  0.000  0.000  0.000  0.000  0.000  0.000  0.000
   53  0.001  0.003  0.000  0.000  0.000  0.004  0.000  0.001  0.001  0.010
   54  0.000  0.000  0.000  0.000  0.000  0.000  0.000  0.000  0.000  0.000
   55  0.001  0.000  0.000  0.000  0.000  0.000  0.000  0.000  0.000  0.002
   56  0.000  0.000  0.000  0.000  0.000  0.000  0.000  0.000  0.000  0.000
   57  0.001  0.000  0.000  0.002  0.000  0.000  0.000  0.002  0.000  0.006
   58  0.000  0.000  0.000  0.000  0.000  0.000  0.000  0.000  0.000  0.000
   59  0.000  0.001  0.000  0.000  0.002  0.002  0.000  0.001  0.000  0.007
   60  0.000  0.000  0.000  0.000  0.000  0.000  0.000  0.000  0.000  0.000
tot    0.011  0.324  0.046  0.155  0.003  0.010  0.004  0.006  0.002  0.561
```

The filled states of r²SCAN, per eV and atom, summed from VASP's projections with a Gaussian of standard deviation 0.15 eV, and the two spectra in barns per eV and atom, are below. Rows with next to no filled states are left out.

| Binding energy (eV) | O s | O p | Al s | Al p | Al d | S s | S p | Cl s | Cl p | Ca s | Ca p | Ca d | At 1.5 keV | At 6 keV |
| --- | --- | --- | --- | --- | --- | --- | --- | --- | --- | --- | --- | --- | --- | --- |
| -0.4 | 0.000 | 0.000 | 0.000 | 0.000 | 0.000 | 0.000 | 0.001 | 0.000 | 0.000 | 0.000 | 0.000 | 0.000 | 5.03 | 0.055 |
| -0.2 | 0.000 | 0.000 | 0.000 | 0.000 | 0.000 | 0.000 | 0.020 | 0.000 | 0.000 | 0.000 | 0.000 | 0.001 | 16.8 | 0.182 |
| 0.0 | 0.000 | 0.002 | 0.000 | 0.001 | 0.001 | 0.001 | 0.088 | 0.000 | 0.001 | 0.001 | 0.001 | 0.005 | 34.3 | 0.367 |
| 0.2 | 0.000 | 0.002 | 0.000 | 0.001 | 0.002 | 0.001 | 0.116 | 0.000 | 0.001 | 0.001 | 0.002 | 0.008 | 49.5 | 0.519 |
| 0.4 | 0.000 | 0.003 | 0.000 | 0.001 | 0.002 | 0.000 | 0.130 | 0.000 | 0.002 | 0.000 | 0.002 | 0.009 | 61 | 0.629 |
| 0.6 | 0.000 | 0.005 | 0.000 | 0.002 | 0.003 | 0.001 | 0.175 | 0.000 | 0.003 | 0.001 | 0.003 | 0.013 | 69.1 | 0.712 |
| 0.8 | 0.000 | 0.006 | 0.000 | 0.002 | 0.002 | 0.001 | 0.157 | 0.000 | 0.004 | 0.001 | 0.003 | 0.012 | 69.6 | 0.726 |
| 1.0 | 0.000 | 0.007 | 0.000 | 0.001 | 0.002 | 0.001 | 0.124 | 0.000 | 0.005 | 0.001 | 0.003 | 0.009 | 67.8 | 0.718 |
| 1.2 | 0.000 | 0.010 | 0.001 | 0.002 | 0.003 | 0.001 | 0.144 | 0.000 | 0.010 | 0.001 | 0.004 | 0.010 | 71.9 | 0.774 |
| 1.4 | 0.000 | 0.013 | 0.001 | 0.003 | 0.003 | 0.001 | 0.150 | 0.000 | 0.019 | 0.002 | 0.004 | 0.009 | 81.2 | 0.888 |
| 1.6 | 0.000 | 0.016 | 0.001 | 0.004 | 0.004 | 0.001 | 0.159 | 0.000 | 0.029 | 0.002 | 0.005 | 0.010 | 94.9 | 1.06 |
| 1.8 | 0.000 | 0.022 | 0.002 | 0.006 | 0.005 | 0.002 | 0.162 | 0.000 | 0.048 | 0.003 | 0.006 | 0.009 | 120 | 1.35 |
| 2.0 | 0.000 | 0.029 | 0.005 | 0.011 | 0.007 | 0.003 | 0.185 | 0.000 | 0.112 | 0.003 | 0.006 | 0.011 | 161 | 1.83 |
| 2.2 | 0.001 | 0.031 | 0.008 | 0.017 | 0.007 | 0.003 | 0.187 | 0.000 | 0.222 | 0.003 | 0.007 | 0.014 | 212 | 2.41 |
| 2.4 | 0.001 | 0.028 | 0.009 | 0.020 | 0.007 | 0.004 | 0.171 | 0.000 | 0.337 | 0.003 | 0.007 | 0.017 | 251 | 2.84 |
| 2.6 | 0.001 | 0.023 | 0.009 | 0.017 | 0.005 | 0.004 | 0.139 | 0.001 | 0.368 | 0.003 | 0.007 | 0.019 | 258 | 2.92 |
| 2.8 | 0.001 | 0.018 | 0.006 | 0.012 | 0.004 | 0.002 | 0.092 | 0.001 | 0.343 | 0.003 | 0.007 | 0.016 | 242 | 2.72 |
| 3.0 | 0.000 | 0.015 | 0.004 | 0.008 | 0.003 | 0.001 | 0.061 | 0.001 | 0.329 | 0.003 | 0.007 | 0.014 | 222 | 2.49 |
| 3.2 | 0.000 | 0.020 | 0.003 | 0.006 | 0.003 | 0.001 | 0.049 | 0.001 | 0.323 | 0.005 | 0.007 | 0.014 | 210 | 2.36 |
| 3.4 | 0.000 | 0.046 | 0.002 | 0.006 | 0.004 | 0.001 | 0.045 | 0.001 | 0.318 | 0.006 | 0.008 | 0.014 | 202 | 2.29 |
| 3.6 | 0.001 | 0.090 | 0.003 | 0.006 | 0.006 | 0.001 | 0.041 | 0.001 | 0.300 | 0.007 | 0.008 | 0.012 | 189 | 2.16 |
| 3.8 | 0.001 | 0.130 | 0.003 | 0.007 | 0.007 | 0.001 | 0.032 | 0.001 | 0.245 | 0.007 | 0.007 | 0.010 | 163 | 1.87 |
| 4.0 | 0.001 | 0.170 | 0.003 | 0.008 | 0.009 | 0.001 | 0.024 | 0.001 | 0.167 | 0.006 | 0.004 | 0.006 | 128 | 1.48 |
| 4.2 | 0.001 | 0.178 | 0.003 | 0.008 | 0.009 | 0.001 | 0.016 | 0.000 | 0.100 | 0.005 | 0.002 | 0.003 | 95.3 | 1.12 |
| 4.4 | 0.001 | 0.168 | 0.002 | 0.009 | 0.009 | 0.001 | 0.012 | 0.000 | 0.086 | 0.005 | 0.002 | 0.003 | 69.7 | 0.825 |
| 4.6 | 0.000 | 0.168 | 0.002 | 0.011 | 0.009 | 0.001 | 0.010 | 0.000 | 0.029 | 0.002 | 0.001 | 0.001 | 46.5 | 0.54 |
| 4.8 | 0.000 | 0.152 | 0.002 | 0.012 | 0.009 | 0.001 | 0.006 | 0.000 | 0.003 | 0.000 | 0.000 | 0.000 | 28.5 | 0.311 |
| 5.0 | 0.000 | 0.123 | 0.001 | 0.013 | 0.009 | 0.001 | 0.003 | 0.000 | 0.000 | 0.000 | 0.000 | 0.000 | 19.7 | 0.196 |
| 5.2 | 0.000 | 0.124 | 0.002 | 0.016 | 0.010 | 0.001 | 0.002 | 0.000 | 0.000 | 0.000 | 0.000 | 0.000 | 18.3 | 0.174 |
| 5.4 | 0.001 | 0.146 | 0.002 | 0.021 | 0.012 | 0.001 | 0.002 | 0.000 | 0.000 | 0.000 | 0.000 | 0.000 | 21.3 | 0.211 |
| 5.6 | 0.001 | 0.186 | 0.004 | 0.030 | 0.014 | 0.001 | 0.004 | 0.000 | 0.000 | 0.000 | 0.000 | 0.000 | 26 | 0.282 |
| 5.8 | 0.001 | 0.200 | 0.006 | 0.035 | 0.014 | 0.002 | 0.004 | 0.000 | 0.000 | 0.000 | 0.000 | 0.000 | 29.3 | 0.349 |
| 6.0 | 0.001 | 0.166 | 0.008 | 0.030 | 0.011 | 0.002 | 0.004 | 0.000 | 0.000 | 0.000 | 0.000 | 0.000 | 29.9 | 0.39 |
| 6.2 | 0.001 | 0.160 | 0.010 | 0.030 | 0.010 | 0.002 | 0.003 | 0.000 | 0.000 | 0.000 | 0.000 | 0.000 | 28.9 | 0.409 |
| 6.4 | 0.001 | 0.127 | 0.010 | 0.024 | 0.008 | 0.002 | 0.002 | 0.000 | 0.000 | 0.000 | 0.000 | 0.000 | 27 | 0.415 |
| 6.6 | 0.001 | 0.105 | 0.012 | 0.019 | 0.006 | 0.002 | 0.002 | 0.000 | 0.000 | 0.000 | 0.000 | 0.000 | 25.3 | 0.425 |
| 6.8 | 0.002 | 0.095 | 0.014 | 0.015 | 0.006 | 0.002 | 0.001 | 0.000 | 0.000 | 0.000 | 0.000 | 0.000 | 24.1 | 0.438 |
| 7.0 | 0.001 | 0.079 | 0.013 | 0.012 | 0.005 | 0.002 | 0.001 | 0.000 | 0.000 | 0.000 | 0.000 | 0.000 | 23.4 | 0.452 |
| 7.2 | 0.002 | 0.070 | 0.014 | 0.010 | 0.004 | 0.002 | 0.001 | 0.000 | 0.000 | 0.000 | 0.000 | 0.000 | 24.9 | 0.512 |
| 7.4 | 0.002 | 0.077 | 0.020 | 0.009 | 0.004 | 0.002 | 0.001 | 0.000 | 0.000 | 0.000 | 0.000 | 0.000 | 31.2 | 0.673 |
| 7.6 | 0.002 | 0.119 | 0.034 | 0.015 | 0.005 | 0.004 | 0.002 | 0.000 | 0.000 | 0.000 | 0.000 | 0.000 | 40.6 | 0.896 |
| 7.8 | 0.001 | 0.140 | 0.041 | 0.018 | 0.005 | 0.005 | 0.002 | 0.000 | 0.000 | 0.000 | 0.000 | 0.000 | 46.2 | 1.03 |
| 8.0 | 0.001 | 0.122 | 0.037 | 0.016 | 0.004 | 0.004 | 0.001 | 0.000 | 0.000 | 0.000 | 0.000 | 0.000 | 43.8 | 0.986 |
| 8.2 | 0.001 | 0.099 | 0.031 | 0.013 | 0.003 | 0.004 | 0.001 | 0.000 | 0.000 | 0.000 | 0.000 | 0.000 | 33.8 | 0.768 |
| 8.4 | 0.000 | 0.043 | 0.014 | 0.006 | 0.001 | 0.002 | 0.000 | 0.000 | 0.000 | 0.000 | 0.000 | 0.000 | 19.5 | 0.446 |
| 8.6 | 0.000 | 0.006 | 0.002 | 0.001 | 0.000 | 0.000 | 0.000 | 0.000 | 0.000 | 0.000 | 0.000 | 0.000 | 7.55 | 0.173 |
| 11.0 | 0.000 | 0.000 | 0.000 | 0.000 | 0.000 | 0.004 | 0.000 | 0.000 | 0.000 | 0.000 | 0.000 | 0.000 | 35.1 | 1.19 |
| 11.2 | 0.000 | 0.000 | 0.002 | 0.001 | 0.000 | 0.055 | 0.000 | 0.000 | 0.000 | 0.000 | 0.001 | 0.000 | 109 | 3.68 |
| 11.4 | 0.000 | 0.001 | 0.007 | 0.005 | 0.001 | 0.177 | 0.001 | 0.000 | 0.000 | 0.000 | 0.002 | 0.001 | 222 | 7.5 |
| 11.6 | 0.001 | 0.002 | 0.011 | 0.007 | 0.002 | 0.288 | 0.002 | 0.000 | 0.000 | 0.001 | 0.004 | 0.002 | 318 | 10.7 |
| 11.8 | 0.001 | 0.002 | 0.011 | 0.008 | 0.002 | 0.309 | 0.002 | 0.000 | 0.000 | 0.001 | 0.004 | 0.002 | 335 | 11.3 |
| 12.0 | 0.001 | 0.001 | 0.008 | 0.006 | 0.002 | 0.209 | 0.001 | 0.000 | 0.000 | 0.001 | 0.003 | 0.001 | 267 | 9.04 |
| 12.2 | 0.000 | 0.001 | 0.005 | 0.004 | 0.001 | 0.123 | 0.001 | 0.000 | 0.000 | 0.001 | 0.002 | 0.000 | 166 | 5.61 |
| 12.4 | 0.000 | 0.000 | 0.002 | 0.001 | 0.000 | 0.038 | 0.000 | 0.000 | 0.000 | 0.000 | 0.001 | 0.000 | 77.4 | 2.62 |
| 12.6 | 0.000 | 0.000 | 0.000 | 0.000 | 0.000 | 0.003 | 0.000 | 0.000 | 0.000 | 0.000 | 0.000 | 0.000 | 24.5 | 0.828 |
| 14.4 | 0.000 | 0.000 | 0.000 | 0.000 | 0.000 | 0.000 | 0.000 | 0.002 | 0.000 | 0.000 | 0.000 | 0.000 | 37.1 | 1.33 |
| 14.6 | 0.000 | 0.000 | 0.000 | 0.000 | 0.000 | 0.000 | 0.000 | 0.039 | 0.000 | 0.000 | 0.001 | 0.000 | 138 | 4.96 |
| 14.8 | 0.000 | 0.000 | 0.000 | 0.000 | 0.000 | 0.000 | 0.000 | 0.221 | 0.000 | 0.000 | 0.003 | 0.001 | 314 | 11.2 |
| 15.0 | 0.000 | 0.000 | 0.000 | 0.000 | 0.000 | 0.000 | 0.000 | 0.408 | 0.000 | 0.001 | 0.007 | 0.002 | 453 | 16.2 |
| 15.2 | 0.000 | 0.000 | 0.000 | 0.000 | 0.000 | 0.000 | 0.000 | 0.337 | 0.000 | 0.001 | 0.006 | 0.001 | 455 | 16.3 |
| 15.4 | 0.000 | 0.000 | 0.000 | 0.000 | 0.000 | 0.000 | 0.000 | 0.244 | 0.000 | 0.001 | 0.004 | 0.001 | 357 | 12.8 |
| 15.6 | 0.000 | 0.000 | 0.000 | 0.000 | 0.000 | 0.000 | 0.000 | 0.165 | 0.000 | 0.001 | 0.003 | 0.000 | 233 | 8.32 |
| 15.8 | 0.000 | 0.000 | 0.000 | 0.000 | 0.000 | 0.000 | 0.000 | 0.057 | 0.000 | 0.000 | 0.001 | 0.000 | 117 | 4.17 |
| 16.0 | 0.000 | 0.000 | 0.000 | 0.000 | 0.000 | 0.000 | 0.000 | 0.006 | 0.000 | 0.000 | 0.000 | 0.000 | 39.6 | 1.42 |
| 20.0 | 0.001 | 0.000 | 0.000 | 0.000 | 0.000 | 0.000 | 0.000 | 0.000 | 0.000 | 0.000 | 0.000 | 0.000 | 23.1 | 0.451 |
| 20.2 | 0.033 | 0.000 | 0.000 | 0.002 | 0.001 | 0.000 | 0.000 | 0.000 | 0.000 | 0.000 | 0.000 | 0.000 | 84.4 | 1.65 |
| 20.4 | 0.176 | 0.000 | 0.002 | 0.011 | 0.007 | 0.000 | 0.000 | 0.000 | 0.000 | 0.000 | 0.000 | 0.000 | 190 | 3.7 |
| 20.6 | 0.303 | 0.000 | 0.006 | 0.019 | 0.011 | 0.000 | 0.000 | 0.000 | 0.000 | 0.000 | 0.000 | 0.000 | 295 | 5.62 |
| 20.8 | 0.284 | 0.000 | 0.008 | 0.017 | 0.010 | 0.000 | 0.000 | 0.000 | 0.000 | 0.000 | 0.007 | 0.000 | 412 | 7.21 |
| 21.0 | 0.216 | 0.000 | 0.010 | 0.012 | 0.006 | 0.000 | 0.000 | 0.000 | 0.000 | 0.000 | 0.165 | 0.000 | 700 | 10.5 |
| 21.2 | 0.162 | 0.000 | 0.011 | 0.008 | 0.004 | 0.001 | 0.000 | 0.001 | 0.000 | 0.000 | 0.946 | 0.000 | 1210 | 16.5 |
| 21.4 | 0.122 | 0.000 | 0.011 | 0.005 | 0.002 | 0.001 | 0.000 | 0.002 | 0.000 | 0.000 | 1.633 | 0.000 | 1590 | 21 |
| 21.6 | 0.085 | 0.000 | 0.009 | 0.003 | 0.001 | 0.001 | 0.000 | 0.002 | 0.001 | 0.000 | 1.445 | 0.000 | 1540 | 20 |
| 21.8 | 0.038 | 0.000 | 0.004 | 0.001 | 0.000 | 0.000 | 0.000 | 0.003 | 0.001 | 0.000 | 0.954 | 0.000 | 1120 | 14.4 |
| 22.0 | 0.005 | 0.000 | 0.001 | 0.000 | 0.000 | 0.000 | 0.000 | 0.002 | 0.000 | 0.000 | 0.467 | 0.000 | 616 | 7.87 |
| 22.2 | 0.000 | 0.000 | 0.000 | 0.000 | 0.000 | 0.000 | 0.000 | 0.000 | 0.000 | 0.000 | 0.074 | 0.000 | 240 | 3.05 |
| 22.4 | 0.000 | 0.000 | 0.000 | 0.000 | 0.000 | 0.000 | 0.000 | 0.000 | 0.000 | 0.000 | 0.002 | 0.000 | 59.8 | 0.757 |

The peaks at 1.5 keV are below. A peak's place in LAK is the energy that has the same share of the electrons above it.

| Phase | Binding energy (eV) | In LAK (eV) | Height (b/eV per atom) | Made of |
| --- | --- | --- | --- | --- |
| S2 | 2.5 ± <0.1 | 2.5 | 259 | Cl p 67%, S p 24% |
| S2 | 7.8 ± 0.1 | 7.7 | 46.2 | Al s 56%, O p 22%, S s 11% |
| S2 | 11.7 ± 0.2 | 11.9 | 338 | S s 96% |
| S2 | 15.1 ± 0.2 | 15.3 | 472 | Cl s 99% |
| S2 | 21.5 ± 0.2 | 21.7 | 1630 | Ca p 92% |

### Al2O3, a competing phase

In r²SCAN, on a 8×7×6 mesh, the highest filled level is at 6.6348 eV. The settings and the last cycles are below, and then, as a sample of VASP's projections, those of the highest filled band at the first k-point. The atoms are 6 O, 4 Al, in that order.

```
ENCUT = 500
ISMEAR = 0
SIGMA = 0.03
METAGGA = R2SCAN
LORBIT = 1
RWIGS = 0.85 1.21

       N       E                     dE             d eps       ncg     rms          rms(c)
DAV:   5    -0.963256094242E+02    0.21427E-03   -0.31832E-03 18360   0.419E-01    0.255E-02
DAV:   6    -0.963256085945E+02    0.82968E-06   -0.63570E-05 13800   0.721E-02
   1 F= -.96325609E+02 E0= -.96325609E+02  d E =-.528776E-11

band    24 # energy    6.63478421 # occ.  1.99999999
ion      s     py     pz     px    dxy    dyz    dz2    dxz  x2-y2    tot
    1  0.000  0.000  0.124  0.000  0.000  0.000  0.000  0.000  0.000  0.124
    2  0.000  0.000  0.124  0.000  0.000  0.000  0.000  0.000  0.000  0.124
    3  0.000  0.000  0.124  0.000  0.000  0.000  0.000  0.000  0.000  0.124
    4  0.000  0.000  0.124  0.000  0.000  0.000  0.000  0.000  0.000  0.124
    5  0.000  0.000  0.124  0.000  0.000  0.000  0.000  0.000  0.000  0.124
    6  0.000  0.000  0.124  0.000  0.000  0.000  0.000  0.000  0.000  0.124
    7  0.003  0.000  0.007  0.000  0.000  0.000  0.002  0.000  0.000  0.012
    8  0.003  0.000  0.007  0.000  0.000  0.000  0.002  0.000  0.000  0.012
    9  0.003  0.000  0.007  0.000  0.000  0.000  0.002  0.000  0.000  0.012
   10  0.003  0.000  0.007  0.000  0.000  0.000  0.002  0.000  0.000  0.012
tot    0.012  0.001  0.770  0.001  0.000  0.000  0.009  0.000  0.000  0.793
```

In LAK, on a 8×7×6 mesh, the highest filled level is at 6.7392 eV. The settings and the last cycles are below, and then, as a sample of VASP's projections, those of the highest filled band at the first k-point. The atoms are 6 O, 4 Al, in that order.

```
ENCUT = 500
ISMEAR = 0
SIGMA = 0.03
METAGGA = LAK
LORBIT = 1
RWIGS = 0.85 1.21

       N       E                     dE             d eps       ncg     rms          rms(c)
DAV:   7    -0.727566407725E+02   -0.32628E-04   -0.38656E-05 12968   0.741E-02    0.789E-03
DAV:   8    -0.727566450883E+02   -0.43157E-05   -0.10466E-05 10200   0.249E-02
   1 F= -.72756645E+02 E0= -.72756645E+02  d E =-.962828E-13

band    24 # energy    6.73917515 # occ.  2.00000000
ion      s     py     pz     px    dxy    dyz    dz2    dxz  x2-y2    tot
    1  0.000  0.000  0.123  0.000  0.000  0.000  0.000  0.000  0.000  0.123
    2  0.000  0.000  0.123  0.000  0.000  0.000  0.000  0.000  0.000  0.123
    3  0.000  0.000  0.123  0.000  0.000  0.000  0.000  0.000  0.000  0.123
    4  0.000  0.000  0.124  0.000  0.000  0.000  0.000  0.000  0.000  0.124
    5  0.000  0.000  0.124  0.000  0.000  0.000  0.000  0.000  0.000  0.124
    6  0.000  0.000  0.123  0.000  0.000  0.000  0.000  0.000  0.000  0.123
    7  0.003  0.000  0.007  0.000  0.000  0.000  0.002  0.000  0.000  0.012
    8  0.003  0.000  0.007  0.000  0.000  0.000  0.002  0.000  0.000  0.012
    9  0.003  0.000  0.007  0.000  0.000  0.000  0.002  0.000  0.000  0.012
   10  0.003  0.000  0.007  0.000  0.000  0.000  0.002  0.000  0.000  0.012
tot    0.013  0.001  0.766  0.001  0.000  0.000  0.009  0.000  0.000  0.790
```

The filled states of r²SCAN, per eV and atom, summed from VASP's projections with a Gaussian of standard deviation 0.15 eV, and the two spectra in barns per eV and atom, are below. Rows with next to no filled states are left out.

| Binding energy (eV) | O s | O p | Al s | Al p | Al d | At 1.5 keV | At 6 keV |
| --- | --- | --- | --- | --- | --- | --- | --- |
| -0.2 | 0.000 | 0.016 | 0.000 | 0.000 | 0.000 | 6.09 | 0.0384 |
| 0.0 | 0.000 | 0.134 | 0.001 | 0.004 | 0.005 | 17.9 | 0.114 |
| 0.2 | 0.000 | 0.409 | 0.003 | 0.014 | 0.015 | 34.6 | 0.223 |
| 0.4 | 0.001 | 0.580 | 0.004 | 0.020 | 0.024 | 47.9 | 0.309 |
| 0.6 | 0.001 | 0.589 | 0.003 | 0.021 | 0.028 | 52.9 | 0.34 |
| 0.8 | 0.002 | 0.565 | 0.002 | 0.020 | 0.032 | 52.7 | 0.338 |
| 1.0 | 0.002 | 0.512 | 0.003 | 0.018 | 0.035 | 52.7 | 0.344 |
| 1.2 | 0.002 | 0.568 | 0.004 | 0.025 | 0.046 | 56.1 | 0.377 |
| 1.4 | 0.002 | 0.660 | 0.005 | 0.036 | 0.055 | 59.4 | 0.416 |
| 1.6 | 0.003 | 0.559 | 0.005 | 0.038 | 0.043 | 58.2 | 0.437 |
| 1.8 | 0.003 | 0.468 | 0.007 | 0.037 | 0.035 | 54.7 | 0.453 |
| 2.0 | 0.003 | 0.422 | 0.009 | 0.039 | 0.030 | 53.5 | 0.492 |
| 2.2 | 0.004 | 0.428 | 0.012 | 0.048 | 0.025 | 54.1 | 0.542 |
| 2.4 | 0.004 | 0.406 | 0.014 | 0.050 | 0.021 | 52.5 | 0.564 |
| 2.6 | 0.004 | 0.312 | 0.014 | 0.039 | 0.016 | 47.1 | 0.541 |
| 2.8 | 0.004 | 0.250 | 0.013 | 0.032 | 0.013 | 41 | 0.496 |
| 3.0 | 0.004 | 0.215 | 0.011 | 0.028 | 0.012 | 37 | 0.463 |
| 3.2 | 0.006 | 0.208 | 0.011 | 0.028 | 0.012 | 35.4 | 0.452 |
| 3.4 | 0.006 | 0.199 | 0.010 | 0.029 | 0.012 | 34.8 | 0.446 |
| 3.6 | 0.006 | 0.183 | 0.008 | 0.028 | 0.011 | 35.5 | 0.455 |
| 3.8 | 0.007 | 0.204 | 0.010 | 0.032 | 0.012 | 39.3 | 0.507 |
| 4.0 | 0.008 | 0.259 | 0.014 | 0.043 | 0.016 | 44.1 | 0.57 |
| 4.2 | 0.008 | 0.279 | 0.015 | 0.049 | 0.017 | 44.2 | 0.565 |
| 4.4 | 0.005 | 0.207 | 0.010 | 0.038 | 0.012 | 38.7 | 0.489 |
| 4.6 | 0.004 | 0.167 | 0.008 | 0.034 | 0.010 | 35.2 | 0.459 |
| 4.8 | 0.005 | 0.175 | 0.013 | 0.038 | 0.009 | 39 | 0.559 |
| 5.0 | 0.008 | 0.215 | 0.023 | 0.044 | 0.012 | 46.6 | 0.738 |
| 5.2 | 0.009 | 0.210 | 0.030 | 0.039 | 0.012 | 52 | 0.901 |
| 5.4 | 0.008 | 0.162 | 0.035 | 0.024 | 0.009 | 56.3 | 1.06 |
| 5.6 | 0.008 | 0.186 | 0.048 | 0.026 | 0.010 | 64.8 | 1.3 |
| 5.8 | 0.008 | 0.230 | 0.065 | 0.031 | 0.012 | 75.3 | 1.56 |
| 6.0 | 0.008 | 0.237 | 0.074 | 0.030 | 0.011 | 80 | 1.69 |
| 6.2 | 0.006 | 0.220 | 0.074 | 0.027 | 0.010 | 72.9 | 1.56 |
| 6.4 | 0.003 | 0.143 | 0.051 | 0.016 | 0.006 | 54.6 | 1.19 |
| 6.6 | 0.001 | 0.074 | 0.030 | 0.007 | 0.003 | 33.3 | 0.74 |
| 6.8 | 0.000 | 0.029 | 0.013 | 0.002 | 0.001 | 16.5 | 0.376 |
| 7.0 | 0.000 | 0.007 | 0.003 | 0.000 | 0.000 | 6.38 | 0.149 |
| 7.2 | 0.000 | 0.001 | 0.000 | 0.000 | 0.000 | 1.79 | 0.0424 |
| 16.8 | 0.001 | 0.000 | 0.000 | 0.000 | 0.000 | 31.3 | 0.611 |
| 17.0 | 0.032 | 0.000 | 0.000 | 0.001 | 0.002 | 135 | 2.64 |
| 17.2 | 0.280 | 0.000 | 0.002 | 0.008 | 0.015 | 350 | 6.84 |
| 17.4 | 0.641 | 0.000 | 0.006 | 0.021 | 0.030 | 580 | 11.3 |
| 17.6 | 0.687 | 0.001 | 0.008 | 0.030 | 0.026 | 680 | 13.3 |
| 17.8 | 0.588 | 0.001 | 0.008 | 0.035 | 0.015 | 632 | 12.3 |
| 18.0 | 0.463 | 0.001 | 0.008 | 0.032 | 0.008 | 510 | 9.97 |
| 18.2 | 0.311 | 0.001 | 0.009 | 0.022 | 0.004 | 376 | 7.35 |
| 18.4 | 0.207 | 0.001 | 0.008 | 0.014 | 0.003 | 272 | 5.35 |
| 18.6 | 0.171 | 0.001 | 0.010 | 0.011 | 0.002 | 221 | 4.35 |
| 18.8 | 0.177 | 0.001 | 0.013 | 0.010 | 0.002 | 205 | 4.07 |
| 19.0 | 0.177 | 0.001 | 0.016 | 0.009 | 0.002 | 195 | 3.88 |
| 19.2 | 0.149 | 0.001 | 0.016 | 0.006 | 0.001 | 172 | 3.44 |
| 19.4 | 0.115 | 0.001 | 0.014 | 0.004 | 0.001 | 141 | 2.83 |
| 19.6 | 0.090 | 0.000 | 0.012 | 0.003 | 0.000 | 110 | 2.22 |
| 19.8 | 0.067 | 0.000 | 0.010 | 0.002 | 0.000 | 82.1 | 1.67 |
| 20.0 | 0.046 | 0.000 | 0.008 | 0.001 | 0.000 | 55 | 1.12 |
| 20.2 | 0.020 | 0.000 | 0.004 | 0.000 | 0.000 | 29.7 | 0.607 |
| 20.4 | 0.004 | 0.000 | 0.001 | 0.000 | 0.000 | 11.6 | 0.237 |

The peaks at 1.5 keV are below. A peak's place in LAK is the energy that has the same share of the electrons above it.

| Phase | Binding energy (eV) | In LAK (eV) | Height (b/eV per atom) | Made of |
| --- | --- | --- | --- | --- |
| Al2O3 | 1.4 ± <0.1 | 1.4 | 59.4 | O p 81% |
| Al2O3 | 4.1 ± <0.1 | 4.1 | 45.1 | O p 45%, Al s 20%, O s 19%, Al p 16% |
| Al2O3 | 6.0 ± 0.1 | 5.9 | 80 | Al s 61%, O p 23%, O s 10% |
| Al2O3 | 17.6 ± 0.5 | 18.1 | 680 | O s 99% |

### CaCl2, a competing phase

In r²SCAN, on a 4×4×2 mesh, the highest filled level is at 1.4605 eV. The settings and the last cycles are below, and then, as a sample of VASP's projections, those of the highest filled band at the first k-point. The atoms are 16 Cl, 8 Ca, in that order.

```
ENCUT = 500
ISMEAR = 0
SIGMA = 0.03
METAGGA = R2SCAN
LORBIT = 1
RWIGS = 1.1 1.45

       N       E                     dE             d eps       ncg     rms          rms(c)
DAV:   5    -0.257771214900E+03   -0.21211E-03   -0.17797E-03  7288   0.210E-01    0.719E-02
DAV:   6    -0.257771216801E+03   -0.19009E-05   -0.24752E-05  3312   0.504E-02
   1 F= -.25777122E+03 E0= -.25777122E+03  d E =-.553599E-13

band    96 # energy    1.46051326 # occ.  2.00000000
ion      s     py     pz     px    dxy    dyz    dz2    dxz  x2-y2    tot
    1  0.000  0.000  0.015  0.000  0.000  0.000  0.000  0.000  0.000  0.015
    2  0.000  0.000  0.015  0.000  0.000  0.000  0.000  0.000  0.000  0.015
    3  0.000  0.000  0.015  0.000  0.000  0.000  0.000  0.000  0.000  0.015
    4  0.000  0.000  0.015  0.000  0.000  0.000  0.000  0.000  0.000  0.015
    5  0.000  0.000  0.015  0.000  0.000  0.000  0.000  0.000  0.000  0.015
    6  0.000  0.000  0.015  0.000  0.000  0.000  0.000  0.000  0.000  0.015
    7  0.000  0.000  0.015  0.000  0.000  0.000  0.000  0.000  0.000  0.015
    8  0.000  0.000  0.015  0.000  0.000  0.000  0.000  0.000  0.000  0.015
    9  0.000  0.004  0.062  0.000  0.000  0.000  0.000  0.000  0.000  0.066
   10  0.000  0.004  0.062  0.000  0.000  0.000  0.000  0.000  0.000  0.066
   11  0.000  0.004  0.062  0.000  0.000  0.000  0.000  0.000  0.000  0.066
   12  0.000  0.004  0.062  0.000  0.000  0.000  0.000  0.000  0.000  0.066
   13  0.000  0.004  0.062  0.000  0.000  0.000  0.000  0.000  0.000  0.066
   14  0.000  0.004  0.062  0.000  0.000  0.000  0.000  0.000  0.000  0.066
   15  0.000  0.004  0.062  0.000  0.000  0.000  0.000  0.000  0.000  0.066
   16  0.000  0.004  0.062  0.000  0.000  0.000  0.000  0.000  0.000  0.066
   17  0.000  0.000  0.001  0.000  0.000  0.000  0.000  0.000  0.000  0.001
   18  0.000  0.000  0.001  0.000  0.000  0.000  0.000  0.000  0.000  0.001
   19  0.000  0.000  0.001  0.000  0.000  0.000  0.000  0.000  0.000  0.001
   20  0.000  0.000  0.001  0.000  0.000  0.000  0.000  0.000  0.000  0.001
   21  0.000  0.000  0.001  0.000  0.000  0.000  0.000  0.000  0.000  0.001
   22  0.000  0.000  0.001  0.000  0.000  0.000  0.000  0.000  0.000  0.001
   23  0.000  0.000  0.001  0.000  0.000  0.000  0.000  0.000  0.000  0.001
   24  0.000  0.000  0.001  0.000  0.000  0.000  0.000  0.000  0.000  0.001
tot    0.003  0.031  0.624  0.004  0.000  0.000  0.000  0.003  0.001  0.667
```

In LAK, on a 4×4×2 mesh, the highest filled level is at 1.4252 eV. The settings and the last cycles are below, and then, as a sample of VASP's projections, those of the highest filled band at the first k-point. The atoms are 16 Cl, 8 Ca, in that order.

```
ENCUT = 500
ISMEAR = 0
SIGMA = 0.03
METAGGA = LAK
LORBIT = 1
RWIGS = 1.1 1.45

       N       E                     dE             d eps       ncg     rms          rms(c)
DAV:   6    -0.788454542279E+02   -0.59343E-04   -0.34292E-04  5984   0.101E-01    0.176E-01
DAV:   7    -0.788454398084E+02    0.14419E-04   -0.34033E-05  3312   0.457E-02
   1 F= -.78845440E+02 E0= -.78845440E+02  d E =-.844825E-31

band    96 # energy    1.42522900 # occ.  2.00000000
ion      s     py     pz     px    dxy    dyz    dz2    dxz  x2-y2    tot
    1  0.000  0.000  0.015  0.000  0.000  0.000  0.000  0.000  0.000  0.015
    2  0.000  0.000  0.015  0.000  0.000  0.000  0.000  0.000  0.000  0.015
    3  0.000  0.000  0.015  0.000  0.000  0.000  0.000  0.000  0.000  0.015
    4  0.000  0.000  0.015  0.000  0.000  0.000  0.000  0.000  0.000  0.015
    5  0.000  0.000  0.015  0.000  0.000  0.000  0.000  0.000  0.000  0.015
    6  0.000  0.000  0.015  0.000  0.000  0.000  0.000  0.000  0.000  0.015
    7  0.000  0.000  0.015  0.000  0.000  0.000  0.000  0.000  0.000  0.015
    8  0.000  0.000  0.015  0.000  0.000  0.000  0.000  0.000  0.000  0.015
    9  0.000  0.004  0.062  0.000  0.000  0.000  0.000  0.000  0.000  0.067
   10  0.000  0.004  0.062  0.000  0.000  0.000  0.000  0.000  0.000  0.067
   11  0.000  0.004  0.062  0.000  0.000  0.000  0.000  0.000  0.000  0.067
   12  0.000  0.004  0.062  0.000  0.000  0.000  0.000  0.000  0.000  0.067
   13  0.000  0.004  0.062  0.000  0.000  0.000  0.000  0.000  0.000  0.067
   14  0.000  0.004  0.062  0.000  0.000  0.000  0.000  0.000  0.000  0.067
   15  0.000  0.004  0.062  0.000  0.000  0.000  0.000  0.000  0.000  0.067
   16  0.000  0.004  0.062  0.000  0.000  0.000  0.000  0.000  0.000  0.067
   17  0.000  0.000  0.001  0.000  0.000  0.000  0.000  0.000  0.000  0.001
   18  0.000  0.000  0.001  0.000  0.000  0.000  0.000  0.000  0.000  0.001
   19  0.000  0.000  0.001  0.000  0.000  0.000  0.000  0.000  0.000  0.001
   20  0.000  0.000  0.001  0.000  0.000  0.000  0.000  0.000  0.000  0.001
   21  0.000  0.000  0.001  0.000  0.000  0.000  0.000  0.000  0.000  0.001
   22  0.000  0.000  0.001  0.000  0.000  0.000  0.000  0.000  0.000  0.001
   23  0.000  0.000  0.001  0.000  0.000  0.000  0.000  0.000  0.000  0.001
   24  0.000  0.000  0.001  0.000  0.000  0.000  0.000  0.000  0.000  0.001
tot    0.003  0.034  0.620  0.004  0.000  0.000  0.000  0.003  0.001  0.665
```

The filled states of r²SCAN, per eV and atom, summed from VASP's projections with a Gaussian of standard deviation 0.15 eV, and the two spectra in barns per eV and atom, are below. Rows with next to no filled states are left out.

| Binding energy (eV) | Cl s | Cl p | Ca s | Ca p | Ca d | At 1.5 keV | At 6 keV |
| --- | --- | --- | --- | --- | --- | --- | --- |
| -0.4 | 0.000 | 0.004 | 0.000 | 0.000 | 0.000 | 37.2 | 0.386 |
| -0.2 | 0.000 | 0.112 | 0.000 | 0.001 | 0.002 | 135 | 1.4 |
| 0.0 | 0.000 | 0.606 | 0.001 | 0.003 | 0.009 | 298 | 3.1 |
| 0.2 | 0.001 | 0.968 | 0.001 | 0.006 | 0.016 | 448 | 4.68 |
| 0.4 | 0.002 | 0.982 | 0.001 | 0.008 | 0.024 | 539 | 5.64 |
| 0.6 | 0.002 | 1.166 | 0.002 | 0.013 | 0.042 | 587 | 6.17 |
| 0.8 | 0.002 | 1.173 | 0.003 | 0.016 | 0.049 | 576 | 6.09 |
| 1.0 | 0.002 | 0.915 | 0.004 | 0.015 | 0.037 | 505 | 5.39 |
| 1.2 | 0.003 | 0.710 | 0.004 | 0.013 | 0.027 | 426 | 4.62 |
| 1.4 | 0.004 | 0.677 | 0.005 | 0.013 | 0.027 | 381 | 4.2 |
| 1.6 | 0.004 | 0.630 | 0.006 | 0.013 | 0.025 | 364 | 4.07 |
| 1.8 | 0.004 | 0.628 | 0.007 | 0.015 | 0.025 | 370 | 4.17 |
| 2.0 | 0.004 | 0.724 | 0.009 | 0.020 | 0.027 | 384 | 4.37 |
| 2.2 | 0.004 | 0.702 | 0.013 | 0.020 | 0.023 | 373 | 4.33 |
| 2.4 | 0.003 | 0.588 | 0.017 | 0.014 | 0.018 | 325 | 3.88 |
| 2.6 | 0.002 | 0.446 | 0.018 | 0.008 | 0.013 | 248 | 3.05 |
| 2.8 | 0.001 | 0.263 | 0.013 | 0.004 | 0.007 | 158 | 1.98 |
| 3.0 | 0.000 | 0.091 | 0.005 | 0.002 | 0.002 | 76.6 | 0.973 |
| 3.2 | 0.000 | 0.012 | 0.001 | 0.000 | 0.000 | 26.1 | 0.333 |
| 12.6 | 0.007 | 0.000 | 0.000 | 0.000 | 0.000 | 160 | 5.76 |
| 12.8 | 0.181 | 0.000 | 0.000 | 0.002 | 0.001 | 560 | 20.1 |
| 13.0 | 0.956 | 0.000 | 0.001 | 0.013 | 0.004 | 1150 | 41.3 |
| 13.2 | 1.290 | 0.000 | 0.002 | 0.018 | 0.005 | 1500 | 53.9 |
| 13.4 | 0.992 | 0.000 | 0.001 | 0.015 | 0.004 | 1420 | 50.8 |
| 13.6 | 0.786 | 0.000 | 0.002 | 0.014 | 0.002 | 1100 | 39.5 |
| 13.8 | 0.485 | 0.000 | 0.003 | 0.009 | 0.001 | 720 | 25.8 |
| 14.0 | 0.197 | 0.000 | 0.002 | 0.003 | 0.000 | 370 | 13.3 |
| 14.2 | 0.033 | 0.000 | 0.000 | 0.000 | 0.000 | 137 | 4.91 |
| 14.4 | 0.001 | 0.000 | 0.000 | 0.000 | 0.000 | 33.5 | 1.2 |
| 19.6 | 0.000 | 0.000 | 0.000 | 0.038 | 0.000 | 604 | 7.56 |
| 19.8 | 0.002 | 0.000 | 0.000 | 0.981 | 0.000 | 1890 | 23.7 |
| 20.0 | 0.012 | 0.001 | 0.000 | 4.420 | 0.000 | 3220 | 40.3 |
| 20.2 | 0.012 | 0.001 | 0.000 | 3.531 | 0.000 | 2980 | 37.3 |
| 20.4 | 0.002 | 0.000 | 0.000 | 0.504 | 0.000 | 1490 | 18.7 |
| 20.6 | 0.000 | 0.000 | 0.000 | 0.013 | 0.000 | 408 | 5.12 |

The peaks at 1.5 keV are below. A peak's place in LAK is the energy that has the same share of the electrons above it.

| Phase | Binding energy (eV) | In LAK (eV) | Height (b/eV per atom) | Made of |
| --- | --- | --- | --- | --- |
| CaCl2 | 0.7 ± <0.1 | 0.7 | 591 | Cl p 97% |
| CaCl2 | 13.3 ± 0.2 | 13.5 | 1500 | Cl s 99% |
| CaCl2 | 20.1 ± 0.2 | 20.3 | 3340 | Ca p 100% |

### CaAl2S4, a competing phase

In r²SCAN, on a 3×3×3 mesh, the highest filled level is at 3.6970 eV. The settings and the last cycles are below, and then, as a sample of VASP's projections, those of the highest filled band at the first k-point. The atoms are 16 Al, 32 S, 8 Ca, in that order.

```
ENCUT = 500
ISMEAR = 0
SIGMA = 0.03
METAGGA = R2SCAN
LORBIT = 1
RWIGS = 1.21 1.1 1.45

       N       E                     dE             d eps       ncg     rms          rms(c)
DAV:   6    -0.551591734694E+03   -0.14242E-03   -0.11349E-04  3144   0.401E-02    0.892E-02
DAV:   7    -0.551591700294E+03    0.34399E-04   -0.32320E-05  2760   0.413E-02
   1 F= -.55159170E+03 E0= -.55159170E+03  d E =-.833142E-27

band   160 # energy    3.56898416 # occ.  2.00000000
ion      s     py     pz     px    dxy    dyz    dz2    dxz  x2-y2    tot
    1  0.000  0.000  0.001  0.000  0.000  0.000  0.000  0.002  0.000  0.003
    2  0.000  0.000  0.001  0.000  0.000  0.000  0.000  0.002  0.000  0.003
    3  0.000  0.000  0.001  0.000  0.000  0.000  0.000  0.002  0.000  0.003
    4  0.000  0.000  0.001  0.000  0.000  0.000  0.000  0.002  0.000  0.003
    5  0.000  0.000  0.001  0.000  0.000  0.000  0.000  0.002  0.000  0.003
    6  0.000  0.000  0.001  0.000  0.000  0.000  0.000  0.002  0.000  0.003
    7  0.000  0.000  0.001  0.000  0.000  0.000  0.000  0.002  0.000  0.003
    8  0.000  0.000  0.001  0.000  0.000  0.000  0.000  0.002  0.000  0.003
    9  0.000  0.000  0.000  0.000  0.000  0.001  0.000  0.001  0.000  0.002
   10  0.000  0.000  0.000  0.000  0.000  0.001  0.000  0.001  0.000  0.002
   11  0.000  0.000  0.000  0.000  0.000  0.001  0.000  0.001  0.000  0.002
   12  0.000  0.000  0.000  0.000  0.000  0.001  0.000  0.001  0.000  0.002
   13  0.000  0.000  0.000  0.000  0.000  0.001  0.000  0.001  0.000  0.002
   14  0.000  0.000  0.000  0.000  0.000  0.001  0.000  0.001  0.000  0.002
   15  0.000  0.000  0.000  0.000  0.000  0.001  0.000  0.001  0.000  0.002
   16  0.000  0.000  0.000  0.000  0.000  0.001  0.000  0.001  0.000  0.002
   17  0.000  0.000  0.015  0.000  0.000  0.000  0.000  0.000  0.000  0.015
   18  0.000  0.000  0.015  0.000  0.000  0.000  0.000  0.000  0.000  0.015
   19  0.000  0.000  0.015  0.000  0.000  0.000  0.000  0.000  0.000  0.015
   20  0.000  0.000  0.015  0.000  0.000  0.000  0.000  0.000  0.000  0.015
   21  0.000  0.000  0.015  0.000  0.000  0.000  0.000  0.000  0.000  0.015
   22  0.000  0.000  0.015  0.000  0.000  0.000  0.000  0.000  0.000  0.015
   23  0.000  0.000  0.015  0.000  0.000  0.000  0.000  0.000  0.000  0.015
   24  0.000  0.000  0.015  0.000  0.000  0.000  0.000  0.000  0.000  0.015
   25  0.000  0.000  0.024  0.000  0.000  0.000  0.000  0.000  0.000  0.025
   26  0.000  0.000  0.024  0.000  0.000  0.000  0.000  0.000  0.000  0.025
   27  0.000  0.000  0.024  0.000  0.000  0.000  0.000  0.000  0.000  0.025
   28  0.000  0.000  0.024  0.000  0.000  0.000  0.000  0.000  0.000  0.025
   29  0.000  0.000  0.024  0.000  0.000  0.000  0.000  0.000  0.000  0.025
   30  0.000  0.000  0.024  0.000  0.000  0.000  0.000  0.000  0.000  0.025
   31  0.000  0.000  0.024  0.000  0.000  0.000  0.000  0.000  0.000  0.025
   32  0.000  0.000  0.024  0.000  0.000  0.000  0.000  0.000  0.000  0.025
   33  0.000  0.000  0.020  0.000  0.000  0.000  0.000  0.000  0.000  0.021
   34  0.000  0.000  0.020  0.000  0.000  0.000  0.000  0.000  0.000  0.021
   35  0.000  0.000  0.020  0.000  0.000  0.000  0.000  0.000  0.000  0.021
   36  0.000  0.000  0.020  0.000  0.000  0.000  0.000  0.000  0.000  0.021
   37  0.000  0.000  0.020  0.000  0.000  0.000  0.000  0.000  0.000  0.021
   38  0.000  0.000  0.020  0.000  0.000  0.000  0.000  0.000  0.000  0.021
   39  0.000  0.000  0.020  0.000  0.000  0.000  0.000  0.000  0.000  0.021
   40  0.000  0.000  0.020  0.000  0.000  0.000  0.000  0.000  0.000  0.021
   41  0.000  0.000  0.009  0.000  0.000  0.000  0.000  0.000  0.000  0.009
   42  0.000  0.000  0.009  0.000  0.000  0.000  0.000  0.000  0.000  0.009
   43  0.000  0.000  0.009  0.000  0.000  0.000  0.000  0.000  0.000  0.009
   44  0.000  0.000  0.009  0.000  0.000  0.000  0.000  0.000  0.000  0.009
   45  0.000  0.000  0.009  0.000  0.000  0.000  0.000  0.000  0.000  0.009
   46  0.000  0.000  0.009  0.000  0.000  0.000  0.000  0.000  0.000  0.009
   47  0.000  0.000  0.009  0.000  0.000  0.000  0.000  0.000  0.000  0.009
   48  0.000  0.000  0.009  0.000  0.000  0.000  0.000  0.000  0.000  0.009
   49  0.000  0.000  0.001  0.000  0.000  0.000  0.000  0.000  0.000  0.001
   50  0.000  0.000  0.001  0.000  0.000  0.000  0.000  0.000  0.000  0.001
   51  0.000  0.000  0.001  0.000  0.000  0.000  0.000  0.000  0.000  0.001
   52  0.000  0.000  0.001  0.000  0.000  0.000  0.000  0.000  0.000  0.001
   53  0.000  0.000  0.001  0.000  0.000  0.000  0.000  0.000  0.000  0.001
   54  0.000  0.000  0.001  0.000  0.000  0.000  0.000  0.000  0.000  0.001
   55  0.000  0.000  0.001  0.000  0.000  0.000  0.000  0.000  0.000  0.002
   56  0.000  0.000  0.001  0.000  0.000  0.000  0.000  0.000  0.000  0.002
tot    0.004  0.001  0.567  0.001  0.003  0.011  0.001  0.017  0.001  0.605
```

In LAK, on a 3×3×3 mesh, the highest filled level is at 3.6840 eV. The settings and the last cycles are below, and then, as a sample of VASP's projections, those of the highest filled band at the first k-point. The atoms are 16 Al, 32 S, 8 Ca, in that order.

```
ENCUT = 500
ISMEAR = 0
SIGMA = 0.03
METAGGA = LAK
LORBIT = 1
RWIGS = 1.21 1.1 1.45

       N       E                     dE             d eps       ncg     rms          rms(c)
DAV:   7    -0.226912104087E+03   -0.23099E-03   -0.38234E-04  3984   0.601E-02    0.192E-02
DAV:   8    -0.226912083552E+03    0.20535E-04   -0.21226E-05  2744   0.226E-02
   1 F= -.22691208E+03 E0= -.22691208E+03  d E =-.497810E-26

band   160 # energy    3.56355622 # occ.  2.00000000
ion      s     py     pz     px    dxy    dyz    dz2    dxz  x2-y2    tot
    1  0.000  0.000  0.001  0.000  0.000  0.000  0.000  0.002  0.000  0.003
    2  0.000  0.000  0.001  0.000  0.000  0.000  0.000  0.002  0.000  0.003
    3  0.000  0.000  0.001  0.000  0.000  0.000  0.000  0.002  0.000  0.003
    4  0.000  0.000  0.001  0.000  0.000  0.000  0.000  0.002  0.000  0.003
    5  0.000  0.000  0.001  0.000  0.000  0.000  0.000  0.002  0.000  0.003
    6  0.000  0.000  0.001  0.000  0.000  0.000  0.000  0.002  0.000  0.003
    7  0.000  0.000  0.001  0.000  0.000  0.000  0.000  0.002  0.000  0.003
    8  0.000  0.000  0.001  0.000  0.000  0.000  0.000  0.002  0.000  0.003
    9  0.000  0.000  0.000  0.000  0.000  0.001  0.000  0.001  0.000  0.002
   10  0.000  0.000  0.000  0.000  0.000  0.001  0.000  0.001  0.000  0.002
   11  0.000  0.000  0.000  0.000  0.000  0.001  0.000  0.001  0.000  0.002
   12  0.000  0.000  0.000  0.000  0.000  0.001  0.000  0.001  0.000  0.002
   13  0.000  0.000  0.000  0.000  0.000  0.001  0.000  0.001  0.000  0.002
   14  0.000  0.000  0.000  0.000  0.000  0.001  0.000  0.001  0.000  0.002
   15  0.000  0.000  0.000  0.000  0.000  0.001  0.000  0.001  0.000  0.002
   16  0.000  0.000  0.000  0.000  0.000  0.001  0.000  0.001  0.000  0.002
   17  0.000  0.000  0.015  0.000  0.000  0.000  0.000  0.000  0.000  0.015
   18  0.000  0.000  0.015  0.000  0.000  0.000  0.000  0.000  0.000  0.015
   19  0.000  0.000  0.015  0.000  0.000  0.000  0.000  0.000  0.000  0.015
   20  0.000  0.000  0.015  0.000  0.000  0.000  0.000  0.000  0.000  0.015
   21  0.000  0.000  0.015  0.000  0.000  0.000  0.000  0.000  0.000  0.015
   22  0.000  0.000  0.015  0.000  0.000  0.000  0.000  0.000  0.000  0.015
   23  0.000  0.000  0.015  0.000  0.000  0.000  0.000  0.000  0.000  0.015
   24  0.000  0.000  0.015  0.000  0.000  0.000  0.000  0.000  0.000  0.015
   25  0.000  0.000  0.024  0.000  0.000  0.000  0.000  0.000  0.000  0.025
   26  0.000  0.000  0.024  0.000  0.000  0.000  0.000  0.000  0.000  0.025
   27  0.000  0.000  0.024  0.000  0.000  0.000  0.000  0.000  0.000  0.025
   28  0.000  0.000  0.024  0.000  0.000  0.000  0.000  0.000  0.000  0.025
   29  0.000  0.000  0.024  0.000  0.000  0.000  0.000  0.000  0.000  0.025
   30  0.000  0.000  0.024  0.000  0.000  0.000  0.000  0.000  0.000  0.025
   31  0.000  0.000  0.024  0.000  0.000  0.000  0.000  0.000  0.000  0.025
   32  0.000  0.000  0.024  0.000  0.000  0.000  0.000  0.000  0.000  0.025
   33  0.000  0.000  0.020  0.000  0.000  0.000  0.000  0.000  0.000  0.021
   34  0.000  0.000  0.020  0.000  0.000  0.000  0.000  0.000  0.000  0.021
   35  0.000  0.000  0.020  0.000  0.000  0.000  0.000  0.000  0.000  0.021
   36  0.000  0.000  0.020  0.000  0.000  0.000  0.000  0.000  0.000  0.021
   37  0.000  0.000  0.020  0.000  0.000  0.000  0.000  0.000  0.000  0.021
   38  0.000  0.000  0.020  0.000  0.000  0.000  0.000  0.000  0.000  0.021
   39  0.000  0.000  0.020  0.000  0.000  0.000  0.000  0.000  0.000  0.021
   40  0.000  0.000  0.020  0.000  0.000  0.000  0.000  0.000  0.000  0.021
   41  0.000  0.000  0.009  0.000  0.000  0.000  0.000  0.000  0.000  0.009
   42  0.000  0.000  0.009  0.000  0.000  0.000  0.000  0.000  0.000  0.009
   43  0.000  0.000  0.009  0.000  0.000  0.000  0.000  0.000  0.000  0.009
   44  0.000  0.000  0.009  0.000  0.000  0.000  0.000  0.000  0.000  0.009
   45  0.000  0.000  0.009  0.000  0.000  0.000  0.000  0.000  0.000  0.009
   46  0.000  0.000  0.009  0.000  0.000  0.000  0.000  0.000  0.000  0.009
   47  0.000  0.000  0.009  0.000  0.000  0.000  0.000  0.000  0.000  0.009
   48  0.000  0.000  0.009  0.000  0.000  0.000  0.000  0.000  0.000  0.009
   49  0.000  0.000  0.001  0.000  0.000  0.000  0.000  0.000  0.000  0.001
   50  0.000  0.000  0.001  0.000  0.000  0.000  0.000  0.000  0.000  0.001
   51  0.000  0.000  0.001  0.000  0.000  0.000  0.000  0.000  0.000  0.001
   52  0.000  0.000  0.001  0.000  0.000  0.000  0.000  0.000  0.000  0.001
   53  0.000  0.000  0.001  0.000  0.000  0.000  0.000  0.000  0.000  0.001
   54  0.000  0.000  0.001  0.000  0.000  0.000  0.000  0.000  0.000  0.001
   55  0.000  0.000  0.001  0.000  0.000  0.000  0.000  0.000  0.000  0.002
   56  0.000  0.000  0.001  0.000  0.000  0.000  0.000  0.000  0.000  0.002
tot    0.004  0.001  0.565  0.001  0.003  0.011  0.001  0.018  0.001  0.603
```

The filled states of r²SCAN, per eV and atom, summed from VASP's projections with a Gaussian of standard deviation 0.15 eV, and the two spectra in barns per eV and atom, are below. Rows with next to no filled states are left out.

| Binding energy (eV) | Al s | Al p | Al d | S s | S p | Ca s | Ca p | Ca d | At 1.5 keV | At 6 keV |
| --- | --- | --- | --- | --- | --- | --- | --- | --- | --- | --- |
| -0.2 | 0.000 | 0.000 | 0.000 | 0.000 | 0.008 | 0.000 | 0.000 | 0.000 | 17.4 | 0.182 |
| 0.0 | 0.000 | 0.002 | 0.003 | 0.001 | 0.076 | 0.000 | 0.000 | 0.002 | 55 | 0.573 |
| 0.2 | 0.001 | 0.008 | 0.010 | 0.002 | 0.265 | 0.000 | 0.001 | 0.007 | 118 | 1.23 |
| 0.4 | 0.002 | 0.017 | 0.016 | 0.004 | 0.463 | 0.000 | 0.003 | 0.013 | 182 | 1.91 |
| 0.6 | 0.003 | 0.025 | 0.018 | 0.005 | 0.543 | 0.001 | 0.004 | 0.017 | 223 | 2.36 |
| 0.8 | 0.003 | 0.032 | 0.017 | 0.006 | 0.547 | 0.001 | 0.004 | 0.018 | 238 | 2.53 |
| 1.0 | 0.004 | 0.037 | 0.016 | 0.006 | 0.530 | 0.001 | 0.004 | 0.017 | 238 | 2.55 |
| 1.2 | 0.005 | 0.040 | 0.016 | 0.007 | 0.518 | 0.001 | 0.005 | 0.015 | 228 | 2.49 |
| 1.4 | 0.005 | 0.038 | 0.014 | 0.007 | 0.457 | 0.002 | 0.005 | 0.012 | 209 | 2.33 |
| 1.6 | 0.006 | 0.034 | 0.012 | 0.007 | 0.377 | 0.002 | 0.005 | 0.009 | 185 | 2.13 |
| 1.8 | 0.007 | 0.033 | 0.010 | 0.008 | 0.331 | 0.002 | 0.005 | 0.007 | 166 | 1.98 |
| 2.0 | 0.007 | 0.034 | 0.010 | 0.008 | 0.310 | 0.003 | 0.004 | 0.005 | 151 | 1.87 |
| 2.2 | 0.007 | 0.032 | 0.009 | 0.008 | 0.267 | 0.003 | 0.003 | 0.004 | 139 | 1.76 |
| 2.4 | 0.008 | 0.034 | 0.008 | 0.008 | 0.246 | 0.003 | 0.003 | 0.003 | 129 | 1.67 |
| 2.6 | 0.009 | 0.036 | 0.007 | 0.008 | 0.231 | 0.003 | 0.002 | 0.003 | 124 | 1.63 |
| 2.8 | 0.009 | 0.037 | 0.006 | 0.008 | 0.225 | 0.004 | 0.002 | 0.003 | 122 | 1.63 |
| 3.0 | 0.010 | 0.040 | 0.006 | 0.009 | 0.234 | 0.004 | 0.002 | 0.003 | 119 | 1.62 |
| 3.2 | 0.009 | 0.037 | 0.004 | 0.008 | 0.197 | 0.003 | 0.002 | 0.002 | 112 | 1.54 |
| 3.4 | 0.010 | 0.038 | 0.003 | 0.008 | 0.189 | 0.002 | 0.002 | 0.002 | 104 | 1.46 |
| 3.6 | 0.013 | 0.034 | 0.003 | 0.008 | 0.169 | 0.001 | 0.002 | 0.002 | 94.7 | 1.39 |
| 3.8 | 0.016 | 0.024 | 0.002 | 0.009 | 0.128 | 0.001 | 0.001 | 0.001 | 85 | 1.36 |
| 4.0 | 0.020 | 0.016 | 0.001 | 0.010 | 0.099 | 0.001 | 0.001 | 0.001 | 82 | 1.48 |
| 4.2 | 0.032 | 0.014 | 0.002 | 0.015 | 0.108 | 0.001 | 0.001 | 0.001 | 88.4 | 1.75 |
| 4.4 | 0.041 | 0.010 | 0.002 | 0.019 | 0.107 | 0.001 | 0.000 | 0.001 | 97.3 | 2.05 |
| 4.6 | 0.046 | 0.007 | 0.002 | 0.021 | 0.101 | 0.001 | 0.001 | 0.001 | 105 | 2.28 |
| 4.8 | 0.059 | 0.005 | 0.002 | 0.018 | 0.106 | 0.000 | 0.001 | 0.001 | 115 | 2.51 |
| 5.0 | 0.085 | 0.006 | 0.002 | 0.017 | 0.138 | 0.000 | 0.001 | 0.001 | 120 | 2.59 |
| 5.2 | 0.078 | 0.005 | 0.001 | 0.011 | 0.120 | 0.000 | 0.000 | 0.001 | 100 | 2.15 |
| 5.4 | 0.034 | 0.002 | 0.000 | 0.004 | 0.051 | 0.000 | 0.000 | 0.001 | 59.4 | 1.26 |
| 5.6 | 0.005 | 0.000 | 0.000 | 0.000 | 0.008 | 0.000 | 0.000 | 0.000 | 23.1 | 0.488 |
| 5.8 | 0.000 | 0.000 | 0.000 | 0.000 | 0.000 | 0.000 | 0.000 | 0.000 | 5.61 | 0.118 |
| 11.0 | 0.000 | 0.000 | 0.000 | 0.004 | 0.000 | 0.000 | 0.000 | 0.000 | 54.3 | 1.85 |
| 11.2 | 0.000 | 0.003 | 0.001 | 0.071 | 0.000 | 0.000 | 0.000 | 0.000 | 197 | 6.69 |
| 11.4 | 0.001 | 0.013 | 0.005 | 0.350 | 0.002 | 0.000 | 0.001 | 0.001 | 449 | 15.3 |
| 11.6 | 0.003 | 0.026 | 0.010 | 0.672 | 0.004 | 0.000 | 0.002 | 0.001 | 677 | 23 |
| 11.8 | 0.005 | 0.028 | 0.008 | 0.661 | 0.004 | 0.000 | 0.002 | 0.001 | 718 | 24.4 |
| 12.0 | 0.009 | 0.019 | 0.005 | 0.446 | 0.004 | 0.000 | 0.002 | 0.001 | 595 | 20.2 |
| 12.2 | 0.015 | 0.012 | 0.003 | 0.329 | 0.004 | 0.000 | 0.001 | 0.000 | 443 | 15 |
| 12.4 | 0.017 | 0.006 | 0.001 | 0.216 | 0.003 | 0.000 | 0.001 | 0.000 | 340 | 11.5 |
| 12.6 | 0.024 | 0.004 | 0.001 | 0.215 | 0.004 | 0.000 | 0.001 | 0.000 | 294 | 9.91 |
| 12.8 | 0.028 | 0.003 | 0.001 | 0.221 | 0.004 | 0.000 | 0.001 | 0.000 | 263 | 8.85 |
| 13.0 | 0.021 | 0.002 | 0.000 | 0.159 | 0.003 | 0.000 | 0.001 | 0.000 | 203 | 6.82 |
| 13.2 | 0.011 | 0.001 | 0.000 | 0.082 | 0.001 | 0.000 | 0.000 | 0.000 | 122 | 4.12 |
| 13.4 | 0.003 | 0.000 | 0.000 | 0.024 | 0.000 | 0.000 | 0.000 | 0.000 | 54.6 | 1.84 |
| 13.6 | 0.000 | 0.000 | 0.000 | 0.002 | 0.000 | 0.000 | 0.000 | 0.000 | 16.8 | 0.567 |
| 20.8 | 0.000 | 0.000 | 0.000 | 0.000 | 0.000 | 0.000 | 0.001 | 0.000 | 82.6 | 1.03 |
| 21.0 | 0.000 | 0.000 | 0.000 | 0.000 | 0.000 | 0.000 | 0.054 | 0.000 | 395 | 4.92 |
| 21.2 | 0.000 | 0.000 | 0.000 | 0.000 | 0.000 | 0.000 | 0.812 | 0.000 | 1020 | 12.7 |
| 21.4 | 0.000 | 0.000 | 0.000 | 0.001 | 0.000 | 0.000 | 2.144 | 0.000 | 1440 | 17.9 |
| 21.6 | 0.000 | 0.000 | 0.000 | 0.000 | 0.000 | 0.000 | 0.993 | 0.000 | 1100 | 13.7 |
| 21.8 | 0.000 | 0.000 | 0.000 | 0.000 | 0.000 | 0.000 | 0.081 | 0.000 | 455 | 5.67 |
| 22.0 | 0.000 | 0.000 | 0.000 | 0.000 | 0.000 | 0.000 | 0.001 | 0.000 | 102 | 1.27 |

The peaks at 1.5 keV are below. A peak's place in LAK is the energy that has the same share of the electrons above it.

| Phase | Binding energy (eV) | In LAK (eV) | Height (b/eV per atom) | Made of |
| --- | --- | --- | --- | --- |
| CaAl2S4 | 0.9 ± <0.1 | 0.9 | 239 | S p 92% |
| CaAl2S4 | 5.0 ± 0.1 | 4.9 | 120 | Al s 42%, S p 40%, S s 16% |
| CaAl2S4 | 11.7 ± 0.1 | 11.8 | 725 | S s 99% |
| CaAl2S4 | 21.4 ± 0.2 | 21.6 | 1440 | Ca p 100% |

### CaS, a competing phase

In r²SCAN, on a 8×8×8 mesh, the highest filled level is at 4.2181 eV. The settings and the last cycles are below, and then, as a sample of VASP's projections, those of the highest filled band at the first k-point. The atoms are 1 S, 1 Ca, in that order.

```
ENCUT = 500
ISMEAR = 0
SIGMA = 0.03
METAGGA = R2SCAN
LORBIT = 1
RWIGS = 1.1 1.45

       N       E                     dE             d eps       ncg     rms          rms(c)
DAV:   5    -0.248968157206E+02   -0.32164E-05   -0.85562E-06  1120   0.319E-02    0.560E-03
DAV:   6    -0.248968162598E+02   -0.53919E-06   -0.67267E-07   992   0.147E-02
   1 F= -.24896816E+02 E0= -.24896816E+02  d E =-.371350E-23

band     8 # energy    4.21809929 # occ.  2.00000000
ion      s     py     pz     px    dxy    dyz    dz2    dxz  x2-y2    tot
    1  0.000  0.184  0.341  0.026  0.000  0.000  0.000  0.000  0.000  0.551
    2  0.000  0.005  0.010  0.001  0.000  0.000  0.000  0.000  0.000  0.016
tot    0.000  0.189  0.351  0.027  0.000  0.000  0.000  0.000  0.000  0.567
```

In LAK, on a 8×8×8 mesh, the highest filled level is at 4.2296 eV. The settings and the last cycles are below, and then, as a sample of VASP's projections, those of the highest filled band at the first k-point. The atoms are 1 S, 1 Ca, in that order.

```
ENCUT = 500
ISMEAR = 0
SIGMA = 0.03
METAGGA = LAK
LORBIT = 1
RWIGS = 1.1 1.45

       N       E                     dE             d eps       ncg     rms          rms(c)
DAV:   7    -0.980994276449E+01   -0.37202E-05   -0.51844E-06  1152   0.316E-02    0.888E-03
DAV:   8    -0.980994300461E+01   -0.24012E-06   -0.54224E-07   848   0.900E-03
   1 F= -.98099430E+01 E0= -.98099430E+01  d E =-.994711E-42

band     8 # energy    4.22956408 # occ.  2.00000000
ion      s     py     pz     px    dxy    dyz    dz2    dxz  x2-y2    tot
    1  0.000  0.272  0.000  0.275  0.000  0.000  0.000  0.000  0.000  0.547
    2  0.000  0.008  0.000  0.008  0.000  0.000  0.000  0.000  0.000  0.016
tot    0.000  0.280  0.000  0.282  0.000  0.000  0.000  0.000  0.000  0.563
```

The filled states of r²SCAN, per eV and atom, summed from VASP's projections with a Gaussian of standard deviation 0.15 eV, and the two spectra in barns per eV and atom, are below. Rows with next to no filled states are left out.

| Binding energy (eV) | S s | S p | Ca s | Ca p | Ca d | At 1.5 keV | At 6 keV |
| --- | --- | --- | --- | --- | --- | --- | --- |
| -0.2 | 0.000 | 0.005 | 0.000 | 0.000 | 0.000 | 7.76 | 0.0758 |
| 0.0 | 0.000 | 0.036 | 0.000 | 0.001 | 0.001 | 23.1 | 0.226 |
| 0.2 | 0.000 | 0.101 | 0.000 | 0.003 | 0.005 | 52.1 | 0.515 |
| 0.4 | 0.000 | 0.192 | 0.000 | 0.007 | 0.014 | 102 | 1.01 |
| 0.6 | 0.001 | 0.359 | 0.001 | 0.014 | 0.031 | 181 | 1.81 |
| 0.8 | 0.001 | 0.625 | 0.002 | 0.026 | 0.067 | 289 | 2.9 |
| 1.0 | 0.001 | 0.990 | 0.004 | 0.037 | 0.137 | 383 | 3.87 |
| 1.2 | 0.001 | 1.078 | 0.007 | 0.043 | 0.158 | 392 | 4.02 |
| 1.4 | 0.002 | 0.609 | 0.007 | 0.032 | 0.082 | 309 | 3.28 |
| 1.6 | 0.003 | 0.390 | 0.009 | 0.029 | 0.040 | 216 | 2.42 |
| 1.8 | 0.003 | 0.284 | 0.009 | 0.024 | 0.023 | 161 | 1.96 |
| 2.0 | 0.003 | 0.196 | 0.011 | 0.016 | 0.014 | 156 | 2.09 |
| 2.2 | 0.006 | 0.392 | 0.027 | 0.033 | 0.027 | 190 | 2.72 |
| 2.4 | 0.006 | 0.463 | 0.041 | 0.032 | 0.034 | 205 | 3.07 |
| 2.6 | 0.004 | 0.312 | 0.037 | 0.014 | 0.025 | 167 | 2.62 |
| 2.8 | 0.001 | 0.155 | 0.023 | 0.004 | 0.013 | 105 | 1.73 |
| 3.0 | 0.001 | 0.080 | 0.013 | 0.001 | 0.007 | 53.9 | 0.928 |
| 3.2 | 0.000 | 0.019 | 0.003 | 0.000 | 0.002 | 22.1 | 0.39 |
| 3.4 | 0.000 | 0.002 | 0.000 | 0.000 | 0.000 | 6.44 | 0.116 |
| 10.6 | 0.011 | 0.000 | 0.000 | 0.000 | 0.000 | 167 | 5.67 |
| 10.8 | 0.241 | 0.000 | 0.000 | 0.008 | 0.003 | 537 | 18.2 |
| 11.0 | 1.070 | 0.000 | 0.003 | 0.031 | 0.015 | 983 | 33.4 |
| 11.2 | 1.132 | 0.000 | 0.007 | 0.030 | 0.015 | 1060 | 36 |
| 11.4 | 0.465 | 0.000 | 0.007 | 0.012 | 0.004 | 717 | 24.4 |
| 11.6 | 0.175 | 0.000 | 0.005 | 0.004 | 0.000 | 341 | 11.6 |
| 11.8 | 0.058 | 0.000 | 0.002 | 0.001 | 0.000 | 129 | 4.41 |
| 12.0 | 0.009 | 0.000 | 0.000 | 0.000 | 0.000 | 39.4 | 1.35 |
| 20.2 | 0.000 | 0.000 | 0.000 | 0.001 | 0.000 | 197 | 2.45 |
| 20.4 | 0.000 | 0.000 | 0.000 | 0.099 | 0.000 | 1050 | 13 |
| 20.6 | 0.001 | 0.001 | 0.000 | 1.894 | 0.000 | 3040 | 37.9 |
| 20.8 | 0.007 | 0.004 | 0.000 | 6.804 | 0.000 | 4860 | 60.6 |
| 21.0 | 0.008 | 0.003 | 0.000 | 4.768 | 0.000 | 4270 | 53.3 |
| 21.2 | 0.002 | 0.000 | 0.000 | 0.672 | 0.000 | 2070 | 25.8 |
| 21.4 | 0.000 | 0.000 | 0.000 | 0.019 | 0.000 | 554 | 6.91 |

The peaks at 1.5 keV are below. A peak's place in LAK is the energy that has the same share of the electrons above it.

| Phase | Binding energy (eV) | In LAK (eV) | Height (b/eV per atom) | Made of |
| --- | --- | --- | --- | --- |
| CaS | 1.1 ± <0.1 | 1.1 | 401 | S p 92% |
| CaS | 2.4 ± 0.1 | 2.3 | 205 | S p 75%, Ca s 14% |
| CaS | 11.1 ± 0.1 | 11.2 | 1090 | S s 98% |
| CaS | 20.9 ± 0.2 | 21.1 | 4910 | Ca p 100% |

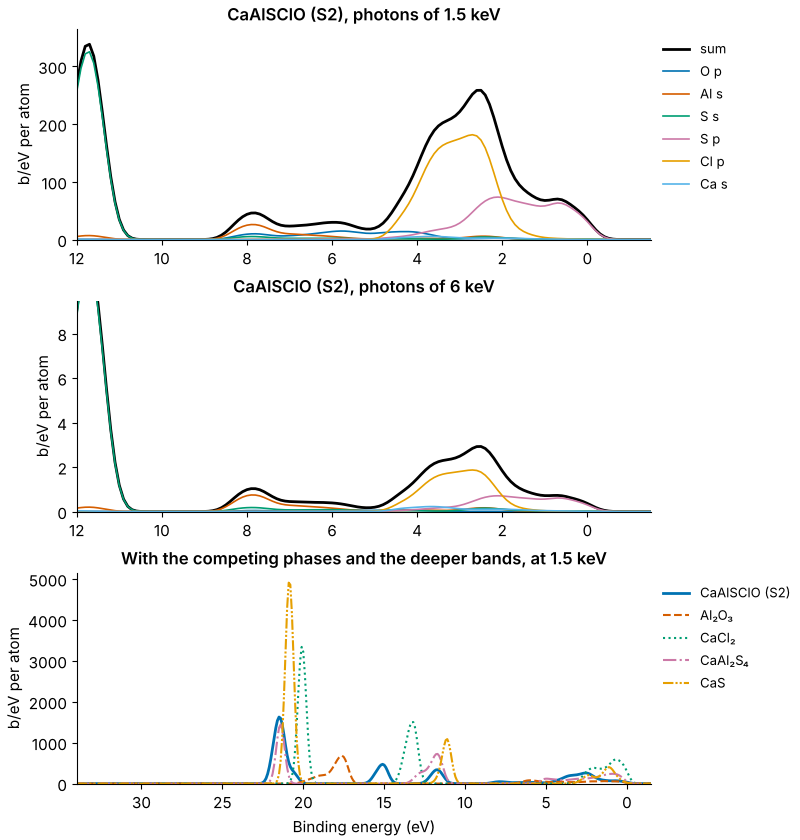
The valence photoemission of CaAlSClO (S2) in r²SCAN without spin–orbit coupling, by orbital at two photon energies, and beside its competing phases. Each crystal's energies are counted from its own valence top, or Fermi level if it has no gap, and lines are drawn 0.6 eV wide. The first two panels are scaled to the upper band, so a deeper peak may run off them.

### Wall times

Each is the whole time from the start to the converged result. Like runs can differ several times over from one machine to another.

```
VASP, r²SCAN, valence states, CaAlSClO (S2), 60 atoms, 500 eV, 4×3×2 k-points: 27.4 min on 16 virtual CPU cores (Intel(R) Xeon(R) Processor @ 2.80GHz)
VASP, LAK, valence states, CaAlSClO (S2), 60 atoms, 500 eV, 4×3×2 k-points: 25.6 min on 16 virtual CPU cores (AMD EPYC)
VASP, r²SCAN, valence states, Al2O3, 10 atoms, 500 eV, 8×7×6 k-points: 1.3 min on 16 virtual CPU cores (AMD EPYC)
VASP, LAK, valence states, Al2O3, 10 atoms, 500 eV, 8×7×6 k-points: 1.8 min on 16 virtual CPU cores (Intel(R) Xeon(R) Processor)
VASP, r²SCAN, valence states, CaCl2, 24 atoms, 500 eV, 4×4×2 k-points: 3.2 min on 16 virtual CPU cores (AMD EPYC)
VASP, LAK, valence states, CaCl2, 24 atoms, 500 eV, 4×4×2 k-points: 4.4 min on 16 virtual CPU cores (AMD EPYC)
VASP, r²SCAN, valence states, CaAl2S4, 56 atoms, 500 eV, 3×3×3 k-points: 15.6 min on 16 virtual CPU cores (Intel(R) Xeon(R) Processor)
VASP, LAK, valence states, CaAl2S4, 56 atoms, 500 eV, 3×3×3 k-points: 7.8 min on 16 virtual CPU cores (Intel(R) Xeon(R) Processor)
VASP, r²SCAN, valence states, CaS, 2 atoms, 500 eV, 8×8×8 k-points: 0.18 min on 16 virtual CPU cores (AMD EPYC)
VASP, LAK, valence states, CaS, 2 atoms, 500 eV, 8×8×8 k-points: 0.25 min on 16 virtual CPU cores (AMD EPYC)
```

## X-ray absorption at the K edges of CaAlSClO, polymorph S2

At a K edge an X-ray lifts a 1s electron into the empty states that have p character at the same atom. The edge's place follows the atom's charge, and its shape the neighbours' arrangement, so it is a fingerprint of the site that needs no long-range order. An electron-loss spectrum at small angles has the same shape.

The hole pulls those states down, so it is put in. For each absorbing site a supercell is converged in r²SCAN at a cutoff of 450 eV, with the atoms held and one electron taken from that atom's 1s shell. With that density held, many more bands are found on a mesh at least as fine, and VASP sums the dipole transitions into the imaginary permittivity ε₂. It prints that multiplied by the factor CH_AMPLIFICATION, and the cross-section is σ = ωε₂V/c, with V the supercell's volume.

A transition's energy is the cost of making the hole, plus the empty level's own energy, which in a metal is counted from the Fermi level. That holds a constant of the absorber's PAW file, so only differences between crystals have meaning. The absorbing atom can have a fuller PAW file than the others, with its hole or without, so one supercell's energy and count of electrons can differ from one absorbing element to the next. The holes are made on sites that are picked to differ in the ground state's core levels and in neighbours, and each stands for the sites that are most like it in both. Quadrupole transitions, spin–orbit coupling, vibrations, multiplets and the hole's lifetime are left out.

Polymorph S2 has the space group P1 and 60 atoms in its cell.

For reference, Al2O3, CaCl2, CaAl2S4 and CaS are relaxed in the same way and put through the same calculation. They made up the lowest mixture of competing phases at 0 K in the learned potential of the structure search. DFT may favour another mixture, so a sample that split could hold other phases, with other spectra.

### CaAlSClO, polymorph S2

Within 0.02 Å its space group is P1, and its cell of 60 atoms has these vectors in Å, which fix x, y and z: a₁ = (7.3821, 0.0029, 0.0009); a₂ = (-2.4108, 11.1074, -0.0010); a₃ = (-2.1485, -2.3699, 15.3386). Each atom's number in VASP's tables for this cell (a supercell has its own), its site and its fractional coordinates are:

(This output is printed above, under “Field gradients at the nuclei of CaAlSClO, polymorph S2”.)

(This table is printed above, under “NMR shieldings of CaAlSClO, polymorph S2”.)

Its holes are made in a supercell of 120 atoms, in which a hole's images lie at least 12.2 Å away. The electron leaves the cell, whose charge a uniform background cancels.

With this electronic permittivity, from r²SCAN for independent particles, the images' energy is 0.428 eV.

```
  frequency dependent      REAL DIELECTRIC FUNCTION (independent particle, no local field effects) density-density
     E(ev)        X           Y           Z
  ------------------------------------------------
    0.000000    3.492831    3.426724    3.539724
```

Only the diagonal is shown and used.

A hole in O3's 1s shell, on a 2×2×1 mesh. The settings with the hole are below, and then the last cycles without it and with it.

(This output is printed above, under “Core-level photoemission of CaAlSClO, polymorph S2”.)

The transitions use 1800 bands on a 3×2×2 mesh, and are amplified 10000 times. These are VASP's rows round the strongest, with the energy in eV on its own scale and ε₂ along xx, yy and zz, cut of the off-diagonal columns, which aren't used:

```
    520.874246480864      0.006088118095      0.019660620573      0.001324659837
    520.895492585085      0.026610384322      0.081303806114      0.005641655872
    520.916738689306      0.086010580731      0.242210705255      0.017509223997
    520.937984793528      0.212609680332      0.529604194334      0.040431531450
    520.959230897749      0.418675650279      0.874177044499      0.071231059036
    520.980477001970      0.677585046339      1.129905575113      0.098036343710
    521.001723106192      0.904049157230      1.189399432181      0.107387049594
    521.022969210413      0.974266253475      1.058395629000      0.096878791724
    521.044215314634      0.833818977461      0.830135955186      0.082411359882
    521.065461418856      0.577507122267      0.606337290946      0.087287846935
    521.086707523077      0.352496745849      0.435600082197      0.115856650022
    521.107953627298      0.215883744863      0.316107871783      0.141827559996
    521.129199731520      0.137836040871      0.232368353863      0.137444418305
```

In the strongest row the mean of xx, yy and zz is 0.734, so before any further broadening σ = 521.0 eV × (0.734/10000) × 2516 Å³/(ħc = 1973.3 eV Å) = 4.87 Mb, as 1 Å² is 100 Mb. The table's scale differs from the bands' by a constant, and on theirs that row is at 6.30 eV.

With the PAW file's arbitrary constant, the hole changes the energy by (-1246.701) − (-1118.944) = -127.757 eV, and the lowest empty level is at 5.455 eV. So on the scale with that constant, which isn't the photon's energy, the transitions begin at -122.302 eV. This site stands for O1, O3, O5.

A hole in O9's 1s shell, on a 2×2×1 mesh. The settings with the hole are below, and then the last cycles without it and with it.

(This output is printed above, under “Core-level photoemission of CaAlSClO, polymorph S2”.)

The transitions use 1800 bands on a 3×2×2 mesh, and are amplified 10000 times. These are VASP's rows round the strongest, with the energy in eV on its own scale and ε₂ along xx, yy and zz, cut of the off-diagonal columns, which aren't used:

```
    520.855711159576      0.016373819116      0.441776004264      0.249409280100
    520.877013246612      0.010369784787      0.425341045381      0.281087066803
    520.898315333647      0.019178377146      0.526802455233      0.508198151661
    520.919617420683      0.052530297439      0.635414770531      0.864834320400
    520.940919507719      0.143984427944      0.687420678881      1.207133459089
    520.962221594754      0.356365033000      0.669162855386      1.358148424041
    520.983523681790      0.724707475155      0.587143031285      1.213156646640
    521.004825768825      1.129718896517      0.462548998379      0.850363940941
    521.026127855861      1.301567208131      0.325285106387      0.477227553611
    521.047429942896      1.096325731039      0.199588657709      0.239854762934
    521.068732029932      0.690702818293      0.105425702067      0.151407255735
    521.090034116967      0.366724786938      0.054825197202      0.156365225713
    521.111336204003      0.221934488297      0.041158292737      0.184355101019
```

In the strongest row the mean of xx, yy and zz is 0.842, so before any further broadening σ = 521.0 eV × (0.842/10000) × 2516 Å³/(ħc = 1973.3 eV Å) = 5.59 Mb, as 1 Å² is 100 Mb. The table's scale differs from the bands' by a constant, and on theirs that row is at 6.28 eV.

With the PAW file's arbitrary constant, the hole changes the energy by (-1246.240) − (-1118.942) = -127.298 eV, and the lowest empty level is at 5.072 eV. So on the scale with that constant, which isn't the photon's energy, the transitions begin at -122.226 eV. This site stands for O9.

A hole in O12's 1s shell, on a 2×2×1 mesh. The settings with the hole are below, and then the last cycles without it and with it.

(This output is printed above, under “Core-level photoemission of CaAlSClO, polymorph S2”.)

The transitions use 1800 bands on a 3×2×2 mesh, and are amplified 10000 times. These are VASP's rows round the strongest, with the energy in eV on its own scale and ε₂ along xx, yy and zz, cut of the off-diagonal columns, which aren't used:

```
    520.872636185318      0.149071014848      0.015102159167      0.001844000608
    520.893968187708      0.294730185443      0.042835258984      0.004080754169
    520.915300190098      0.502177746504      0.113534308201      0.008597772777
    520.936632192487      0.773500337513      0.259524431949      0.017102780438
    520.957964194877      1.035373174636      0.483195116065      0.028774800460
    520.979296197267      1.122445509021      0.738402435555      0.037987768056
    521.000628199656      0.944868566236      0.960632586791      0.039778533150
    521.021960202046      0.614095215437      1.072320400702      0.037965978408
    521.043292204436      0.316503130452      0.988634508019      0.045226072537
    521.064624206825      0.139265997358      0.721140304338      0.079184486877
    521.085956209215      0.064166720705      0.418090430973      0.155848480514
    521.107288211605      0.045697045900      0.216129420004      0.270075757733
    521.128620213994      0.050290264158      0.126587777011      0.387009873351
```

In the strongest row the mean of xx, yy and zz is 0.648, so before any further broadening σ = 521.0 eV × (0.648/10000) × 2516 Å³/(ħc = 1973.3 eV Å) = 4.31 Mb, as 1 Å² is 100 Mb. The table's scale differs from the bands' by a constant, and on theirs that row is at 6.30 eV.

With the PAW file's arbitrary constant, the hole changes the energy by (-1246.301) − (-1118.941) = -127.360 eV, and the lowest empty level is at 5.354 eV. So on the scale with that constant, which isn't the photon's energy, the transitions begin at -122.006 eV. This site stands for O2, O4, O6, O7, O8, O10, O11, O12.

The K edge of Al4 gave nothing, since the electrons didn't settle.

A hole in Al8's 1s shell, on a 2×2×1 mesh. The settings with the hole are below, and then the last cycles without it and with it.

```
ENCUT = 450
LREAL = Auto
NBANDS = 382
ISMEAR = 0
SIGMA = 0.03
NELECT = 728.0
METAGGA = R2SCAN
ICORELEVEL = 2
CLNT = 2
CLN = 1
CLL = 0
CLZ = 1

       N       E                     dE             d eps       ncg     rms          rms(c)
DAV:   8    -0.111890130150E+04   -0.33276E-03   -0.10607E-03  4020   0.733E-02    0.652E-02
DAV:   9    -0.111890128447E+04    0.17036E-04   -0.14469E-04  1935   0.341E-02
   1 F= -.11189013E+04 E0= -.11189013E+04  d E =-.468270E-65
the core state eigenenergies are
  25-  1s  -1527.5476

       N       E                     dE             d eps       ncg     rms          rms(c)
DAV:   7    -0.150623116056E+04    0.39067E-03   -0.15559E-04  2100   0.455E-02    0.151E+00
DAV:   8    -0.150623104948E+04    0.11108E-03   -0.15462E-04  2280   0.264E-02
   1 F= -.15062310E+04 E0= -.15062310E+04  d E =-.812275E-19
```

The transitions use 1800 bands on a 3×2×2 mesh, and are amplified 90000 times. These are VASP's rows round the strongest, with the energy in eV on its own scale and ε₂ along xx, yy and zz, cut of the off-diagonal columns, which aren't used:

```
   1517.112442343306      0.000000082551      0.000000070580      0.000000017468
   1517.147796212263      0.000015887880      0.000013601853      0.000003371148
   1517.183150081221      0.001140714959      0.000977672402      0.000242679485
   1517.218503950178      0.030648225429      0.026290072286      0.006536416590
   1517.253857819136      0.309239785206      0.265409073703      0.066102062872
   1517.289211688093      1.176247002029      1.009734966240      0.251936227356
   1517.324565557051      1.692832363754      1.453038286185      0.363212260176
   1517.359919426008      0.924646690983      0.793397302750      0.198691595228
   1517.395273294966      0.192523696278      0.164838211523      0.041558442195
   1517.430627163923      0.022509284199      0.014919960415      0.006887295159
   1517.465981032881      0.042934418690      0.011647324776      0.021073458250
   1517.501334901839      0.104157187856      0.029619775597      0.051497173024
   1517.536688770796      0.160364950584      0.057727147316      0.075857132196
```

In the strongest row the mean of xx, yy and zz is 1.17, so before any further broadening σ = 1517.3 eV × (1.17/90000) × 2516 Å³/(ħc = 1973.3 eV Å) = 2.51 Mb, as 1 Å² is 100 Mb. The table's scale differs from the bands' by a constant, and on theirs that row is at 5.78 eV.

With the PAW file's arbitrary constant, the hole changes the energy by (-1506.231) − (-1118.901) = -387.330 eV, and the lowest empty level is at 4.570 eV. So on the scale with that constant, which isn't the photon's energy, the transitions begin at -382.760 eV. This site stands for Al1, Al2, Al3, Al4, Al6, Al7, Al8, Al9, Al11, Al12.

A hole in Al10's 1s shell, on a 2×2×1 mesh. The settings with the hole are below, and then the last cycles without it and with it.

```
ENCUT = 450
LREAL = Auto
NBANDS = 382
ISMEAR = 0
SIGMA = 0.03
NELECT = 728.0
METAGGA = R2SCAN
ICORELEVEL = 2
CLNT = 2
CLN = 1
CLL = 0
CLZ = 1

       N       E                     dE             d eps       ncg     rms          rms(c)
DAV:   8    -0.111889354786E+04    0.85798E-03   -0.50435E-04  2955   0.722E-02    0.786E-02
DAV:   9    -0.111889357327E+04   -0.25410E-04   -0.72738E-04  3345   0.639E-02
   1 F= -.11188936E+04 E0= -.11188936E+04  d E =-.151075E-77
the core state eigenenergies are
  25-  1s  -1527.0414

       N       E                     dE             d eps       ncg     rms          rms(c)
DAV:  16    -0.150671086594E+04   -0.12048E-02   -0.13241E-02  4500   0.235E-01    0.672E-01
DAV:  17    -0.150671092650E+04   -0.60560E-04   -0.82312E-04  3255   0.699E-02
   1 F= -.15067109E+04 E0= -.15067109E+04  d E =-.735232E-29
```

The transitions use 1800 bands on a 3×2×2 mesh, and are amplified 90000 times. These are VASP's rows round the strongest, with the energy in eV on its own scale and ε₂ along xx, yy and zz, cut of the off-diagonal columns, which aren't used:

```
   1517.318979658210      0.000000009080      0.000000129653      0.000000007806
   1517.354300441105      0.000001743228      0.000024852812      0.000001486322
   1517.389621224001      0.000125332979      0.001783807358      0.000105945848
   1517.424942006896      0.003379193220      0.048006948467      0.002831431138
   1517.460262789791      0.034213817103      0.485111061199      0.028422657316
   1517.495583572686      0.130289886523      1.842969991473      0.107638406836
   1517.530904355582      0.187412375496      2.635387889460      0.158609392198
   1517.566225138477      0.105291895312      1.420883320511      0.116725250226
   1517.601545921372      0.031148627160      0.292182901436      0.098879341333
   1517.636866704268      0.015330312199      0.027799200479      0.109999118904
   1517.672187487163      0.015797655794      0.007622553296      0.117019117793
   1517.707508270058      0.037114842334      0.016739664076      0.210381262260
   1517.742829052953      0.116147500238      0.051542993134      0.589898065943
```

In the strongest row the mean of xx, yy and zz is 0.994, so before any further broadening σ = 1517.5 eV × (0.994/90000) × 2516 Å³/(ħc = 1973.3 eV Å) = 2.14 Mb, as 1 Å² is 100 Mb. The table's scale differs from the bands' by a constant, and on theirs that row is at 5.99 eV.

With the PAW file's arbitrary constant, the hole changes the energy by (-1506.711) − (-1118.894) = -387.817 eV, and the lowest empty level is at 5.256 eV. So on the scale with that constant, which isn't the photon's energy, the transitions begin at -382.561 eV. This site stands for Al5, Al10.

A hole in S1's 1s shell, on a 2×2×1 mesh. The settings with the hole are below, and then the last cycles without it and with it.

```
ENCUT = 450
LREAL = Auto
NBANDS = 378
ISMEAR = 0
SIGMA = 0.03
METAGGA = R2SCAN
ICORELEVEL = 2
CLNT = 3
CLN = 1
CLL = 0
CLZ = 1
NELECT = 720.0

       N       E                     dE             d eps       ncg     rms          rms(c)
DAV:   6    -0.111895398337E+04    0.34314E-03   -0.78600E-03  4410   0.157E-01    0.206E-01
DAV:   7    -0.111895392626E+04    0.57106E-04   -0.84217E-04  3015   0.856E-02
   1 F= -.11189539E+04 E0= -.11189539E+04  d E =-.606424E-13
the core state eigenenergies are
  49-  1s  -2426.2757  2s   -210.5403  2p   -155.1383

       N       E                     dE             d eps       ncg     rms          rms(c)
DAV:  23    -0.107252340587E+04    0.84921E-04   -0.27895E-03  4080   0.993E-02    0.167E-01
DAV:  24    -0.107252342584E+04   -0.19973E-04   -0.11967E-04  2115   0.251E-02
   1 F= -.10725234E+04 E0= -.10725234E+04  d E =-.101245E-15
```

The transitions use 1800 bands on a 3×2×2 mesh, and are amplified 200000 times. These are VASP's rows round the strongest, with the energy in eV on its own scale and ε₂ along xx, yy and zz, cut of the off-diagonal columns, which aren't used:

```
   2411.389945987862      0.002112256897      0.001364909799      0.036600960013
   2411.412566567102      0.005812974260      0.003796584000      0.100641761775
   2411.435187146341      0.012438076875      0.008298752410      0.214292485812
   2411.457807725581      0.023697913683      0.016329227337      0.403072961283
   2411.480428304822      0.043570790724      0.030910236642      0.727902527712
   2411.503048884061      0.071402478141      0.051431909090      1.174811428245
   2411.525669463301      0.091610877490      0.066306654305      1.491395549123
   2411.548290042541      0.085097375780      0.061584678148      1.374776458454
   2411.570910621781      0.055294201935      0.039926827556      0.887875692043
   2411.593531201021      0.024754684220      0.017819418699      0.395469186141
   2411.616151780261      0.007574270201      0.005433921508      0.120477673018
   2411.638772359501      0.001577921499      0.001128283369      0.024976280720
   2411.661392938741      0.000254525194      0.000181776660      0.003656517858
```

In the strongest row the mean of xx, yy and zz is 0.55, so before any further broadening σ = 2411.5 eV × (0.55/200000) × 2516 Å³/(ħc = 1973.3 eV Å) = 0.845 Mb, as 1 Å² is 100 Mb. The table's scale differs from the bands' by a constant, and on theirs that row is at 5.66 eV.

With the PAW file's arbitrary constant, the hole changes the energy by (-1072.523) − (-1118.954) = 46.431 eV, and the lowest empty level is at 5.585 eV. So on the scale with that constant, which isn't the photon's energy, the transitions begin at 52.015 eV. This site stands for S1, S2, S8, S11.

A hole in S6's 1s shell, on a 2×2×1 mesh. The settings with the hole are below, and then the last cycles without it and with it.

```
ENCUT = 450
LREAL = Auto
NBANDS = 378
ISMEAR = 0
SIGMA = 0.03
METAGGA = R2SCAN
ICORELEVEL = 2
CLNT = 3
CLN = 1
CLL = 0
CLZ = 1
NELECT = 720.0

       N       E                     dE             d eps       ncg     rms          rms(c)
DAV:   6    -0.111895255143E+04    0.31763E-03   -0.79542E-03  4425   0.158E-01    0.207E-01
DAV:   7    -0.111895248231E+04    0.69119E-04   -0.87771E-04  3045   0.860E-02
   1 F= -.11189525E+04 E0= -.11189525E+04  d E =-.163495E-15
the core state eigenenergies are
  49-  1s  -2425.6682  2s   -209.9751  2p   -154.5699

       N       E                     dE             d eps       ncg     rms          rms(c)
DAV:  31    -0.107309449183E+04    0.69072E-03   -0.17794E-03  4365   0.113E-01    0.493E-01
DAV:  32    -0.107309438335E+04    0.10847E-03   -0.10884E-03  4440   0.725E-02
   1 F= -.10730944E+04 E0= -.10730944E+04  d E =-.157309E-24
```

The transitions use 1800 bands on a 3×2×2 mesh, and are amplified 200000 times. These are VASP's rows round the strongest, with the energy in eV on its own scale and ε₂ along xx, yy and zz, cut of the off-diagonal columns, which aren't used:

```
   2411.706147266611      0.005534496409      0.021300452211      0.066244988304
   2411.728757423819      0.005411173308      0.023293424776      0.071477883772
   2411.751367581027      0.005098276542      0.030194686287      0.085029032930
   2411.773977738235      0.005883428943      0.056717253285      0.143849098508
   2411.796587895443      0.009506867362      0.116622139726      0.286126703520
   2411.819198052651      0.014995022995      0.192799738569      0.473055743930
   2411.841808209859      0.018225902081      0.234791621629      0.578890838204
   2411.864418367067      0.016121881410      0.207097841916      0.512030645485
   2411.887028524275      0.010518911307      0.131055552495      0.323652151990
   2411.909638681483      0.007520382250      0.059793795376      0.144579000394
   2411.932248838691      0.017595696270      0.025315291425      0.046698751434
   2411.954858995898      0.059869675918      0.029931019789      0.016801342127
   2411.977469153106      0.151371416535      0.066275831601      0.019386176264
```

In the strongest row the mean of xx, yy and zz is 0.277, so before any further broadening σ = 2411.8 eV × (0.277/200000) × 2516 Å³/(ħc = 1973.3 eV Å) = 0.426 Mb, as 1 Å² is 100 Mb. The table's scale differs from the bands' by a constant, and on theirs that row is at 5.98 eV.

With the PAW file's arbitrary constant, the hole changes the energy by (-1073.094) − (-1118.952) = 45.858 eV, and the lowest empty level is at 5.804 eV. So on the scale with that constant, which isn't the photon's energy, the transitions begin at 51.662 eV. This site stands for S6, S9.

A hole in S7's 1s shell, on a 2×2×1 mesh. The settings with the hole are below, and then the last cycles without it and with it.

```
ENCUT = 450
LREAL = Auto
NBANDS = 378
ISMEAR = 0
SIGMA = 0.03
METAGGA = R2SCAN
ICORELEVEL = 2
CLNT = 3
CLN = 1
CLL = 0
CLZ = 1
NELECT = 720.0

       N       E                     dE             d eps       ncg     rms          rms(c)
DAV:   6    -0.111895483708E+04    0.32473E-03   -0.80010E-03  4455   0.158E-01    0.209E-01
DAV:   7    -0.111895476508E+04    0.72001E-04   -0.87956E-04  3060   0.861E-02
   1 F= -.11189548E+04 E0= -.11189548E+04  d E =-.403336E-15
the core state eigenenergies are
  49-  1s  -2426.1938  2s   -210.4009  2p   -155.0036

       N       E                     dE             d eps       ncg     rms          rms(c)
DAV:  24    -0.107269067099E+04   -0.14776E-03   -0.33862E-03  4545   0.123E-01    0.375E-01
DAV:  25    -0.107269063936E+04    0.31633E-04   -0.37205E-04  2790   0.583E-02
   1 F= -.10726906E+04 E0= -.10726906E+04  d E =-.112106E-15
```

The transitions use 1800 bands on a 3×2×2 mesh, and are amplified 200000 times. These are VASP's rows round the strongest, with the energy in eV on its own scale and ε₂ along xx, yy and zz, cut of the off-diagonal columns, which aren't used:

```
   2411.484222388388      0.004654195621      0.022398048443      0.146437774241
   2411.506826701511      0.006647803882      0.031273305286      0.201583181825
   2411.529431014633      0.009989707578      0.045960530679      0.286599036305
   2411.552035327756      0.016848394575      0.077598435794      0.465921737481
   2411.574639640879      0.027382498459      0.128483324778      0.753213078363
   2411.597243954001      0.036784214118      0.175709036134      1.017362258907
   2411.619848267123      0.037965693469      0.183075060256      1.052851489977
   2411.642452580246      0.029022256573      0.140107587743      0.802628216621
   2411.665056893369      0.015984003427      0.076842980646      0.439256676845
   2411.687661206491      0.006197921787      0.029605252824      0.169042599613
   2411.710265519614      0.001662667981      0.007888534654      0.045018855978
   2411.732869832736      0.000305085762      0.001438501367      0.008202127664
   2411.755474145859      0.000041566321      0.000192639535      0.001016214745
```

In the strongest row the mean of xx, yy and zz is 0.425, so before any further broadening σ = 2411.6 eV × (0.425/200000) × 2516 Å³/(ħc = 1973.3 eV Å) = 0.653 Mb, as 1 Å² is 100 Mb. The table's scale differs from the bands' by a constant, and on theirs that row is at 5.76 eV.

With the PAW file's arbitrary constant, the hole changes the energy by (-1072.691) − (-1118.955) = 46.264 eV, and the lowest empty level is at 5.622 eV. So on the scale with that constant, which isn't the photon's energy, the transitions begin at 51.887 eV. This site stands for S3, S4, S5, S7, S10, S12.

A hole in Cl3's 1s shell, on a 2×2×1 mesh. The settings with the hole are below, and then the last cycles without it and with it.

```
ENCUT = 450
LREAL = Auto
NBANDS = 378
ISMEAR = 0
SIGMA = 0.03
METAGGA = R2SCAN
ICORELEVEL = 2
CLNT = 4
CLN = 1
CLL = 0
CLZ = 1
NELECT = 720.0

       N       E                     dE             d eps       ncg     rms          rms(c)
DAV:   6    -0.111895624762E+04    0.31848E-03   -0.78613E-03  4410   0.157E-01    0.202E-01
DAV:   7    -0.111895618652E+04    0.61094E-04   -0.83246E-04  3060   0.847E-02
   1 F= -.11189562E+04 E0= -.11189562E+04  d E =-.180416E-13
the core state eigenenergies are
  73-  1s  -2775.0693  2s   -253.1366  2p   -192.0230

       N       E                     dE             d eps       ncg     rms          rms(c)
DAV:  15    -0.109424256769E+04    0.47873E-04   -0.21506E-03  4905   0.121E-01    0.968E-02
DAV:  16    -0.109424255570E+04    0.11988E-04   -0.84143E-04  3450   0.577E-02
   1 F= -.10942426E+04 E0= -.10942426E+04  d E =-.436191E-24
```

The transitions use 1800 bands on a 3×2×2 mesh, and are amplified 300000 times. These are VASP's rows round the strongest, with the energy in eV on its own scale and ε₂ along xx, yy and zz, cut of the off-diagonal columns, which aren't used:

```
   2757.209416950810      0.001540923321      0.007179739181      0.002318438143
   2757.232329488973      0.004240421751      0.019101271465      0.001904118884
   2757.255242027137      0.016138421605      0.072886150908      0.003937924248
   2757.278154565300      0.046645404119      0.213388706097      0.012095958244
   2757.301067103464      0.092938941676      0.432504544927      0.028582073819
   2757.323979641627      0.126872975983      0.605518118546      0.050290480796
   2757.346892179791      0.119657435637      0.599075584734      0.074392776821
   2757.369804717955      0.080046201602      0.449412649944      0.108572145984
   2757.392717256118      0.040733826293      0.300955727311      0.158054899636
   2757.415629794282      0.018234217698      0.214021943508      0.199198705106
   2757.438542332445      0.008417934541      0.155362262770      0.197055331119
   2757.461454870609      0.004324630821      0.104310365316      0.158065931160
   2757.484367408772      0.003368278762      0.073365237524      0.127031590496
```

In the strongest row the mean of xx, yy and zz is 0.264, so before any further broadening σ = 2757.3 eV × (0.264/300000) × 2516 Å³/(ħc = 1973.3 eV Å) = 0.31 Mb, as 1 Å² is 100 Mb. The table's scale differs from the bands' by a constant, and on theirs that row is at 6.13 eV.

With the PAW file's arbitrary constant, the hole changes the energy by (-1094.243) − (-1118.956) = 24.714 eV, and the lowest empty level is at 5.715 eV. So on the scale with that constant, which isn't the photon's energy, the transitions begin at 30.429 eV. This site stands for Cl1, Cl2, Cl3, Cl5, Cl7, Cl10.

A hole in Cl6's 1s shell, on a 2×2×1 mesh. The settings with the hole are below, and then the last cycles without it and with it.

```
ENCUT = 450
LREAL = Auto
NBANDS = 378
ISMEAR = 0
SIGMA = 0.03
METAGGA = R2SCAN
ICORELEVEL = 2
CLNT = 4
CLN = 1
CLL = 0
CLZ = 1
NELECT = 720.0

       N       E                     dE             d eps       ncg     rms          rms(c)
DAV:   6    -0.111895657866E+04    0.31460E-03   -0.78934E-03  4395   0.157E-01    0.206E-01
DAV:   7    -0.111895652006E+04    0.58594E-04   -0.85576E-04  3060   0.855E-02
   1 F= -.11189565E+04 E0= -.11189565E+04  d E =-.520072E-16
the core state eigenenergies are
  73-  1s  -2775.4058  2s   -253.4810  2p   -192.3667

       N       E                     dE             d eps       ncg     rms          rms(c)
DAV:  30    -0.109395393396E+04   -0.27366E-03   -0.25479E-04  2040   0.424E-02    0.496E-01
DAV:  31    -0.109395392557E+04    0.83930E-05   -0.99027E-05  1740   0.312E-02
   1 F= -.10939539E+04 E0= -.10939539E+04  d E =-.438939E-15
```

The transitions use 1800 bands on a 3×2×2 mesh, and are amplified 300000 times. These are VASP's rows round the strongest, with the energy in eV on its own scale and ε₂ along xx, yy and zz, cut of the off-diagonal columns, which aren't used:

```
   2758.700009243683      0.345624877924      0.280577817784      0.225594839674
   2758.722931177581      0.300216738908      0.322264733606      0.208022030623
   2758.745853111478      0.251540470490      0.363579719422      0.203943124052
   2758.768775045376      0.227420864248      0.405021495874      0.217878827889
   2758.791696979273      0.228298359190      0.451009961849      0.248477493969
   2758.814618913171      0.232498883519      0.506532542375      0.277677560230
   2758.837540847068      0.216915324371      0.544608250513      0.280814725618
   2758.860462780965      0.181776639975      0.517277084933      0.258840479381
   2758.883384714863      0.147258399265      0.426775450576      0.239659965185
   2758.906306648761      0.125342183352      0.333792768590      0.238535556367
   2758.929228582658      0.112205507892      0.281641320201      0.240313013874
   2758.952150516555      0.102497671229      0.261068780145      0.228386013257
   2758.975072450453      0.096353228015      0.245193732662      0.208472823650
```

In the strongest row the mean of xx, yy and zz is 0.347, so before any further broadening σ = 2758.8 eV × (0.347/300000) × 2516 Å³/(ħc = 1973.3 eV Å) = 0.407 Mb, as 1 Å² is 100 Mb. The table's scale differs from the bands' by a constant, and on theirs that row is at 7.62 eV.

With the PAW file's arbitrary constant, the hole changes the energy by (-1093.954) − (-1118.957) = 25.003 eV, and the lowest empty level is at 5.924 eV. So on the scale with that constant, which isn't the photon's energy, the transitions begin at 30.927 eV. This site stands for Cl4, Cl6, Cl11, Cl12.

A hole in Cl8's 1s shell, on a 2×2×1 mesh. The settings with the hole are below, and then the last cycles without it and with it.

```
ENCUT = 450
LREAL = Auto
NBANDS = 378
ISMEAR = 0
SIGMA = 0.03
METAGGA = R2SCAN
ICORELEVEL = 2
CLNT = 4
CLN = 1
CLL = 0
CLZ = 1
NELECT = 720.0

       N       E                     dE             d eps       ncg     rms          rms(c)
DAV:   6    -0.111895635142E+04    0.31756E-03   -0.80807E-03  4395   0.159E-01    0.210E-01
DAV:   7    -0.111895627885E+04    0.72570E-04   -0.91513E-04  3135   0.874E-02
   1 F= -.11189563E+04 E0= -.11189563E+04  d E =-.134882E-14
the core state eigenenergies are
  73-  1s  -2774.8300  2s   -252.8804  2p   -191.7683

       N       E                     dE             d eps       ncg     rms          rms(c)
DAV:  15    -0.109453753677E+04   -0.13211E-03   -0.48525E-03  4755   0.137E-01    0.170E-01
DAV:  16    -0.109453745239E+04    0.84381E-04   -0.73489E-04  3630   0.637E-02
   1 F= -.10945375E+04 E0= -.10945375E+04  d E =-.163367E-18
```

The transitions use 1800 bands on a 3×2×2 mesh, and are amplified 300000 times. These are VASP's rows round the strongest, with the energy in eV on its own scale and ε₂ along xx, yy and zz, cut of the off-diagonal columns, which aren't used:

```
   2759.008402077178      0.184079317059      0.303338441971      0.096467433419
   2759.031285917335      0.179420867110      0.334756718715      0.092217687990
   2759.054169757491      0.173583583998      0.355688259285      0.090184438008
   2759.077053597648      0.186959662583      0.367623866856      0.094388700853
   2759.099937437804      0.233514133951      0.364326936076      0.101584701945
   2759.122821277961      0.299087037541      0.345674838028      0.106736380809
   2759.145705118117      0.349475138253      0.320461070120      0.105799338791
   2759.168588958274      0.361079301375      0.294315820536      0.099005127339
   2759.191472798431      0.334124498369      0.265396027018      0.092974995339
   2759.214356638587      0.285549877299      0.230759828091      0.092157848315
   2759.237240478744      0.237506575768      0.198365396977      0.091898827317
   2759.260124318900      0.206516490244      0.178487258194      0.086439086826
   2759.283008159057      0.197336570059      0.165942800439      0.078969177942
```

In the strongest row the mean of xx, yy and zz is 0.259, so before any further broadening σ = 2759.1 eV × (0.259/300000) × 2516 Å³/(ħc = 1973.3 eV Å) = 0.303 Mb, as 1 Å² is 100 Mb. The table's scale differs from the bands' by a constant, and on theirs that row is at 7.93 eV.

With the PAW file's arbitrary constant, the hole changes the energy by (-1094.537) − (-1118.956) = 24.419 eV, and the lowest empty level is at 5.980 eV. So on the scale with that constant, which isn't the photon's energy, the transitions begin at 30.399 eV. This site stands for Cl8, Cl9.

The K edge of Ca3 gave nothing, since the electrons didn't settle.

A hole in Ca5's 1s shell, on a 2×2×1 mesh. The settings with the hole are below, and then the last cycles without it and with it.

```
ENCUT = 450
LREAL = Auto
NBANDS = 379
ISMEAR = 0
SIGMA = 0.03
NELECT = 722.0
METAGGA = R2SCAN
ICORELEVEL = 2
CLNT = 5
CLN = 1
CLL = 0
CLZ = 1

       N       E                     dE             d eps       ncg     rms          rms(c)
DAV:   7    -0.112391966479E+04    0.14309E-03   -0.14506E-03  3930   0.100E-01    0.128E-01
DAV:   8    -0.112391964519E+04    0.19602E-04   -0.25374E-04  2145   0.534E-02
   1 F= -.11239196E+04 E0= -.11239196E+04  d E =-.103899E-29
the core state eigenenergies are
  97-  1s  -3980.0059  2s   -416.7200  2p   -337.4651

       N       E                     dE             d eps       ncg     rms          rms(c)
DAV:  17    -0.116808806333E+04    0.11658E-04   -0.19372E-03  4185   0.920E-02    0.319E-01
DAV:  18    -0.116808807637E+04   -0.13040E-04   -0.32671E-04  2385   0.480E-02
   1 F= -.11680881E+04 E0= -.11680881E+04  d E =-.202420E-12
```

The transitions use 1800 bands on a 3×2×2 mesh, and are amplified 600000 times. These are VASP's rows round the strongest, with the energy in eV on its own scale and ε₂ along xx, yy and zz, cut of the off-diagonal columns, which aren't used:

```
   3959.216382516584      0.198919095107      0.087022464128      0.060800343514
   3959.241484921295      0.190142157694      0.080990610156      0.054430385388
   3959.266587326006      0.179522478748      0.076132111195      0.052647527772
   3959.291689730716      0.180305826167      0.074550829866      0.057167167764
   3959.316792135427      0.202304986194      0.076140964532      0.065055828326
   3959.341894540138      0.233738033973      0.077940967112      0.070652470465
   3959.366996944849      0.245883210177      0.078654884191      0.076242544105
   3959.392099349559      0.225159198942      0.082502347473      0.085167156979
   3959.417201754271      0.191153609119      0.093540658337      0.091589441927
   3959.442304158981      0.165978494639      0.103576424416      0.088238870802
   3959.467406563692      0.154624003000      0.100410620951      0.080063465879
   3959.492508968402      0.156188190011      0.088649953147      0.080995301613
   3959.517611373114      0.165258402899      0.081559699303      0.092961099066
```

In the strongest row the mean of xx, yy and zz is 0.134, so before any further broadening σ = 3959.4 eV × (0.134/600000) × 2516 Å³/(ħc = 1973.3 eV Å) = 0.112 Mb, as 1 Å² is 100 Mb. The table's scale differs from the bands' by a constant, and on theirs that row is at 12.22 eV.

With the PAW file's arbitrary constant, the hole changes the energy by (-1168.088) − (-1123.920) = -44.168 eV, and the lowest empty level is at 3.824 eV. So on the scale with that constant, which isn't the photon's energy, the transitions begin at -40.344 eV. This site stands for Ca2, Ca5, Ca10, Ca11.

A hole in Ca7's 1s shell, on a 2×2×1 mesh. The settings with the hole are below, and then the last cycles without it and with it.

```
ENCUT = 450
LREAL = Auto
NBANDS = 379
ISMEAR = 0
SIGMA = 0.03
NELECT = 722.0
METAGGA = R2SCAN
ICORELEVEL = 2
CLNT = 5
CLN = 1
CLL = 0
CLZ = 1

       N       E                     dE             d eps       ncg     rms          rms(c)
DAV:   7    -0.112391275241E+04    0.16013E-03   -0.14827E-03  3825   0.104E-01    0.133E-01
DAV:   8    -0.112391273586E+04    0.16548E-04   -0.26594E-04  2145   0.525E-02
   1 F= -.11239127E+04 E0= -.11239127E+04  d E =-.273307E-26
the core state eigenenergies are
  97-  1s  -3980.3475  2s   -417.0765  2p   -337.8205

       N       E                     dE             d eps       ncg     rms          rms(c)
DAV:  21    -0.116760224878E+04    0.30803E-03   -0.12716E-03  4500   0.103E-01    0.414E-01
DAV:  22    -0.116760220523E+04    0.43546E-04   -0.29039E-04  2400   0.457E-02
   1 F= -.11676022E+04 E0= -.11676022E+04  d E =-.197152E-28
```

The transitions use 1800 bands on a 3×2×2 mesh, and are amplified 600000 times. These are VASP's rows round the strongest, with the energy in eV on its own scale and ε₂ along xx, yy and zz, cut of the off-diagonal columns, which aren't used:

```
   3958.105578821871      0.094481681886      0.178000134127      0.087014985322
   3958.130716612468      0.104380612055      0.176925437298      0.092424908580
   3958.155854403064      0.103851831259      0.184426581073      0.097833671468
   3958.180992193661      0.101016107549      0.202014811911      0.097897684469
   3958.206129984257      0.111201235912      0.216282208775      0.093749919683
   3958.231267774853      0.132728945209      0.218981977925      0.092314136887
   3958.256405565449      0.147079202277      0.216921780978      0.093809947272
   3958.281543356046      0.143030085876      0.208999651956      0.091905559521
   3958.306681146642      0.127655340024      0.190668887143      0.087599020953
   3958.331818937238      0.116672873490      0.169840395245      0.086093375130
   3958.356956727835      0.120905591337      0.155010568080      0.085335623810
   3958.382094518431      0.134875249082      0.143357220183      0.080629731994
   3958.407232309027      0.145965583449      0.131169830247      0.072457821460
```

In the strongest row the mean of xx, yy and zz is 0.153, so before any further broadening σ = 3958.3 eV × (0.153/600000) × 2516 Å³/(ħc = 1973.3 eV Å) = 0.128 Mb, as 1 Å² is 100 Mb. The table's scale differs from the bands' by a constant, and on theirs that row is at 11.11 eV.

With the PAW file's arbitrary constant, the hole changes the energy by (-1167.602) − (-1123.913) = -43.689 eV, and the lowest empty level is at 3.478 eV. So on the scale with that constant, which isn't the photon's energy, the transitions begin at -40.212 eV. This site stands for Ca6, Ca7, Ca9, Ca12.

A hole in Ca8's 1s shell, on a 2×2×1 mesh. The settings with the hole are below, and then the last cycles without it and with it.

```
ENCUT = 450
LREAL = Auto
NBANDS = 379
ISMEAR = 0
SIGMA = 0.03
NELECT = 722.0
METAGGA = R2SCAN
ICORELEVEL = 2
CLNT = 5
CLN = 1
CLL = 0
CLZ = 1

       N       E                     dE             d eps       ncg     rms          rms(c)
DAV:   7    -0.112391335698E+04    0.17928E-03   -0.15364E-03  3645   0.105E-01    0.126E-01
DAV:   8    -0.112391335427E+04    0.27093E-05   -0.28729E-04  2220   0.551E-02
   1 F= -.11239134E+04 E0= -.11239134E+04  d E =-.262899E-22
the core state eigenenergies are
  97-  1s  -3980.5417  2s   -417.2603  2p   -338.0054

       N       E                     dE             d eps       ncg     rms          rms(c)
DAV:  16    -0.116737661670E+04    0.25789E-03   -0.37636E-03  4515   0.124E-01    0.292E-01
DAV:  17    -0.116737663729E+04   -0.20592E-04   -0.80600E-04  3540   0.623E-02
   1 F= -.11673766E+04 E0= -.11673766E+04  d E =-.686405E-18
```

The transitions use 1800 bands on a 3×2×2 mesh, and are amplified 600000 times. These are VASP's rows round the strongest, with the energy in eV on its own scale and ε₂ along xx, yy and zz, cut of the off-diagonal columns, which aren't used:

```
   3958.955617346665      0.195571455521      0.079288170606      0.072346275607
   3958.980762624278      0.181190916643      0.074352723411      0.081347403010
   3959.005907901892      0.172587749327      0.077595543683      0.089180520441
   3959.031053179504      0.185376035514      0.085049332204      0.095104422394
   3959.056198457117      0.228658491076      0.092887689568      0.102815832387
   3959.081343734730      0.277464536987      0.097062516811      0.108629774865
   3959.106489012343      0.292189757732      0.091289745745      0.112131427397
   3959.131634289956      0.278280190309      0.078186711886      0.121439031861
   3959.156779567569      0.271435047634      0.066832178770      0.138969961248
   3959.181924845182      0.265754219622      0.059938713966      0.152966653501
   3959.207070122795      0.233684381854      0.055314036678      0.148623669273
   3959.232215400408      0.187434365095      0.053319995184      0.125107953671
   3959.257360678021      0.154189085164      0.056503973985      0.100422964845
```

In the strongest row the mean of xx, yy and zz is 0.165, so before any further broadening σ = 3959.1 eV × (0.165/600000) × 2516 Å³/(ħc = 1973.3 eV Å) = 0.139 Mb, as 1 Å² is 100 Mb. The table's scale differs from the bands' by a constant, and on theirs that row is at 11.96 eV.

With the PAW file's arbitrary constant, the hole changes the energy by (-1167.377) − (-1123.913) = -43.463 eV, and the lowest empty level is at 3.342 eV. So on the scale with that constant, which isn't the photon's energy, the transitions begin at -40.121 eV. This site stands for Ca1, Ca3, Ca4, Ca8.

### Al2O3, a competing phase

Within 0.02 Å its space group is R-3c, and its cell of 10 atoms has these vectors in Å, which fix x, y and z: a₁ = (-4.7497, 0.0000, 0.0000); a₂ = (2.3749, -4.1134, 0.0000); a₃ = (2.3749, 1.3711, 4.3212). Each atom's number in VASP's tables for this cell (a supercell has its own), its site and its fractional coordinates are:

(This output is printed above, under “Field gradients at the nuclei of CaAlSClO, polymorph S2”.)

| Site | Atoms in the cell | Neighbours (within 1.2 times either atom's nearest, as they are or scaled by covalent radii, with no atom but hydrogen between; a cation among anions lists only those) |
| --- | --- | --- |
| O1 | 6 | 4 Al at 1.85–1.96 Å |
| Al1 | 4 | 6 O at 1.85–1.96 Å |

Its holes are made in a supercell of 60 atoms, in which a hole's images lie at least 8.4 Å away. The electron leaves the cell, whose charge a uniform background cancels.

With this electronic permittivity, from r²SCAN for independent particles, the images' energy is 0.866 eV.

(This output is printed above, under “Core-level photoemission of CaAlSClO, polymorph S2”.)

A hole in O1's 1s shell, on a 2×3×2 mesh. The settings with the hole are below, and then the last cycles without it and with it.

(This output is printed above, under “Core-level photoemission of CaAlSClO, polymorph S2”.)

The transitions use 432 bands on a 4×4×3 mesh, and are amplified 10000 times. These are VASP's rows round the strongest, with the energy in eV on its own scale and ε₂ along xx, yy and zz, cut of the off-diagonal columns, which aren't used:

```
    530.340259908554      1.929523122146      4.228149487884      1.497022409345
    530.361139402698      2.029357893591      4.086598684652      1.846672217313
    530.382018896843      2.033046181966      4.031567003454      2.302391697587
    530.402898390987      2.028001587032      4.591138909123      2.872924607732
    530.423777885132      2.098353059154      5.612035377753      3.418533765861
    530.444657379276      2.200868446628      6.478924689942      3.693794289619
    530.465536873420      2.263776904868      6.652851479287      3.516606801684
    530.486416367565      2.305676955286      5.964429985292      2.966696179444
    530.507295861709      2.385785048748      4.657383190248      2.349911256964
    530.528175355854      2.543951117327      3.254567072152      1.936235061108
    530.549054849998      2.847540348722      2.234005553696      1.831346784604
    530.569934344142      3.303084852250      1.771874859177      2.021920414121
    530.590813838287      3.619923564453      1.728712596842      2.360363551817
```

In the strongest row the mean of xx, yy and zz is 4.14, so before any further broadening σ = 530.5 eV × (4.14/10000) × 507 Å³/(ħc = 1973.3 eV Å) = 5.64 Mb, as 1 Å² is 100 Mb. The table's scale differs from the bands' by a constant, and on theirs that row is at 15.76 eV.

With the PAW file's arbitrary constant, the hole changes the energy by (-711.969) − (-577.835) = -134.133 eV, and the lowest empty level is at 12.785 eV. So on the scale with that constant, which isn't the photon's energy, the transitions begin at -121.348 eV. This site stands for O1.

A hole in Al1's 1s shell, on a 2×3×2 mesh. The settings with the hole are below, and then the last cycles without it and with it.

```
ENCUT = 450
LREAL = Auto
NBANDS = 157
ISMEAR = 0
SIGMA = 0.03
NELECT = 296.0
METAGGA = R2SCAN
ICORELEVEL = 2
CLNT = 2
CLN = 1
CLL = 0
CLZ = 1

       N       E                     dE             d eps       ncg     rms          rms(c)
DAV:   7    -0.577787110051E+03    0.20714E-03   -0.87463E-05  1728   0.543E-02    0.132E-02
DAV:   8    -0.577787099839E+03    0.10212E-04   -0.16689E-05  1552   0.233E-02
   1 F= -.57778710E+03 E0= -.57778710E+03  d E =-.391954E-86
the core state eigenenergies are
  37-  1s  -1521.5413

       N       E                     dE             d eps       ncg     rms          rms(c)
DAV:   4    -0.971195093943E+03   -0.24888E-03   -0.81618E-05  1728   0.350E-02    0.362E-01
DAV:   5    -0.971195095756E+03   -0.18130E-05   -0.19676E-05  1408   0.157E-02
   1 F= -.97119510E+03 E0= -.97119510E+03  d E =-.426389E-11
```

The transitions use 448 bands on a 4×4×3 mesh, and are amplified 90000 times. These are VASP's rows round the strongest, with the energy in eV on its own scale and ε₂ along xx, yy and zz, cut of the off-diagonal columns, which aren't used:

```
   1526.874434893142      1.689730450814      0.563023807960      6.698195735028
   1526.909782174169      2.765437704538      1.021735288413      5.222336496961
   1526.945129455197      3.207514622702      1.204577796908      3.105023706313
   1526.980476736224      2.454432689118      1.014863185064      2.060545945652
   1527.015824017251      2.490799073650      1.479475308206      2.111705530107
   1527.051171298278      4.004237668731      3.930700494394      2.738173285454
   1527.086518579306      5.151732568962      7.352023300519      3.188118621328
   1527.121865860333      4.878940045416      8.168006711267      2.493471190392
   1527.157213141360      3.217012610398      6.010440384959      1.696537591216
   1527.192560422388      1.673170284466      3.746252783437      1.507429685471
   1527.227907703415      1.287513962521      2.932433825115      1.596500939917
   1527.263254984442      1.324294347377      2.716875436052      1.608967904261
   1527.298602265470      1.931070974827      2.450784634446      1.420749625111
```

In the strongest row the mean of xx, yy and zz is 5.23, so before any further broadening σ = 1527.1 eV × (5.23/90000) × 507 Å³/(ħc = 1973.3 eV Å) = 2.28 Mb, as 1 Å² is 100 Mb. The table's scale differs from the bands' by a constant, and on theirs that row is at 15.54 eV.

With the PAW file's arbitrary constant, the hole changes the energy by (-971.195) − (-577.787) = -393.408 eV, and the lowest empty level is at 12.303 eV. So on the scale with that constant, which isn't the photon's energy, the transitions begin at -381.105 eV. This site stands for Al1.

### CaCl2, a competing phase

Within 0.02 Å its space group is Pbca, and its cell of 24 atoms has these vectors in Å, which fix x, y and z: a₁ = (-6.6269, 0.0000, 0.0000); a₂ = (0.0000, 0.0000, -6.8666); a₃ = (0.0000, -12.9182, 0.0000). Each atom's number in VASP's tables for this cell (a supercell has its own), its site and its fractional coordinates are:

(This output is printed above, under “NMR shieldings of CaAlSClO, polymorph S2”.)

(This table is printed above, under “NMR shieldings of CaAlSClO, polymorph S2”.)

Its holes are made in a supercell of 48 atoms, in which a hole's images lie at least 9.5 Å away. The electron leaves the cell, whose charge a uniform background cancels.

With this electronic permittivity, from r²SCAN for independent particles, the images' energy is 0.584 eV.

(This output is printed above, under “Core-level photoemission of CaAlSClO, polymorph S2”.)

A hole in Cl1's 1s shell, on a 2×2×2 mesh. The settings with the hole are below, and then the last cycles without it and with it.

```
ENCUT = 450
LREAL = Auto
NBANDS = 184
ISMEAR = 0
SIGMA = 0.03
METAGGA = R2SCAN
ICORELEVEL = 2
CLNT = 1
CLN = 1
CLL = 0
CLZ = 1
NELECT = 352.0

       N       E                     dE             d eps       ncg     rms          rms(c)
DAV:   6    -0.435977935556E+03    0.58528E-04   -0.41692E-04  3368   0.702E-02    0.540E-02
DAV:   7    -0.435977935552E+03    0.41327E-08   -0.46962E-05  1664   0.331E-02
   1 F= -.43597794E+03 E0= -.43597794E+03  d E =-.615894E-15
the core state eigenenergies are
   1-  1s  -2775.3868  2s   -253.4764  2p   -192.3608

       N       E                     dE             d eps       ncg     rms          rms(c)
DAV:  16    -0.411130032972E+03    0.75324E-04   -0.10549E-03  3696   0.105E-01    0.870E-02
DAV:  17    -0.411130017826E+03    0.15147E-04   -0.12505E-04  1936   0.513E-02
   1 F= -.41113002E+03 E0= -.41113002E+03  d E =-.209313E-25
```

The transitions use 848 bands on a 3×3×2 mesh, and are amplified 300000 times. These are VASP's rows round the strongest, with the energy in eV on its own scale and ε₂ along xx, yy and zz, cut of the off-diagonal columns, which aren't used:

```
   2758.684959131089      0.429276099496      0.544183746042      0.567910044956
   2758.707813111915      0.430658465538      0.514776724435      0.591401499355
   2758.730667092741      0.440173104924      0.467996209749      0.600851022617
   2758.753521073566      0.454461165061      0.426792825696      0.608985202094
   2758.776375054392      0.479411257275      0.391197325113      0.631474393853
   2758.799229035217      0.527699281561      0.349810877625      0.683389321623
   2758.822083016043      0.578866563467      0.297446009835      0.748018148805
   2758.844936996868      0.584562743633      0.247384964161      0.776257319548
   2758.867790977694      0.525659076742      0.211219509653      0.735044480245
   2758.890644958520      0.436486651036      0.183006081990      0.650015939240
   2758.913498939346      0.371117282732      0.159482116913      0.594769881260
   2758.936352920171      0.351600079684      0.148327151400      0.617827690388
   2758.959206900997      0.356917888777      0.150333352708      0.689969910160
```

In the strongest row the mean of xx, yy and zz is 0.541, so before any further broadening σ = 2758.8 eV × (0.541/300000) × 1176 Å³/(ħc = 1973.3 eV Å) = 0.297 Mb, as 1 Å² is 100 Mb. The table's scale differs from the bands' by a constant, and on theirs that row is at 7.60 eV.

With the PAW file's arbitrary constant, the hole changes the energy by (-411.130) − (-435.978) = 24.848 eV, and the lowest empty level is at 6.094 eV. So on the scale with that constant, which isn't the photon's energy, the transitions begin at 30.942 eV. This site stands for Cl1.

A hole in Cl2's 1s shell, on a 2×2×2 mesh. The settings with the hole are below, and then the last cycles without it and with it.

```
ENCUT = 450
LREAL = Auto
NBANDS = 184
ISMEAR = 0
SIGMA = 0.03
METAGGA = R2SCAN
ICORELEVEL = 2
CLNT = 1
CLN = 1
CLL = 0
CLZ = 1
NELECT = 352.0

       N       E                     dE             d eps       ncg     rms          rms(c)
DAV:   6    -0.435978198753E+03    0.71605E-04   -0.46386E-04  3520   0.712E-02    0.532E-02
DAV:   7    -0.435978214000E+03   -0.15247E-04   -0.40253E-05  1664   0.324E-02
   1 F= -.43597821E+03 E0= -.43597821E+03  d E =-.753794E-14
the core state eigenenergies are
   1-  1s  -2775.0816  2s   -253.1545  2p   -192.0404

       N       E                     dE             d eps       ncg     rms          rms(c)
DAV:  16    -0.411422512690E+03   -0.25456E-04   -0.48195E-04  3640   0.846E-02    0.800E-02
DAV:  17    -0.411422501552E+03    0.11138E-04   -0.18052E-05  1664   0.169E-02
   1 F= -.41142250E+03 E0= -.41142250E+03  d E =-.219795E-14
```

The transitions use 848 bands on a 3×3×2 mesh, and are amplified 300000 times. These are VASP's rows round the strongest, with the energy in eV on its own scale and ε₂ along xx, yy and zz, cut of the off-diagonal columns, which aren't used:

```
   2758.847443864534      0.440735752962      0.444437597745      0.431951629847
   2758.870288815463      0.433396426365      0.507907482620      0.445768436272
   2758.893133766391      0.430885694694      0.579787842450      0.460181846898
   2758.915978717320      0.425333536698      0.640656625409      0.471262181381
   2758.938823668248      0.422763986109      0.692993320192      0.501897030291
   2758.961668619177      0.423296745106      0.739098837266      0.555591318961
   2758.984513570106      0.401705502490      0.734913263451      0.592691882931
   2759.007358521034      0.338225983599      0.644454335458      0.582494607860
   2759.030203471963      0.252742749271      0.510266146731      0.546334467880
   2759.053048422891      0.178519003879      0.400379611229      0.518612537482
   2759.075893373820      0.129857598272      0.341852706488      0.497858880164
   2759.098738324748      0.107359631926      0.325921019846      0.462244040705
   2759.121583275677      0.106878946646      0.326916977839      0.409280284379
```

In the strongest row the mean of xx, yy and zz is 0.576, so before any further broadening σ = 2759.0 eV × (0.576/300000) × 1176 Å³/(ħc = 1973.3 eV Å) = 0.316 Mb, as 1 Å² is 100 Mb. The table's scale differs from the bands' by a constant, and on theirs that row is at 7.77 eV.

With the PAW file's arbitrary constant, the hole changes the energy by (-411.423) − (-435.978) = 24.556 eV, and the lowest empty level is at 6.217 eV. So on the scale with that constant, which isn't the photon's energy, the transitions begin at 30.772 eV. This site stands for Cl2.

A hole in Ca1's 1s shell, on a 2×2×2 mesh. The settings with the hole are below, and then the last cycles without it and with it.

```
ENCUT = 450
LREAL = Auto
NBANDS = 185
ISMEAR = 0
SIGMA = 0.03
NELECT = 354.0
METAGGA = R2SCAN
ICORELEVEL = 2
CLNT = 2
CLN = 1
CLL = 0
CLZ = 1

       N       E                     dE             d eps       ncg     rms          rms(c)
DAV:   7    -0.440930492781E+03   -0.57365E-06   -0.66537E-04  4224   0.144E-01    0.637E-02
DAV:   8    -0.440930493098E+03   -0.31734E-06   -0.12350E-04  1728   0.517E-02
   1 F= -.44093049E+03 E0= -.44093049E+03  d E =-.519264E-15
the core state eigenenergies are
  33-  1s  -3980.9848  2s   -417.7119  2p   -338.4565

       N       E                     dE             d eps       ncg     rms          rms(c)
DAV:  12    -0.483844166240E+03   -0.74868E-04   -0.23573E-03  4296   0.165E-01    0.143E-01
DAV:  13    -0.483844121162E+03    0.45078E-04   -0.59202E-05  1800   0.352E-02
   1 F= -.48384412E+03 E0= -.48384412E+03  d E =-.430912E-41
```

The transitions use 848 bands on a 3×3×2 mesh, and are amplified 600000 times. These are VASP's rows round the strongest, with the energy in eV on its own scale and ε₂ along xx, yy and zz, cut of the off-diagonal columns, which aren't used:

```
   3956.909207718728      0.560976923635      0.427004384623      0.725507760064
   3956.934358651046      0.561137391653      0.433282175904      0.699942876888
   3956.959509583364      0.571338208396      0.473880890186      0.747847280080
   3956.984660515682      0.604162559700      0.525632194977      0.818924720863
   3957.009811448000      0.622516582490      0.567525772932      0.811860854893
   3957.034962380319      0.632893019427      0.621451245068      0.732969720742
   3957.060113312637      0.664934623445      0.689388847512      0.649541251711
   3957.085264244955      0.688302251551      0.708503859068      0.584486595086
   3957.110415177273      0.669429546556      0.642711053266      0.540618231185
   3957.135566109591      0.602746068656      0.547405565882      0.535250587140
   3957.160717041909      0.511353199172      0.505669966487      0.577721493607
   3957.185867974227      0.458958078862      0.527997227185      0.627662827122
   3957.211018906546      0.445246030266      0.537074797074      0.613342510305
```

In the strongest row the mean of xx, yy and zz is 0.668, so before any further broadening σ = 3957.1 eV × (0.668/600000) × 1176 Å³/(ħc = 1973.3 eV Å) = 0.262 Mb, as 1 Å² is 100 Mb. The table's scale differs from the bands' by a constant, and on theirs that row is at 9.91 eV.

With the PAW file's arbitrary constant, the hole changes the energy by (-483.844) − (-440.930) = -42.914 eV, and the lowest empty level is at 2.861 eV. So on the scale with that constant, which isn't the photon's energy, the transitions begin at -40.053 eV. This site stands for Ca1.

### CaAl2S4, a competing phase

Within 0.02 Å its space group is Fddd, and its cell of 56 atoms has these vectors in Å, which fix x, y and z: a₁ = (6.0197, 9.9815, 0.0000); a₂ = (-6.0197, 9.9815, 0.0000); a₃ = (6.0197, 0.0000, 10.0316). Each atom's number in VASP's tables for this cell (a supercell has its own), its site and its fractional coordinates are:

(This output is printed above, under “Field gradients at the nuclei of CaAlSClO, polymorph S2”.)

(This table is printed above, under “NMR shieldings of CaAlSClO, polymorph S2”.)

Its holes are made in a supercell of 56 atoms, in which a hole's images lie at least 11.7 Å away. The electron leaves the cell, whose charge a uniform background cancels.

With this electronic permittivity, from r²SCAN for independent particles, the images' energy is 0.392 eV.

(This output is printed above, under “Core-level photoemission of CaAlSClO, polymorph S2”.)

A hole in Al1's 1s shell, on a 2×2×2 mesh. The settings with the hole are below, and then the last cycles without it and with it.

```
ENCUT = 450
LREAL = Auto
NBANDS = 165
ISMEAR = 0
SIGMA = 0.03
NELECT = 312.0
METAGGA = R2SCAN
ICORELEVEL = 2
CLNT = 1
CLN = 1
CLL = 0
CLZ = 1

       N       E                     dE             d eps       ncg     rms          rms(c)
DAV:   9    -0.512080057879E+03    0.59840E-03   -0.12624E-03  4230   0.121E-01    0.189E-01
DAV:  10    -0.512080071899E+03   -0.14021E-04   -0.13133E-04  2445   0.400E-02
   1 F= -.51208007E+03 E0= -.51208007E+03  d E =-.462606E-16
the core state eigenenergies are
   1-  1s  -1526.2305

       N       E                     dE             d eps       ncg     rms          rms(c)
DAV:  27    -0.901705026269E+03   -0.77723E-04   -0.34394E-04  2685   0.553E-02    0.299E-01
DAV:  28    -0.901705079735E+03   -0.53466E-04   -0.13638E-04  2040   0.241E-02
   1 F= -.90170508E+03 E0= -.90170508E+03  d E =-.100661-124
```

The transitions use 840 bands on a 3×3×3 mesh, and are amplified 90000 times. These are VASP's rows round the strongest, with the energy in eV on its own scale and ε₂ along xx, yy and zz, cut of the off-diagonal columns, which aren't used:

```
   1518.472601613220      0.003513764217      0.002847489423      0.257529782807
   1518.507669017913      0.003602674504      0.021616977433      0.252711362063
   1518.542736422607      0.012731362572      0.105031212548      0.691769839800
   1518.577803827301      0.046527932471      0.426267820791      1.910727225701
   1518.612871231994      0.122493654558      1.640874851469      3.078326814078
   1518.647938636688      0.244766009006      4.161842780367      3.187038905178
   1518.683006041382      0.321650752195      5.531939413317      2.480370830374
   1518.718073446075      0.282880577444      3.632913162385      1.543989017644
   1518.753140850769      0.420560199339      1.183463910590      0.858946631869
   1518.788208255462      0.710261007327      0.269116862884      0.703373120578
   1518.823275660156      0.621009540368      0.152707035996      0.783695517967
   1518.858343064849      0.469137977857      0.150256240928      0.799298877024
   1518.893410469543      0.753458329530      0.118920031034      0.757041534736
```

In the strongest row the mean of xx, yy and zz is 2.78, so before any further broadening σ = 1518.7 eV × (2.78/90000) × 1206 Å³/(ħc = 1973.3 eV Å) = 2.86 Mb, as 1 Å² is 100 Mb. The table's scale differs from the bands' by a constant, and on theirs that row is at 7.14 eV.

With the PAW file's arbitrary constant, the hole changes the energy by (-901.705) − (-512.080) = -389.625 eV, and the lowest empty level is at 6.135 eV. So on the scale with that constant, which isn't the photon's energy, the transitions begin at -383.490 eV. This site stands for Al1.

A hole in Al2's 1s shell, on a 2×2×2 mesh. The settings with the hole are below, and then the last cycles without it and with it.

```
ENCUT = 450
LREAL = Auto
NBANDS = 165
ISMEAR = 0
SIGMA = 0.03
NELECT = 312.0
METAGGA = R2SCAN
ICORELEVEL = 2
CLNT = 1
CLN = 1
CLL = 0
CLZ = 1

       N       E                     dE             d eps       ncg     rms          rms(c)
DAV:  14    -0.512079513541E+03   -0.10728E-03   -0.10818E-05  1680   0.179E-02    0.736E-02
DAV:  15    -0.512079486346E+03    0.27195E-04   -0.27633E-05  1680   0.200E-02
   1 F= -.51207949E+03 E0= -.51207949E+03  d E =-.321902E-15
the core state eigenenergies are
   1-  1s  -1526.2371

       N       E                     dE             d eps       ncg     rms          rms(c)
DAV:  46    -0.901672984303E+03   -0.30153E-03   -0.16878E-03  3465   0.840E-02    0.981E-01
DAV:  47    -0.901672981581E+03    0.27219E-05   -0.38863E-04  2445   0.434E-02
   1 F= -.90167298E+03 E0= -.90167298E+03  d E =-.192144E-16
```

The transitions use 840 bands on a 3×3×3 mesh, and are amplified 90000 times. These are VASP's rows round the strongest, with the energy in eV on its own scale and ε₂ along xx, yy and zz, cut of the off-diagonal columns, which aren't used:

```
   1518.439919684674      0.001467819146      0.010992631325      2.830497195206
   1518.474987618650      0.001800239958      0.013425296756      3.465034944774
   1518.510055552626      0.004141205609      0.030786413576      2.870102813824
   1518.545123486602      0.038521332783      0.277191019050      1.760855329488
   1518.580191420578      0.219826418441      1.514995645637      0.689935947463
   1518.615259354554      0.567388840819      3.802184839058      0.166795340644
   1518.650327288530      0.718668784335      4.485925186154      0.045363783658
   1518.685395222506      0.672049563992      2.774513633097      0.019108954186
   1518.720463156483      1.186760905397      1.137889369552      0.014496131607
   1518.755531090459      2.394568575612      0.501408855267      0.029135518077
   1518.790599024435      2.846748445512      0.334277982111      0.051007310592
   1518.825666958411      1.883942440834      0.243314322838      0.064448027338
   1518.860734892387      0.835715506071      0.144793565450      0.047890511060
```

In the strongest row the mean of xx, yy and zz is 1.75, so before any further broadening σ = 1518.7 eV × (1.75/90000) × 1206 Å³/(ħc = 1973.3 eV Å) = 1.8 Mb, as 1 Å² is 100 Mb. The table's scale differs from the bands' by a constant, and on theirs that row is at 7.11 eV.

With the PAW file's arbitrary constant, the hole changes the energy by (-901.673) − (-512.079) = -389.593 eV, and the lowest empty level is at 6.026 eV. So on the scale with that constant, which isn't the photon's energy, the transitions begin at -383.567 eV. This site stands for Al2.

A hole in S3's 1s shell, on a 2×2×2 mesh. The settings with the hole are below, and then the last cycles without it and with it.

```
ENCUT = 450
LREAL = Auto
NBANDS = 161
ISMEAR = 0
SIGMA = 0.03
METAGGA = R2SCAN
ICORELEVEL = 2
CLNT = 2
CLN = 1
CLL = 0
CLZ = 1
NELECT = 304.0

       N       E                     dE             d eps       ncg     rms          rms(c)
DAV:   6    -0.512099626953E+03    0.49090E-04   -0.87122E-04  3990   0.948E-02    0.122E-01
DAV:   7    -0.512099595722E+03    0.31230E-04   -0.36966E-05  1680   0.270E-02
   1 F= -.51209960E+03 E0= -.51209960E+03  d E =-.102534E-10
the core state eigenenergies are
  17-  1s  -2425.6954  2s   -209.9267  2p   -154.5276

       N       E                     dE             d eps       ncg     rms          rms(c)
DAV:  51    -0.466524295017E+03   -0.83921E-03   -0.15485E-03  3870   0.101E-01    0.367E-01
DAV:  52    -0.466524301349E+03   -0.63321E-05   -0.22000E-04  2535   0.472E-02
   1 F= -.46652430E+03 E0= -.46652430E+03  d E =-.141271E-16
```

The transitions use 840 bands on a 3×3×3 mesh, and are amplified 200000 times. These are VASP's rows round the strongest, with the energy in eV on its own scale and ε₂ along xx, yy and zz, cut of the off-diagonal columns, which aren't used:

```
   2412.913107804005      0.322912950935      0.062138656242      0.277022284079
   2412.935648771049      0.509463179891      0.097664196123      0.365899841692
   2412.958189738093      0.724400904656      0.130771388634      0.384376670872
   2412.980730705137      1.001813425933      0.164758775661      0.372607516001
   2413.003271672181      1.312999640677      0.199987977622      0.396190709077
   2413.025812639225      1.511982143043      0.219173546837      0.440582605117
   2413.048353606269      1.530357788373      0.213247308107      0.436693225848
   2413.070894573314      1.456664871712      0.195998661381      0.368909638756
   2413.093435540358      1.329897323116      0.175377450622      0.293774005190
   2413.115976507402      1.098874234685      0.144135819036      0.251513073676
   2413.138517474446      0.812380315483      0.106488624299      0.238797290196
   2413.161058441490      0.590380566466      0.080052144380      0.263631173254
   2413.183599408534      0.449708579178      0.070718249713      0.340168781891
```

In the strongest row the mean of xx, yy and zz is 0.727, so before any further broadening σ = 2413.0 eV × (0.727/200000) × 1206 Å³/(ħc = 1973.3 eV Å) = 0.536 Mb, as 1 Å² is 100 Mb. The table's scale differs from the bands' by a constant, and on theirs that row is at 7.18 eV.

With the PAW file's arbitrary constant, the hole changes the energy by (-466.524) − (-512.100) = 45.575 eV, and the lowest empty level is at 6.852 eV. So on the scale with that constant, which isn't the photon's energy, the transitions begin at 52.428 eV. This site stands for S1, S2, S3, S4.

A hole in Ca1's 1s shell, on a 2×2×2 mesh. The settings with the hole are below, and then the last cycles without it and with it.

```
ENCUT = 450
LREAL = Auto
NBANDS = 162
ISMEAR = 0
SIGMA = 0.03
NELECT = 306.0
METAGGA = R2SCAN
ICORELEVEL = 2
CLNT = 3
CLN = 1
CLL = 0
CLZ = 1

       N       E                     dE             d eps       ncg     rms          rms(c)
DAV:   7    -0.517050290733E+03    0.17768E-03   -0.13555E-03  2910   0.126E-01    0.192E-01
DAV:   8    -0.517050290766E+03   -0.33324E-07   -0.55429E-05  1260   0.331E-02
   1 F= -.51705029E+03 E0= -.51705029E+03  d E =-.396339E-32
the core state eigenenergies are
  49-  1s  -3979.7793  2s   -416.4757  2p   -337.2233

       N       E                     dE             d eps       ncg     rms          rms(c)
DAV:  13    -0.561672472192E+03    0.21195E-03   -0.22659E-04  1980   0.917E-02    0.261E-01
DAV:  14    -0.561672442206E+03    0.29985E-04   -0.92032E-05  1275   0.317E-02
   1 F= -.56167244E+03 E0= -.56167244E+03  d E =-.232810E-37
```

The transitions use 840 bands on a 3×3×3 mesh, and are amplified 600000 times. These are VASP's rows round the strongest, with the energy in eV on its own scale and ε₂ along xx, yy and zz, cut of the off-diagonal columns, which aren't used:

```
   3958.626833299461      0.260617567629      0.285502159490      0.172820992944
   3958.651914801105      0.274919640097      0.256490778834      0.164532563518
   3958.676996302749      0.289646678646      0.215608318241      0.171795215997
   3958.702077804393      0.331136339713      0.201250390342      0.203065379261
   3958.727159306036      0.388370804469      0.224390346068      0.251873914250
   3958.752240807680      0.400776435187      0.254792963206      0.318396044329
   3958.777322309324      0.336445543438      0.261898179353      0.384780080284
   3958.802403810967      0.238937583075      0.253250877719      0.400675980783
   3958.827485312611      0.171155367008      0.250472895928      0.340973683373
   3958.852566814255      0.168738385550      0.256075699676      0.264418159562
   3958.877648315899      0.220872758567      0.264818729293      0.252968110494
   3958.902729817542      0.268521903352      0.279582060458      0.302375104675
   3958.927811319186      0.260886778581      0.308643209019      0.349113620975
```

In the strongest row the mean of xx, yy and zz is 0.328, so before any further broadening σ = 3958.8 eV × (0.328/600000) × 1206 Å³/(ħc = 1973.3 eV Å) = 0.132 Mb, as 1 Å² is 100 Mb. The table's scale differs from the bands' by a constant, and on theirs that row is at 11.63 eV.

With the PAW file's arbitrary constant, the hole changes the energy by (-561.672) − (-517.050) = -44.622 eV, and the lowest empty level is at 4.838 eV. So on the scale with that constant, which isn't the photon's energy, the transitions begin at -39.785 eV. This site stands for Ca1.

A hole in Ca2's 1s shell, on a 2×2×2 mesh. The settings with the hole are below, and then the last cycles without it and with it.

```
ENCUT = 450
LREAL = Auto
NBANDS = 162
ISMEAR = 0
SIGMA = 0.03
NELECT = 306.0
METAGGA = R2SCAN
ICORELEVEL = 2
CLNT = 3
CLN = 1
CLL = 0
CLZ = 1

       N       E                     dE             d eps       ncg     rms          rms(c)
DAV:   7    -0.517049552320E+03    0.76861E-04   -0.71704E-04  2030   0.944E-02    0.158E-01
DAV:   8    -0.517049547003E+03    0.53173E-05   -0.70511E-05  1050   0.336E-02
   1 F= -.51704955E+03 E0= -.51704955E+03  d E =-.178936E-29
the core state eigenenergies are
  49-  1s  -3979.7844  2s   -416.4812  2p   -337.2288

       N       E                     dE             d eps       ncg     rms          rms(c)
DAV:  15    -0.561663938256E+03    0.84303E-04   -0.42576E-04  1920   0.513E-02    0.541E-01
DAV:  16    -0.561663951809E+03   -0.13553E-04   -0.20996E-04  1480   0.406E-02
   1 F= -.56166395E+03 E0= -.56166395E+03  d E =-.218349E-27
```

The transitions use 840 bands on a 3×3×3 mesh, and are amplified 600000 times. These are VASP's rows round the strongest, with the energy in eV on its own scale and ε₂ along xx, yy and zz, cut of the off-diagonal columns, which aren't used:

```
   3958.847939885514      0.208256291409      0.298549841447      0.337504583942
   3958.873022649552      0.181073182733      0.293883578868      0.330443111328
   3958.898105413590      0.185234017209      0.280588328604      0.307217452555
   3958.923188177628      0.201402318082      0.268385325494      0.332156945262
   3958.948270941666      0.219260137101      0.238551697914      0.411078029682
   3958.973353705704      0.244089327600      0.214726342033      0.499859915918
   3958.998436469742      0.273379167356      0.236545972010      0.533729509817
   3959.023519233780      0.279795208023      0.292068186173      0.462272466251
   3959.048601997818      0.263054826735      0.356469181413      0.321998991771
   3959.073684761855      0.247325624804      0.418711950387      0.207563681970
   3959.098767525893      0.215034925283      0.452827257715      0.153397281736
   3959.123850289931      0.153039184928      0.424075093718      0.129546561297
   3959.148933053969      0.096455608377      0.346834603434      0.128768352924
```

In the strongest row the mean of xx, yy and zz is 0.348, so before any further broadening σ = 3959.0 eV × (0.348/600000) × 1206 Å³/(ħc = 1973.3 eV Å) = 0.14 Mb, as 1 Å² is 100 Mb. The table's scale differs from the bands' by a constant, and on theirs that row is at 11.85 eV.

With the PAW file's arbitrary constant, the hole changes the energy by (-561.664) − (-517.050) = -44.614 eV, and the lowest empty level is at 4.850 eV. So on the scale with that constant, which isn't the photon's energy, the transitions begin at -39.764 eV. This site stands for Ca2.

A hole in Ca3's 1s shell, on a 2×2×2 mesh. The settings with the hole are below, and then the last cycles without it and with it.

```
ENCUT = 450
LREAL = Auto
NBANDS = 162
ISMEAR = 0
SIGMA = 0.03
NELECT = 306.0
METAGGA = R2SCAN
ICORELEVEL = 2
CLNT = 3
CLN = 1
CLL = 0
CLZ = 1

       N       E                     dE             d eps       ncg     rms          rms(c)
DAV:   7    -0.517050270868E+03    0.63232E-04   -0.50504E-04  1740   0.822E-02    0.141E-01
DAV:   8    -0.517050263810E+03    0.70580E-05   -0.85128E-05  1050   0.324E-02
   1 F= -.51705026E+03 E0= -.51705026E+03  d E =-.195869E-30
the core state eigenenergies are
  49-  1s  -3979.7795  2s   -416.4759  2p   -337.2235

       N       E                     dE             d eps       ncg     rms          rms(c)
DAV:  12    -0.561675738618E+03    0.11765E-03   -0.32998E-04  1930   0.669E-02    0.205E-01
DAV:  13    -0.561675734125E+03    0.44925E-05   -0.18645E-04  1530   0.345E-02
   1 F= -.56167573E+03 E0= -.56167573E+03  d E =-.113405E-18
```

The transitions use 840 bands on a 3×3×3 mesh, and are amplified 600000 times. These are VASP's rows round the strongest, with the energy in eV on its own scale and ε₂ along xx, yy and zz, cut of the off-diagonal columns, which aren't used:

```
   3958.062601046353      0.412747261072      0.190803732918      0.094243186893
   3958.087684880802      0.404496670097      0.201165577088      0.110807092349
   3958.112768715251      0.403691762864      0.180279699434      0.117333084361
   3958.137852549699      0.452500859062      0.146433323729      0.113805875768
   3958.162936384148      0.557921401246      0.149186652169      0.106510211604
   3958.188020218596      0.670111240827      0.215734073552      0.114037128244
   3958.213104053045      0.713741496580      0.292222292062      0.152759990042
   3958.238187887493      0.652949657800      0.300034547873      0.194427513621
   3958.263271721942      0.539244036322      0.245879566463      0.191695695918
   3958.288355556390      0.458514881969      0.197689149699      0.154263502824
   3958.313439390839      0.412918429633      0.177026267851      0.133346105855
   3958.338523225288      0.343698905983      0.157811598504      0.156600269746
   3958.363607059736      0.261480728358      0.138568870850      0.210677348372
```

In the strongest row the mean of xx, yy and zz is 0.386, so before any further broadening σ = 3958.2 eV × (0.386/600000) × 1206 Å³/(ħc = 1973.3 eV Å) = 0.156 Mb, as 1 Å² is 100 Mb. The table's scale differs from the bands' by a constant, and on theirs that row is at 11.07 eV.

With the PAW file's arbitrary constant, the hole changes the energy by (-561.676) − (-517.050) = -44.625 eV, and the lowest empty level is at 4.835 eV. So on the scale with that constant, which isn't the photon's energy, the transitions begin at -39.791 eV. This site stands for Ca3.

### CaS, a competing phase

Within 0.02 Å its space group is Fm-3m, and its cell of 2 atoms has these vectors in Å, which fix x, y and z: a₁ = (0.0000, 2.8355, 2.8355); a₂ = (2.8355, 0.0000, 2.8355); a₃ = (2.8355, 2.8355, 0.0000). Each atom's number in VASP's tables for this cell (a supercell has its own), its site and its fractional coordinates are:

```
  1 S1    0.00000 0.00000 0.00000
  2 Ca1   0.50000 0.50000 0.50000
```

| Site | Atoms in the cell | Neighbours (within 1.2 times either atom's nearest, as they are or scaled by covalent radii, with no atom but hydrogen between; a cation among anions lists only those) |
| --- | --- | --- |
| S1 | 1 | 6 Ca at 2.84 Å |
| Ca1 | 1 | 6 S at 2.84 Å |

Its holes are made in a supercell of 26 atoms, in which a hole's images lie at least 9.0 Å away. The electron leaves the cell, whose charge a uniform background cancels.

With this electronic permittivity, from r²SCAN for independent particles, the images' energy is 0.502 eV.

(This output is printed above, under “Core-level photoemission of CaAlSClO, polymorph S2”.)

A hole in S1's 1s shell, on a 2×2×2 mesh. The settings with the hole are below, and then the last cycles without it and with it.

```
ENCUT = 450
LREAL = Auto
NBANDS = 99
ISMEAR = 0
SIGMA = 0.03
METAGGA = R2SCAN
ICORELEVEL = 2
CLNT = 1
CLN = 1
CLL = 0
CLZ = 1
NELECT = 182.0

       N       E                     dE             d eps       ncg     rms          rms(c)
DAV:   8    -0.259107100434E+03   -0.59523E-04   -0.11179E-05   480   0.259E-02    0.162E-03
DAV:   9    -0.259107106925E+03   -0.64905E-05   -0.75043E-06   472   0.182E-02
   1 F= -.25910711E+03 E0= -.25910711E+03  d E =-.116881E-11
the core state eigenenergies are
   1-  1s  -2425.5864  2s   -209.8129  2p   -154.4143

       N       E                     dE             d eps       ncg     rms          rms(c)
DAV:  49    -0.213853472655E+03    0.62449E-04   -0.17110E-04   776   0.536E-02    0.144E-01
DAV:  50    -0.213853450949E+03    0.21706E-04   -0.62460E-05   552   0.283E-02
   1 F= -.21385345E+03 E0= -.21385345E+03  d E =-.185520E-17
```

The transitions use 432 bands on a 4×4×4 mesh, and are amplified 200000 times. These are VASP's rows round the strongest, with the energy in eV on its own scale and ε₂ along xx, yy and zz, cut of the off-diagonal columns, which aren't used:

```
   2418.643363340392      0.467603429857      0.467603429857      0.467603429857
   2418.665676446466      0.499639843267      0.499639843267      0.499639843267
   2418.687989552542      0.573848785536      0.573848785536      0.573848785536
   2418.710302658617      0.691093749523      0.691093749523      0.691093749523
   2418.732615764692      0.820922264823      0.820922264823      0.820922264823
   2418.754928870767      0.918390807181      0.918390807181      0.918390807181
   2418.777241976842      0.959982098968      0.959982098968      0.959982098968
   2418.799555082917      0.937983968460      0.937983968460      0.937983968460
   2418.821868188993      0.858885779351      0.858885779351      0.858885779351
   2418.844181295068      0.766054307945      0.766054307945      0.766054307945
   2418.866494401143      0.707352384620      0.707352384620      0.707352384620
   2418.888807507218      0.689894933306      0.689894933306      0.689894933306
   2418.911120613293      0.679766341288      0.679766341288      0.679766341288
```

In the strongest row the mean of xx, yy and zz is 0.96, so before any further broadening σ = 2418.8 eV × (0.96/200000) × 593 Å³/(ħc = 1973.3 eV Å) = 0.349 Mb, as 1 Å² is 100 Mb. The table's scale differs from the bands' by a constant, and on theirs that row is at 12.91 eV.

With the PAW file's arbitrary constant, the hole changes the energy by (-213.853) − (-259.107) = 45.254 eV, and the lowest empty level is at 5.610 eV. So on the scale with that constant, which isn't the photon's energy, the transitions begin at 50.863 eV. This site stands for S1.

A hole in Ca1's 1s shell, on a 2×2×2 mesh. The settings with the hole are below, and then the last cycles without it and with it.

```
ENCUT = 450
LREAL = Auto
NBANDS = 100
ISMEAR = 0
SIGMA = 0.03
NELECT = 184.0
METAGGA = R2SCAN
ICORELEVEL = 2
CLNT = 2
CLN = 1
CLL = 0
CLZ = 1

       N       E                     dE             d eps       ncg     rms          rms(c)
DAV:   8    -0.264060233969E+03   -0.20402E-03   -0.73755E-05   680   0.404E-02    0.344E-02
DAV:   9    -0.264060236648E+03   -0.26797E-05   -0.10724E-05   512   0.285E-02
   1 F= -.26406024E+03 E0= -.26406024E+03  d E =-.252966E-17
the core state eigenenergies are
  14-  1s  -3979.1925  2s   -415.9144  2p   -336.6587

       N       E                     dE             d eps       ncg     rms          rms(c)
DAV:  17    -0.309324477542E+03    0.84989E-04   -0.14418E-04   864   0.491E-02    0.191E-01
DAV:  18    -0.309324489388E+03   -0.11846E-04   -0.14161E-04   880   0.336E-02
   1 F= -.30932449E+03 E0= -.30932449E+03  d E =-.111840E-14
```

The transitions use 432 bands on a 4×4×4 mesh, and are amplified 600000 times. These are VASP's rows round the strongest, with the energy in eV on its own scale and ε₂ along xx, yy and zz, cut of the off-diagonal columns, which aren't used:

```
   3960.464353477681      0.478345388106      0.478345388106      0.478345388106
   3960.489262362322      0.417352874938      0.417352874938      0.417352874938
   3960.514171246963      0.372913796712      0.372913796712      0.372913796712
   3960.539080131604      0.428746877554      0.428746877554      0.428746877554
   3960.563989016244      0.623127604795      0.623127604795      0.623127604795
   3960.588897900885      0.827852242138      0.827852242138      0.827852242138
   3960.613806785526      0.846898465733      0.846898465733      0.846898465733
   3960.638715670167      0.671479745521      0.671479745521      0.671479745521
   3960.663624554807      0.469357565943      0.469357565943      0.469357565943
   3960.688533439448      0.350157026141      0.350157026141      0.350157026141
   3960.713442324089      0.301016492401      0.301016492401      0.301016492401
   3960.738351208729      0.285373240748      0.285373240748      0.285373240748
   3960.763260093370      0.300108528912      0.300108528912      0.300108528912
```

In the strongest row the mean of xx, yy and zz is 0.847, so before any further broadening σ = 3960.6 eV × (0.847/600000) × 593 Å³/(ħc = 1973.3 eV Å) = 0.168 Mb, as 1 Å² is 100 Mb. The table's scale differs from the bands' by a constant, and on theirs that row is at 13.47 eV.

With the PAW file's arbitrary constant, the hole changes the energy by (-309.324) − (-264.060) = -45.264 eV, and the lowest empty level is at 4.897 eV. So on the scale with that constant, which isn't the photon's energy, the transitions begin at -40.367 eV. This site stands for Ca1.

### The spectra

Each is the mean over directions and sites, broadened by a Gaussian of 0.7 eV and a Lorentzian of 0.4 eV. Energies are counted from where the reference's curve first reaches half its greatest height. Two crystals' maxima need not be the same features. So the reference's whole curve is moved, in steps of 0.01 eV up to 4 either way, and scaled, until it fits the other best by least squares, leaving out the last 4 eV. The misfit is the root mean square of what is left, as a share of the curve's own, and the shift is given only where that is under 15%. Transitions are kept up to 20 eV above the lowest empty level, or until bands run out, so an edge with weak low states ends soon after its main peak. A charged cell's images would raise a tightly bound final state by their energy and lower a free one by as much, so they aren't corrected for. The error bar is the largest of the difference between two crystals' image energies, the fit's own uncertainty, taken as half the range of shifts whose misfit is within a tenth of the best, and the spectra's step of 0.05 eV. Al's curve in S2 rests only on Al8 and Al10 (of 12 sites). No edge came from Al4, which may differ. Ca's curve in S2 rests only on Ca5, Ca7 and Ca8 (of 12 sites). No edge came from Ca3, which may differ. In S2 these sites' edges stand in for their element's other sites: O3, O9 and O12 (of 12 sites); S1, S6 and S7 (of 12 sites); Cl3, Cl6 and Cl8 (of 12 sites).

#### O

The curves' zero, the half height of Al2O3's, lies at -119.03 eV on the scale with the file's constant. The cross-sections are in Mb per atom.

| Energy (eV) | CaAlSClO (S2) | Al2O3 |
| --- | --- | --- |
| -6.25 | 0.00823 | 0 |
| -6.00 | 0.00981 | 0 |
| -5.75 | 0.0115 | 0 |
| -5.50 | 0.0136 | 0 |
| -5.25 | 0.016 | 0.00374 |
| -5.00 | 0.0189 | 0.00542 |
| -4.75 | 0.0225 | 0.00711 |
| -4.50 | 0.027 | 0.00885 |
| -4.25 | 0.0331 | 0.0107 |
| -4.00 | 0.0417 | 0.0128 |
| -3.75 | 0.0551 | 0.0151 |
| -3.50 | 0.0772 | 0.0179 |
| -3.25 | 0.115 | 0.0211 |
| -3.00 | 0.187 | 0.025 |
| -2.75 | 0.325 | 0.0301 |
| -2.50 | 0.551 | 0.037 |
| -2.25 | 0.82 | 0.0471 |
| -2.00 | 1.02 | 0.0612 |
| -1.75 | 1.11 | 0.0798 |
| -1.50 | 1.17 | 0.103 |
| -1.25 | 1.28 | 0.139 |
| -1.00 | 1.37 | 0.207 |
| -0.75 | 1.4 | 0.335 |
| -0.50 | 1.34 | 0.53 |
| -0.25 | 1.24 | 0.776 |
| +0.00 | 1.14 | 1.09 |
| +0.25 | 1.07 | 1.5 |
| +0.50 | 1.03 | 1.93 |
| +0.75 | 1 | 2.16 |
| +1.00 | 0.972 | 2.12 |
| +1.25 | 0.947 | 1.96 |
| +1.50 | 0.94 | 1.8 |
| +1.75 | 0.942 | 1.68 |
| +2.00 | 0.942 | 1.61 |
| +2.25 | 0.929 | 1.55 |
| +2.50 | 0.892 | 1.49 |
| +2.75 | 0.835 | 1.43 |
| +3.00 | 0.776 | 1.4 |
| +3.25 | 0.719 | 1.4 |
| +3.50 | 0.671 | 1.39 |
| +3.75 | 0.636 | 1.37 |
| +4.00 | 0.613 | 1.32 |
| +4.25 | 0.593 | 1.25 |
| +4.50 | 0.571 | 1.18 |
| +4.75 | 0.551 | 1.12 |
| +5.00 | 0.535 | 1.05 |
| +5.25 | 0.517 | 0.971 |
| +5.50 | 0.493 | 0.894 |
| +5.75 | 0.467 | 0.844 |
| +6.00 | 0.443 | 0.83 |
| +6.25 | 0.418 | 0.819 |
| +6.50 | 0.391 | 0.763 |
| +6.75 | 0.366 | 0.659 |
| +7.00 | 0.346 | 0.547 |
| +7.25 | 0.332 | 0.461 |
| +7.50 | 0.326 | 0.406 |
| +7.75 | 0.327 | 0.364 |
| +8.00 | 0.337 | 0.32 |
| +8.25 | 0.354 | 0.271 |
| +8.50 | 0.376 | 0.232 |
| +8.75 | 0.401 | 0.213 |
| +9.00 | 0.431 | 0.209 |
| +9.25 | 0.462 | 0.209 |
| +9.50 | 0.491 | 0.213 |
| +9.75 | 0.515 | 0.219 |
| +10.00 | 0.539 | 0.224 |
| +10.25 | 0.561 | 0.224 |
| +10.50 | 0.579 | 0.221 |
| +10.75 | 0.592 | 0.221 |
| +11.00 | 0.598 | 0.227 |
| +11.25 | 0.598 | 0.237 |
| +11.50 | 0.593 | 0.254 |
| +11.75 | 0.587 | 0.281 |
| +12.00 | 0.588 | 0.312 |
| +12.25 | 0.598 | 0.33 |
| +12.50 | 0.614 | 0.329 |
| +12.75 | 0.63 | 0.318 |
| +13.00 | 0.643 | 0.309 |
| +13.25 | 0.645 | 0.311 |
| +13.50 | 0.63 | 0.322 |
| +13.75 | 0.604 | 0.339 |
| +14.00 | 0.576 | 0.359 |
| +14.25 | 0.55 | 0.378 |
| +14.50 | 0.529 | 0.388 |
| +14.75 | 0.51 | 0.382 |
| +15.00 | 0.493 | 0.368 |
| +15.25 | 0.481 | 0.364 |
| +15.50 | 0.473 | 0.377 |
| +15.75 |  | 0.389 |
| +16.00 |  | 0.39 |
| +16.25 |  | 0.388 |
| +16.50 |  | 0.392 |

#### Al

The curves' zero, the half height of Al2O3's, lies at -378.47 eV on the scale with the file's constant. The cross-sections are in Mb per atom.

| Energy (eV) | CaAlSClO (S2) | Al2O3 | CaAl2S4 |
| --- | --- | --- | --- |
| -8.10 | 0.00158 | 0 | 0.00328 |
| -7.85 | 0.00189 | 0 | 0.00379 |
| -7.60 | 0.00221 | 0 | 0.0044 |
| -7.35 | 0.00261 | 0 | 0.00514 |
| -7.10 | 0.00307 | 0 | 0.00605 |
| -6.85 | 0.00364 | 0 | 0.00718 |
| -6.60 | 0.0043 | 0 | 0.00865 |
| -6.35 | 0.0051 | 0 | 0.0106 |
| -6.10 | 0.00614 | 0 | 0.0135 |
| -5.85 | 0.00754 | 0 | 0.018 |
| -5.60 | 0.00959 | 0 | 0.0257 |
| -5.35 | 0.013 | 0.00118 | 0.0389 |
| -5.10 | 0.0196 | 0.00185 | 0.0611 |
| -4.85 | 0.0335 | 0.00245 | 0.105 |
| -4.60 | 0.0564 | 0.00291 | 0.198 |
| -4.35 | 0.0793 | 0.00336 | 0.349 |
| -4.10 | 0.0914 | 0.00385 | 0.489 |
| -3.85 | 0.108 | 0.00441 | 0.521 |
| -3.60 | 0.163 | 0.00508 | 0.454 |
| -3.35 | 0.263 | 0.00589 | 0.368 |
| -3.10 | 0.359 | 0.00688 | 0.307 |
| -2.85 | 0.392 | 0.00815 | 0.266 |
| -2.60 | 0.36 | 0.00977 | 0.234 |
| -2.35 | 0.31 | 0.0118 | 0.21 |
| -2.10 | 0.272 | 0.0142 | 0.194 |
| -1.85 | 0.25 | 0.0175 | 0.184 |
| -1.60 | 0.24 | 0.0225 | 0.174 |
| -1.35 | 0.237 | 0.031 | 0.162 |
| -1.10 | 0.231 | 0.046 | 0.152 |
| -0.85 | 0.218 | 0.0726 | 0.145 |
| -0.60 | 0.202 | 0.119 | 0.142 |
| -0.35 | 0.19 | 0.204 | 0.142 |
| -0.10 | 0.186 | 0.351 | 0.142 |
| +0.15 | 0.188 | 0.553 | 0.145 |
| +0.40 | 0.193 | 0.737 | 0.148 |
| +0.65 | 0.198 | 0.798 | 0.151 |
| +0.90 | 0.201 | 0.707 | 0.152 |
| +1.15 | 0.199 | 0.54 | 0.148 |
| +1.40 | 0.194 | 0.392 | 0.141 |
| +1.65 | 0.188 | 0.301 | 0.133 |
| +1.90 | 0.179 | 0.259 | 0.124 |
| +2.15 | 0.171 | 0.244 | 0.116 |
| +2.40 | 0.164 | 0.241 | 0.111 |
| +2.65 | 0.157 | 0.24 | 0.106 |
| +2.90 | 0.152 | 0.24 | 0.103 |
| +3.15 | 0.148 | 0.244 | 0.101 |
| +3.40 | 0.144 | 0.255 | 0.102 |
| +3.65 | 0.141 | 0.271 | 0.104 |
| +3.90 | 0.141 | 0.29 | 0.106 |
| +4.15 | 0.144 | 0.305 | 0.107 |
| +4.40 | 0.148 | 0.313 | 0.11 |
| +4.65 | 0.15 | 0.308 | 0.116 |
| +4.90 | 0.15 | 0.293 | 0.124 |
| +5.15 | 0.15 | 0.274 | 0.132 |
| +5.40 | 0.149 | 0.261 | 0.137 |
| +5.65 | 0.147 | 0.257 | 0.138 |
| +5.90 | 0.148 | 0.261 | 0.135 |
| +6.15 | 0.153 | 0.26 | 0.129 |
| +6.40 | 0.162 | 0.236 | 0.122 |
| +6.65 | 0.171 | 0.19 | 0.116 |
| +6.90 | 0.177 | 0.142 | 0.112 |
| +7.15 | 0.176 | 0.113 | 0.109 |
| +7.40 | 0.17 | 0.101 | 0.108 |
| +7.65 | 0.163 | 0.0993 | 0.109 |
| +7.90 | 0.155 | 0.102 | 0.114 |
| +8.15 | 0.145 | 0.107 | 0.12 |
| +8.40 | 0.136 | 0.117 | 0.123 |
| +8.65 | 0.132 | 0.128 | 0.121 |
| +8.90 | 0.13 | 0.133 | 0.115 |
| +9.15 | 0.131 | 0.128 | 0.108 |
| +9.40 | 0.131 | 0.121 | 0.102 |
| +9.65 | 0.131 | 0.115 | 0.0993 |
| +9.90 | 0.131 | 0.108 | 0.0993 |
| +10.15 | 0.132 | 0.0995 | 0.101 |
| +10.40 | 0.133 | 0.0916 | 0.103 |
| +10.65 | 0.134 | 0.0866 | 0.104 |
| +10.90 | 0.133 | 0.0861 | 0.105 |
| +11.15 | 0.131 | 0.0891 | 0.106 |
| +11.40 | 0.128 | 0.0949 | 0.108 |
| +11.65 | 0.123 | 0.104 | 0.109 |
| +11.90 | 0.119 | 0.116 | 0.109 |
| +12.15 | 0.117 | 0.125 | 0.109 |
| +12.40 | 0.116 | 0.124 | 0.11 |
| +12.65 | 0.115 | 0.112 | 0.112 |
| +12.90 | 0.113 | 0.0984 | 0.114 |
| +13.15 | 0.111 | 0.0885 | 0.113 |
| +13.40 | 0.11 | 0.0843 | 0.11 |
| +13.65 | 0.109 | 0.0852 | 0.106 |
| +13.90 | 0.107 | 0.09 |  |
| +14.15 | 0.104 | 0.0954 |  |
| +14.40 | 0.0996 | 0.0973 |  |
| +14.65 |  | 0.0938 |  |
| +14.90 |  | 0.0874 |  |
| +15.15 |  | 0.0826 |  |
| +15.40 |  | 0.0819 |  |
| +15.65 |  | 0.0826 |  |
| +15.90 |  | 0.0802 |  |
| +16.15 |  | 0.0748 |  |

#### S

The curves' zero, the half height of CaAl2S4's, lies at 52.53 eV on the scale with the file's constant. The cross-sections are in Mb per atom.

| Energy (eV) | CaAlSClO (S2) | CaAl2S4 | CaS |
| --- | --- | --- | --- |
| -4.65 | 0.00068 | 0.000668 | 0.000529 |
| -4.40 | 0.000853 | 0.00083 | 0.000662 |
| -4.15 | 0.00106 | 0.00102 | 0.000841 |
| -3.90 | 0.00132 | 0.00125 | 0.00106 |
| -3.65 | 0.00161 | 0.00153 | 0.0013 |
| -3.40 | 0.00196 | 0.00185 | 0.00156 |
| -3.15 | 0.00237 | 0.0022 | 0.00186 |
| -2.90 | 0.00286 | 0.0026 | 0.00221 |
| -2.65 | 0.00347 | 0.00305 | 0.00264 |
| -2.40 | 0.00426 | 0.00359 | 0.00324 |
| -2.15 | 0.00535 | 0.00428 | 0.0041 |
| -1.90 | 0.00701 | 0.00517 | 0.00551 |
| -1.65 | 0.00993 | 0.00636 | 0.00793 |
| -1.40 | 0.0161 | 0.00807 | 0.0118 |
| -1.15 | 0.0296 | 0.0107 | 0.0176 |
| -0.90 | 0.0539 | 0.0155 | 0.0258 |
| -0.65 | 0.0813 | 0.0255 | 0.0373 |
| -0.40 | 0.0943 | 0.0478 | 0.0518 |
| -0.15 | 0.0918 | 0.0892 | 0.0684 |
| +0.10 | 0.091 | 0.141 | 0.0872 |
| +0.35 | 0.1 | 0.177 | 0.107 |
| +0.60 | 0.116 | 0.188 | 0.124 |
| +0.85 | 0.135 | 0.188 | 0.135 |
| +1.10 | 0.157 | 0.189 | 0.145 |
| +1.35 | 0.179 | 0.193 | 0.159 |
| +1.60 | 0.199 | 0.202 | 0.179 |
| +1.85 | 0.214 | 0.216 | 0.194 |
| +2.10 | 0.221 | 0.227 | 0.195 |
| +2.35 | 0.22 | 0.226 | 0.183 |
| +2.60 | 0.213 | 0.209 | 0.165 |
| +2.85 | 0.2 | 0.183 | 0.149 |
| +3.10 | 0.185 | 0.157 | 0.141 |
| +3.35 | 0.171 | 0.137 | 0.145 |
| +3.60 | 0.159 | 0.125 | 0.155 |
| +3.85 | 0.151 | 0.117 | 0.161 |
| +4.10 | 0.146 | 0.11 | 0.161 |
| +4.35 | 0.143 | 0.106 | 0.155 |
| +4.60 | 0.138 | 0.105 | 0.149 |
| +4.85 | 0.131 | 0.108 | 0.15 |
| +5.10 | 0.125 | 0.114 | 0.165 |
| +5.35 | 0.12 | 0.12 | 0.184 |
| +5.60 | 0.118 | 0.123 | 0.194 |
| +5.85 | 0.117 | 0.122 | 0.187 |
| +6.10 | 0.114 | 0.12 | 0.167 |
| +6.35 | 0.11 | 0.118 | 0.144 |
| +6.60 | 0.105 | 0.116 | 0.126 |
| +6.85 | 0.1 | 0.111 | 0.115 |
| +7.10 | 0.0948 | 0.104 | 0.104 |
| +7.35 | 0.0892 | 0.0979 | 0.0867 |
| +7.60 | 0.0843 | 0.0919 | 0.0696 |
| +7.85 | 0.0809 | 0.0862 | 0.0586 |
| +8.10 | 0.0788 | 0.0811 | 0.0517 |
| +8.35 | 0.0776 | 0.0768 | 0.046 |
| +8.60 | 0.0763 | 0.0732 | 0.0427 |
| +8.85 | 0.0741 | 0.0706 | 0.0437 |
| +9.10 | 0.071 | 0.0696 | 0.048 |
| +9.35 | 0.068 | 0.0709 | 0.0533 |
| +9.60 | 0.0659 | 0.0748 | 0.0569 |
| +9.85 | 0.0653 | 0.0811 | 0.0602 |
| +10.10 | 0.0665 | 0.0886 | 0.0688 |
| +10.35 | 0.0692 | 0.0955 | 0.0841 |
| +10.60 | 0.0727 | 0.1 | 0.0981 |
| +10.85 | 0.0761 | 0.102 | 0.101 |
| +11.10 | 0.0792 | 0.101 | 0.0901 |
| +11.35 | 0.0823 | 0.099 | 0.0727 |
| +11.60 | 0.0852 | 0.0969 | 0.0606 |
| +11.85 | 0.0882 | 0.0963 | 0.0603 |
| +12.10 | 0.091 | 0.0995 | 0.0691 |
| +12.35 | 0.0938 | 0.107 | 0.0792 |
| +12.60 | 0.097 | 0.114 | 0.0831 |
| +12.85 | 0.1 | 0.118 | 0.0803 |
| +13.10 | 0.103 | 0.118 | 0.0781 |
| +13.35 | 0.104 | 0.117 | 0.0838 |
| +13.60 | 0.105 | 0.116 | 0.098 |
| +13.85 | 0.105 | 0.116 | 0.115 |
| +14.10 | 0.105 | 0.117 | 0.127 |
| +14.35 | 0.104 | 0.119 | 0.133 |
| +14.60 | 0.104 | 0.12 | 0.137 |
| +14.85 | 0.105 | 0.12 | 0.147 |
| +15.10 | 0.107 | 0.12 | 0.16 |
| +15.35 | 0.11 | 0.118 | 0.169 |
| +15.60 | 0.112 | 0.116 | 0.164 |
| +15.85 | 0.116 | 0.116 | 0.143 |
| +16.10 | 0.118 | 0.116 | 0.114 |
| +16.35 | 0.119 | 0.116 | 0.089 |
| +16.60 | 0.119 | 0.118 | 0.0727 |
| +16.85 | 0.119 | 0.12 | 0.0632 |
| +17.10 | 0.117 | 0.121 | 0.0563 |
| +17.35 | 0.114 | 0.121 |  |
| +17.60 | 0.111 | 0.12 |  |
| +17.85 | 0.108 | 0.119 |  |
| +18.10 |  | 0.116 |  |
| +18.35 |  | 0.112 |  |
| +18.60 |  | 0.109 |  |

#### Cl

The curves' zero, the half height of CaCl2's, lies at 31.29 eV on the scale with the file's constant. The cross-sections are in Mb per atom.

| Energy (eV) | CaAlSClO (S2) | CaCl2 |
| --- | --- | --- |
| -3.90 | 0.0013 | 0.0011 |
| -3.65 | 0.00153 | 0.00128 |
| -3.40 | 0.0018 | 0.0015 |
| -3.15 | 0.00212 | 0.00175 |
| -2.90 | 0.00252 | 0.00205 |
| -2.65 | 0.00304 | 0.00243 |
| -2.40 | 0.00374 | 0.00295 |
| -2.15 | 0.00474 | 0.00362 |
| -1.90 | 0.00631 | 0.00451 |
| -1.65 | 0.00919 | 0.00581 |
| -1.40 | 0.015 | 0.00793 |
| -1.15 | 0.0257 | 0.012 |
| -0.90 | 0.042 | 0.0203 |
| -0.65 | 0.0626 | 0.0354 |
| -0.40 | 0.0846 | 0.0566 |
| -0.15 | 0.103 | 0.0795 |
| +0.10 | 0.114 | 0.102 |
| +0.35 | 0.121 | 0.127 |
| +0.60 | 0.132 | 0.155 |
| +0.85 | 0.148 | 0.176 |
| +1.10 | 0.162 | 0.179 |
| +1.35 | 0.165 | 0.164 |
| +1.60 | 0.155 | 0.141 |
| +1.85 | 0.14 | 0.12 |
| +2.10 | 0.125 | 0.106 |
| +2.35 | 0.114 | 0.1 |
| +2.60 | 0.106 | 0.0983 |
| +2.85 | 0.103 | 0.102 |
| +3.10 | 0.105 | 0.114 |
| +3.35 | 0.108 | 0.132 |
| +3.60 | 0.112 | 0.142 |
| +3.85 | 0.113 | 0.139 |
| +4.10 | 0.113 | 0.128 |
| +4.35 | 0.111 | 0.119 |
| +4.60 | 0.106 | 0.116 |
| +4.85 | 0.101 | 0.119 |
| +5.10 | 0.097 | 0.123 |
| +5.35 | 0.094 | 0.122 |
| +5.60 | 0.0914 | 0.117 |
| +5.85 | 0.0889 | 0.109 |
| +6.10 | 0.0862 | 0.101 |
| +6.35 | 0.0831 | 0.095 |
| +6.60 | 0.0793 | 0.0901 |
| +6.85 | 0.0754 | 0.0848 |
| +7.10 | 0.0722 | 0.0789 |
| +7.35 | 0.0703 | 0.0727 |
| +7.60 | 0.069 | 0.0674 |
| +7.85 | 0.0677 | 0.0637 |
| +8.10 | 0.0662 | 0.061 |
| +8.35 | 0.0648 | 0.0588 |
| +8.60 | 0.064 | 0.0572 |
| +8.85 | 0.0638 | 0.0568 |
| +9.10 | 0.0645 | 0.0572 |
| +9.35 | 0.0667 | 0.0577 |
| +9.60 | 0.0701 | 0.0577 |
| +9.85 | 0.0739 | 0.0575 |
| +10.10 | 0.0774 | 0.0575 |
| +10.35 | 0.08 | 0.0575 |
| +10.60 | 0.0819 | 0.0576 |
| +10.85 | 0.0841 | 0.0583 |
| +11.10 | 0.0872 | 0.0605 |
| +11.35 | 0.0911 | 0.0643 |
| +11.60 | 0.0954 | 0.0693 |
| +11.85 | 0.0988 | 0.0748 |
| +12.10 | 0.101 | 0.0806 |
| +12.35 | 0.104 | 0.087 |
| +12.60 | 0.107 | 0.0937 |
| +12.85 | 0.11 | 0.0991 |
| +13.10 | 0.111 | 0.102 |
| +13.35 | 0.111 | 0.104 |
| +13.60 | 0.11 | 0.108 |
| +13.85 | 0.109 | 0.115 |
| +14.10 | 0.107 | 0.123 |
| +14.35 | 0.107 | 0.128 |
| +14.60 | 0.108 | 0.129 |
| +14.85 | 0.11 | 0.127 |
| +15.10 | 0.111 | 0.124 |
| +15.35 | 0.112 | 0.12 |
| +15.60 | 0.113 | 0.117 |
| +15.85 | 0.113 | 0.114 |
| +16.10 | 0.114 | 0.114 |
| +16.35 | 0.114 | 0.115 |
| +16.60 | 0.115 | 0.117 |
| +16.85 | 0.114 | 0.118 |
| +17.10 | 0.112 | 0.117 |
| +17.35 | 0.11 | 0.117 |
| +17.60 | 0.109 | 0.117 |
| +17.85 | 0.108 | 0.117 |
| +18.10 |  | 0.116 |
| +18.35 |  | 0.113 |

#### Ca

The curves' zero, the half height of CaCl2's, lies at -33.89 eV on the scale with the file's constant. The cross-sections are in Mb per atom.

| Energy (eV) | CaAlSClO (S2) | CaCl2 | CaAl2S4 | CaS |
| --- | --- | --- | --- | --- |
| -9.50 | 0 | 0 | 0 | 0 |
| -9.25 | 0 | 0 | 0 | 0 |
| -9.00 | 0 | 0 | 0 | 0 |
| -8.75 | 0.000106 | 0 | 0 | 0 |
| -8.50 | 0.000141 | 0 | 0 | 0 |
| -8.25 | 0.00019 | 0 | 0 | 0 |
| -8.00 | 0.000259 | 0 | 0 | 0.000105 |
| -7.75 | 0.000353 | 0 | 0.000106 | 0.000141 |
| -7.50 | 0.000503 | 0 | 0.000138 | 0.000194 |
| -7.25 | 0.000797 | 0.000168 | 0.000174 | 0.000259 |
| -7.00 | 0.00144 | 0.000299 | 0.000222 | 0.000345 |
| -6.75 | 0.00269 | 0.000588 | 0.000279 | 0.000442 |
| -6.50 | 0.00432 | 0.00107 | 0.000347 | 0.00056 |
| -6.25 | 0.00541 | 0.00151 | 0.000423 | 0.000674 |
| -6.00 | 0.00533 | 0.00158 | 0.000511 | 0.000776 |
| -5.75 | 0.00455 | 0.00133 | 0.000622 | 0.000918 |
| -5.50 | 0.00367 | 0.00105 | 0.000762 | 0.00111 |
| -5.25 | 0.00288 | 0.000901 | 0.000929 | 0.00135 |
| -5.00 | 0.00238 | 0.000885 | 0.00113 | 0.00168 |
| -4.75 | 0.0023 | 0.00095 | 0.00139 | 0.00222 |
| -4.50 | 0.0027 | 0.00106 | 0.00175 | 0.00313 |
| -4.25 | 0.00372 | 0.00124 | 0.0023 | 0.00464 |
| -4.00 | 0.0058 | 0.00146 | 0.00326 | 0.007 |
| -3.75 | 0.00938 | 0.00177 | 0.00513 | 0.0104 |
| -3.50 | 0.0142 | 0.0022 | 0.00846 | 0.0148 |
| -3.25 | 0.0196 | 0.00289 | 0.0132 | 0.0198 |
| -3.00 | 0.0251 | 0.00416 | 0.0187 | 0.0245 |
| -2.75 | 0.0311 | 0.00659 | 0.0247 | 0.0285 |
| -2.50 | 0.0373 | 0.0106 | 0.0314 | 0.0332 |
| -2.25 | 0.0426 | 0.016 | 0.0377 | 0.0406 |
| -2.00 | 0.0464 | 0.0218 | 0.0421 | 0.0506 |
| -1.75 | 0.0497 | 0.0275 | 0.045 | 0.0608 |
| -1.50 | 0.0537 | 0.0338 | 0.0485 | 0.0684 |
| -1.25 | 0.0586 | 0.0409 | 0.0539 | 0.0713 |
| -1.00 | 0.0637 | 0.0479 | 0.0596 | 0.069 |
| -0.75 | 0.0685 | 0.0526 | 0.0635 | 0.0644 |
| -0.50 | 0.073 | 0.0556 | 0.0657 | 0.0611 |
| -0.25 | 0.0766 | 0.0603 | 0.0684 | 0.0608 |
| +0.00 | 0.0784 | 0.0717 | 0.0741 | 0.0632 |
| +0.25 | 0.0786 | 0.0937 | 0.082 | 0.0666 |
| +0.50 | 0.0781 | 0.122 | 0.0896 | 0.071 |
| +0.75 | 0.0778 | 0.141 | 0.0946 | 0.0773 |
| +1.00 | 0.0786 | 0.138 | 0.096 | 0.084 |
| +1.25 | 0.0803 | 0.119 | 0.0936 | 0.0884 |
| +1.50 | 0.0818 | 0.1 | 0.0888 | 0.0901 |
| +1.75 | 0.0828 | 0.0905 | 0.0837 | 0.09 |
| +2.00 | 0.0833 | 0.0879 | 0.0801 | 0.088 |
| +2.25 | 0.0825 | 0.0893 | 0.0784 | 0.0828 |
| +2.50 | 0.0805 | 0.0917 | 0.078 | 0.0759 |
| +2.75 | 0.0782 | 0.0932 | 0.0784 | 0.0706 |
| +3.00 | 0.0768 | 0.0936 | 0.0777 | 0.0681 |
| +3.25 | 0.0761 | 0.0933 | 0.0744 | 0.065 |
| +3.50 | 0.0748 | 0.0922 | 0.0689 | 0.0598 |
| +3.75 | 0.0717 | 0.089 | 0.063 | 0.0537 |
| +4.00 | 0.067 | 0.0829 | 0.0582 | 0.0476 |
| +4.25 | 0.0621 | 0.0758 | 0.0544 | 0.042 |
| +4.50 | 0.0579 | 0.0698 | 0.0512 | 0.0385 |
| +4.75 | 0.0547 | 0.0653 | 0.0487 | 0.0386 |
| +5.00 | 0.0524 | 0.0615 | 0.0477 | 0.0423 |
| +5.25 | 0.0506 | 0.058 | 0.0486 | 0.0473 |
| +5.50 | 0.0494 | 0.0543 | 0.0507 | 0.0502 |
| +5.75 | 0.0486 | 0.0506 | 0.0531 | 0.0503 |
| +6.00 | 0.0482 | 0.0479 | 0.0555 | 0.052 |
| +6.25 | 0.048 | 0.0469 | 0.0576 | 0.0582 |
| +6.50 | 0.0481 | 0.0468 | 0.0593 | 0.0645 |
| +6.75 | 0.0483 | 0.0465 | 0.0605 | 0.0643 |
| +7.00 | 0.0486 | 0.046 | 0.0608 | 0.057 |
| +7.25 | 0.0489 | 0.0456 | 0.0601 | 0.0476 |
| +7.50 | 0.0494 | 0.045 | 0.0588 | 0.0415 |
| +7.75 | 0.0509 | 0.0436 | 0.0563 | 0.0414 |
| +8.00 | 0.053 | 0.0413 | 0.0528 | 0.046 |
| +8.25 | 0.0544 | 0.0387 | 0.0498 | 0.0507 |
| +8.50 | 0.0545 | 0.0369 | 0.0489 | 0.0512 |
| +8.75 | 0.0538 | 0.0365 | 0.0493 | 0.0484 |
| +9.00 | 0.0528 | 0.037 | 0.0498 | 0.046 |
| +9.25 | 0.0524 | 0.038 | 0.0502 | 0.0467 |
| +9.50 | 0.0528 | 0.0397 | 0.0511 | 0.0508 |
| +9.75 | 0.0534 | 0.0422 | 0.0526 | 0.0567 |
| +10.00 | 0.0537 | 0.0458 | 0.0545 | 0.0624 |
| +10.25 | 0.0534 | 0.05 | 0.0567 | 0.0671 |
| +10.50 | 0.053 | 0.0527 | 0.0587 | 0.071 |
| +10.75 | 0.0526 | 0.0526 | 0.0599 | 0.0736 |
| +11.00 | 0.0523 | 0.0515 | 0.0599 | 0.0745 |
| +11.25 | 0.0522 | 0.0515 | 0.0586 | 0.0736 |
| +11.50 | 0.0526 | 0.0532 | 0.0564 | 0.0691 |
| +11.75 | 0.0533 | 0.0549 | 0.0544 | 0.0612 |
| +12.00 | 0.0538 | 0.0553 | 0.0535 | 0.053 |
| +12.25 | 0.0535 | 0.0541 | 0.053 | 0.0469 |
| +12.50 |  | 0.0521 | 0.0517 |  |
| +12.75 |  | 0.0503 | 0.0497 |  |

| Element | Phase | Reference | Up to five most prominent maxima, in eV (height in Mb) | Misfit to the reference (%) | Shift that aligns them (eV) |
| --- | --- | --- | --- | --- | --- |
| O | CaAlSClO (S2) | Al2O3 | -0.8 (1.4), +13.1 (0.646) | 26.7 | shapes differ |
| O | Al2O3 | Al2O3 | +0.9 (2.17) | the reference |  |
| Al | CaAlSClO (S2) | Al2O3 | -2.8 (0.392), +0.9 (0.201), +6.9 (0.177) | 35.9 | shapes differ |
| Al | Al2O3 | Al2O3 | +0.6 (0.799), +4.4 (0.313), +8.9 (0.133), +12.2 (0.126) | the reference |  |
| Al | CaAl2S4 | Al2O3 | -3.9 (0.525), +5.6 (0.138) | 38.4 | shapes differ |
| S | CaAlSClO (S2) | CaAl2S4 | +2.2 (0.221), +16.5 (0.119) | 18.4 | shapes differ |
| S | CaAl2S4 | CaAl2S4 | +2.2 (0.228), +5.7 (0.123), +17.2 (0.121) | the reference |  |
| S | CaS | CaAl2S4 | +2.0 (0.197), +3.9 (0.162), +5.6 (0.194), +10.8 (0.101), +15.4 (0.169) | 26.7 | shapes differ |
| Cl | CaAlSClO (S2) | CaCl2 | +1.2 (0.165), +3.9 (0.113), +16.6 (0.115) | 17.1 | shapes differ |
| Cl | CaCl2 | CaCl2 | +1.0 (0.18), +3.6 (0.143), +5.2 (0.123), +14.5 (0.129) | the reference |  |
| Ca | CaAlSClO (S2) | CaCl2 | -6.1 (0.00551), +2.0 (0.0833) | 23.2 | shapes differ |
| Ca | CaCl2 | CaCl2 | +0.9 (0.142), +3.0 (0.0936), +11.9 (0.0554) | the reference |  |
| Ca | CaAl2S4 | CaCl2 | +0.9 (0.096), +6.9 (0.0608), +10.9 (0.0601) | 22.6 | shapes differ |
| Ca | CaS | CaCl2 | -1.2 (0.0713), +1.6 (0.0902), +6.6 (0.0654), +8.4 (0.0516), +11.0 (0.0745) | 28.9 | shapes differ |

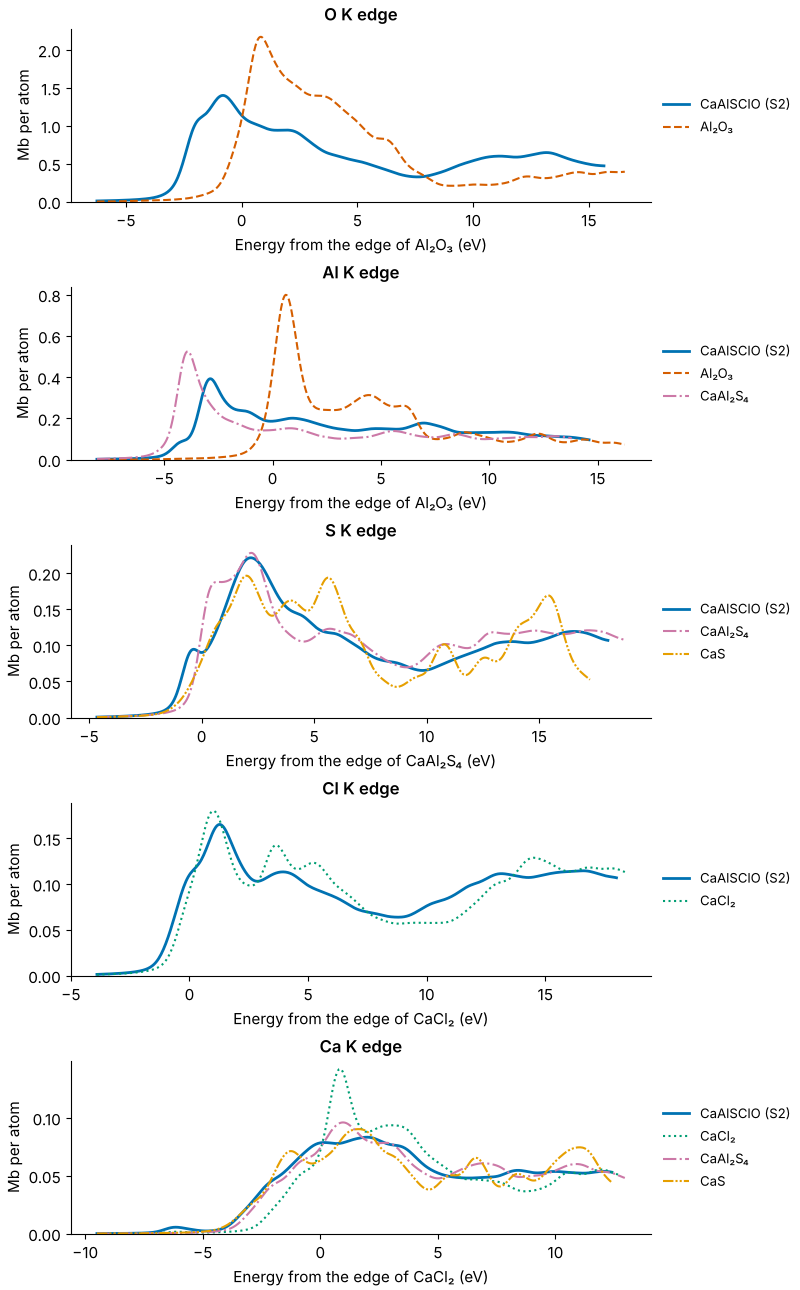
The K edges of a powder of CaAlSClO (S2) and of its competing phases, with a whole core hole, in r²SCAN. Lines are broadened by a Gaussian of 0.7 eV and a Lorentzian of 0.4 eV. The hole's lifetime isn't included, and would blur a heavy element's edge much more.

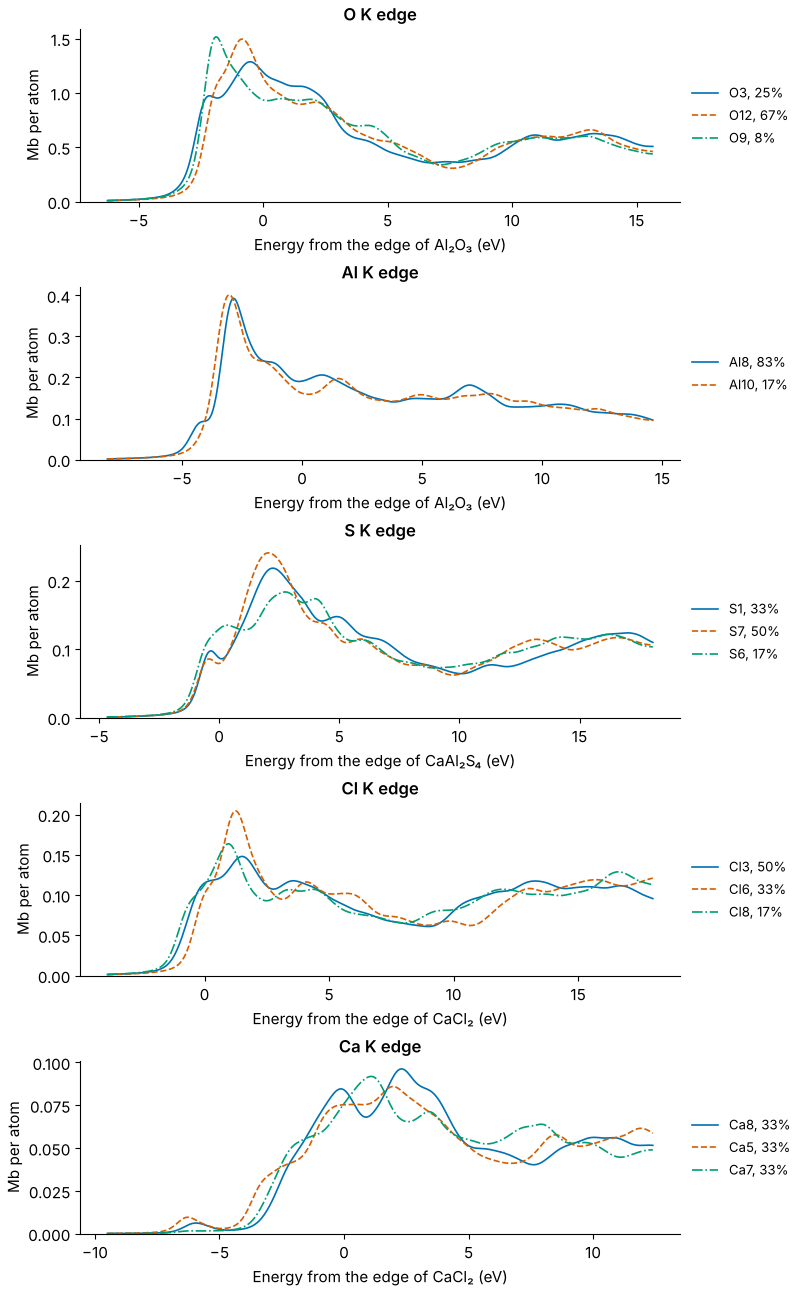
The K edges of single sites of CaAlSClO (S2), each with the share of the element's atoms that it stands for.

### Wall times

Each is the whole time from the start to the converged result. Like runs can differ several times over from one machine to another.

```
VASP, r²SCAN, ground state, a hole in O3's 1s and its K edge, CaAlSClO (S2), 120 atoms, 450 eV, 2×2×1 k-points, then 1800 bands on 3×2×2: 41.8 min on 60 virtual CPU cores (Intel(R) Xeon(R) Processor)
VASP, r²SCAN, ground state, a hole in O9's 1s and its K edge, CaAlSClO (S2), 120 atoms, 450 eV, 2×2×1 k-points, then 1800 bands on 3×2×2: 74.1 min on 60 virtual CPU cores (Intel(R) Xeon(R) Processor)
VASP, r²SCAN, ground state, a hole in O12's 1s and its K edge, CaAlSClO (S2), 120 atoms, 450 eV, 2×2×1 k-points, then 1800 bands on 3×2×2: 73.8 min on 60 virtual CPU cores (AMD EPYC)
VASP, r²SCAN, ground state, a hole in Al8's 1s and its K edge, CaAlSClO (S2), 120 atoms, 450 eV, 2×2×1 k-points, then 1800 bands on 3×2×2: 62.2 min on 60 virtual CPU cores (AMD EPYC)
VASP, r²SCAN, ground state, a hole in Al10's 1s and its K edge, CaAlSClO (S2), 120 atoms, 450 eV, 2×2×1 k-points, then 1800 bands on 3×2×2: 80.5 min on 60 virtual CPU cores (AMD EPYC)
VASP, r²SCAN, ground state, a hole in S1's 1s and its K edge, CaAlSClO (S2), 120 atoms, 450 eV, 2×2×1 k-points, then 1800 bands on 3×2×2: 90.5 min on 60 virtual CPU cores (AMD EPYC)
VASP, r²SCAN, ground state, a hole in S6's 1s and its K edge, CaAlSClO (S2), 120 atoms, 450 eV, 2×2×1 k-points, then 1800 bands on 3×2×2: 68.2 min on 60 virtual CPU cores (AMD EPYC)
VASP, r²SCAN, ground state, a hole in S7's 1s and its K edge, CaAlSClO (S2), 120 atoms, 450 eV, 2×2×1 k-points, then 1800 bands on 3×2×2: 80.0 min on 60 virtual CPU cores (Intel(R) Xeon(R) Processor)
VASP, r²SCAN, ground state, a hole in Cl3's 1s and its K edge, CaAlSClO (S2), 120 atoms, 450 eV, 2×2×1 k-points, then 1800 bands on 3×2×2: 31.6 min on 60 virtual CPU cores (AMD EPYC)
VASP, r²SCAN, ground state, a hole in Cl6's 1s and its K edge, CaAlSClO (S2), 120 atoms, 450 eV, 2×2×1 k-points, then 1800 bands on 3×2×2: 39.2 min on 60 virtual CPU cores (Intel(R) Xeon(R) Processor)
VASP, r²SCAN, ground state, a hole in Cl8's 1s and its K edge, CaAlSClO (S2), 120 atoms, 450 eV, 2×2×1 k-points, then 1800 bands on 3×2×2: 113.2 min on 60 virtual CPU cores (Intel(R) Xeon(R) Processor)
VASP, r²SCAN, ground state, a hole in Ca5's 1s and its K edge, CaAlSClO (S2), 120 atoms, 450 eV, 2×2×1 k-points, then 1800 bands on 3×2×2: 88.8 min on 60 virtual CPU cores (AMD EPYC)
VASP, r²SCAN, ground state, a hole in Ca7's 1s and its K edge, CaAlSClO (S2), 120 atoms, 450 eV, 2×2×1 k-points, then 1800 bands on 3×2×2: 79.2 min on 60 virtual CPU cores (Intel(R) Xeon(R) Processor)
VASP, r²SCAN, ground state, a hole in Ca8's 1s and its K edge, CaAlSClO (S2), 120 atoms, 450 eV, 2×2×1 k-points, then 1800 bands on 3×2×2: 74.7 min on 60 virtual CPU cores (Intel(R) Xeon(R) Processor)
VASP, r²SCAN, ground state, a hole in O1's 1s and its K edge, Al2O3, 60 atoms, 450 eV, 2×3×2 k-points, then 432 bands on 4×4×3: 14.2 min on 16 virtual CPU cores (Intel(R) Xeon(R) Processor)
VASP, r²SCAN, ground state, a hole in Al1's 1s and its K edge, Al2O3, 60 atoms, 450 eV, 2×3×2 k-points, then 448 bands on 4×4×3: 37.5 min on 16 virtual CPU cores (Intel(R) Xeon(R) Processor)
VASP, r²SCAN, ground state, a hole in Cl1's 1s and its K edge, CaCl2, 48 atoms, 450 eV, 2×2×2 k-points, then 848 bands on 3×3×2: 26.4 min on 16 virtual CPU cores (AMD EPYC)
VASP, r²SCAN, ground state, a hole in Cl2's 1s and its K edge, CaCl2, 48 atoms, 450 eV, 2×2×2 k-points, then 848 bands on 3×3×2: 25.9 min on 16 virtual CPU cores (AMD EPYC)
VASP, r²SCAN, ground state, a hole in Ca1's 1s and its K edge, CaCl2, 48 atoms, 450 eV, 2×2×2 k-points, then 848 bands on 3×3×2: 31.6 min on 16 virtual CPU cores (AMD EPYC)
VASP, r²SCAN, ground state, a hole in Al1's 1s and its K edge, CaAl2S4, 56 atoms, 450 eV, 2×2×2 k-points, then 840 bands on 3×3×3: 13.7 min on 60 virtual CPU cores (Intel(R) Xeon(R) Processor)
VASP, r²SCAN, ground state, a hole in Al2's 1s and its K edge, CaAl2S4, 56 atoms, 450 eV, 2×2×2 k-points, then 840 bands on 3×3×3: 36.2 min on 60 virtual CPU cores (Intel(R) Xeon(R) Processor)
VASP, r²SCAN, ground state, a hole in S3's 1s and its K edge, CaAl2S4, 56 atoms, 450 eV, 2×2×2 k-points, then 840 bands on 3×3×3: 24.2 min on 60 virtual CPU cores (AMD EPYC)
VASP, r²SCAN, ground state, a hole in Ca1's 1s and its K edge, CaAl2S4, 56 atoms, 450 eV, 2×2×2 k-points, then 840 bands on 3×3×3: 13.3 min on 60 virtual CPU cores (Intel(R) Xeon(R) Processor)
VASP, r²SCAN, ground state, a hole in Ca2's 1s and its K edge, CaAl2S4, 56 atoms, 450 eV, 2×2×2 k-points, then 840 bands on 3×3×3: 6.3 min on 60 virtual CPU cores (AMD EPYC)
VASP, r²SCAN, ground state, a hole in Ca3's 1s and its K edge, CaAl2S4, 56 atoms, 450 eV, 2×2×2 k-points, then 840 bands on 3×3×3: 15.4 min on 60 virtual CPU cores (AMD EPYC)
VASP, r²SCAN, ground state, a hole in S1's 1s and its K edge, CaS, 26 atoms, 450 eV, 2×2×2 k-points, then 432 bands on 4×4×4: 10.8 min on 16 virtual CPU cores (AMD EPYC)
VASP, r²SCAN, ground state, a hole in Ca1's 1s and its K edge, CaS, 26 atoms, 450 eV, 2×2×2 k-points, then 432 bands on 4×4×4: 6.5 min on 16 virtual CPU cores (AMD EPYC)
```

Further known sources of error: forms, sites, paths or phases that the search missed.

## Surface energies, cleavage and equilibrium shape of CaAlSClO, polymorph S2

### Set-up

The slabs are cut from polymorph S2, as DFT relaxed it. Miller indices refer to the conventional P1 cell with a = 7.382, b = 11.366 and c = 15.669 Å, α = 96.8°, β = 97.9° and γ = 102.2°.

A face's energy γ is what it costs to make a unit of its area, found from a slab with two faces: γ = (E_slab − N e_crystal)/2A, where the slab has N atoms and A is the area of one side. It sets which faces a crystal shows, where it cleaves, and how much small particles or thin films pay for their surface.

The many faces and cuts are ranked first in PET-MAD, an open machine-learned potential trained on r²SCAN, with the D3 dispersion correction added. The faces tried are the lattice's densest planes and those whose planes of atoms lie furthest apart. Each is cut between every two planes of atoms, through a plane whose atoms can be shared between the two sides, and along the path that breaks the weakest bonds, which needn't be flat. Every slab has the crystal's own composition. The lowest cuts are relaxed with their middle held, first in their own symmetry and then after a random shake of 0.1 Å.

### The ranking in PET-MAD

| Face | Spacing of lattice planes (Å) | Widest empty space between planes of atoms (Å) | Faces of its kind, with their opposites |
| --- | --- | --- | --- |
| (001) | 15.34 | 1.54 | 2 |
| (010) | 10.98 | 0.65 | 2 |
| (0 1 −1) | 9.65 | 0.97 | 2 |
| (011) | 8.35 | 0.54 | 2 |
| (100) | 7.11 | 0.41 | 2 |
| (1 0 −1) | 6.91 | 0.56 | 2 |
| (0 1 −2) | 6.79 | 0.34 | 2 |
| (1 −1 0) | 6.72 | 0.48 | 2 |
| (−1 1 1) | 6.31 | 0.55 | 2 |
| (101) | 6.08 | 0.40 | 2 |
| (110) | 5.42 | 0.82 | 2 |
| (111) | 4.82 | 0.65 | 2 |

For the cuts that were relaxed the program returned the following, with energies in J/m². Each relaxation has at most 90 steps, and a shake is kept only if it gains over 0.02 J/m² and 4%. A result is rejected if an atom moves over 3 Å, atoms come too close, the slab swells by 2.4 Å or its surface energy falls below −0.03 J/m², which may also drop a real reconstruction. Broken bonds are counted for one surface cell, whose area is given. A bond's cutoff is put in the widest gap among that pair's distances in the crystal, between 1.15 and 1.4 times the shortest, which gives 2.26 Å for Al–O, 3.50 Å for Ca–Cl, 2.71 Å for Al–S and 3.33 Å for Ca–S.

| Face | Atoms | Area (Å²) | Like sides | Broken bonds | Largest move (Å) | As cut | Relaxed | Shaken |
| --- | --- | --- | --- | --- | --- | --- | --- | --- |
| (001) | 60 | 82.0 | no | 7 Ca–Cl | 2.67 | 0.618 | 0.331 | 0.331 |
| (001) | 60 | 82.0 | no | 7 Ca–Cl | 2.64 | 0.616 | 0.336 | 0.336 |
| (001) | 60 | 82.0 | no | 7 Ca–Cl | 0.77 | 0.607 | 0.467 | 0.466 |
| (001) | 60 | 82.0 | no | 7 Ca–Cl | 1.34 | 0.579 | 0.482 | 0.479 |
| (001) | 60 | 82.0 | no | 6 Ca–Cl | 1.24 | 0.683 | 0.502 | 0.502 |
| (001) | 60 | 82.0 | no | 8 Ca–Cl | 2.36 | 0.713 | 0.522 (cut to 40 steps, as more were rejected) | rejected |
| (0 1 −2) | 120 | 185.2 | no | 11 Ca–Cl, 4 Ca–S, 3 Al–O | 2.69 | 0.964 | 0.718 | 0.680 |
| (0 1 −1) | 60 | 130.3 | no | 3 Al–O, 4 Ca–S, 4 Ca–Cl | 0.91 | 0.990 | 0.684 | 0.684 |
| (0 1 −1) | 60 | 130.3 | no | 3 Al–O, 4 Ca–S, 4 Ca–Cl | 1.22 | 1.036 | 0.696 | 0.696 |
| (111) | 120 | 261.2 | no | 10 Ca–Cl, 8 Ca–S, 6 Al–O | 0.75 | 0.907 | 0.699 | 0.699 |
| (111) | 120 | 261.2 | no | 8 Ca–S, 11 Ca–Cl, 6 Al–O | 0.86 | 0.969 | 0.712 | 0.712 |
| (0 1 −1) | 60 | 130.3 | no | 3 Al–O, 4 Ca–S, 5 Ca–Cl | 2.08 | 1.107 | 0.746 | 0.746 |
| (110) | 120 | 231.9 | no | 8 Ca–Cl, 6 Al–O, 8 Ca–S | 1.97 | 1.012 | 0.753 | 0.728 |
| (110) | 120 | 231.9 | no | 8 Ca–S, 9 Ca–Cl, 6 Al–O | 2.07 | 1.030 | 0.756 | 0.756 |
| (011) | 120 | 150.7 | no | 3 Al–O, 4 Ca–S, 8 Ca–Cl | 1.88 | 1.244 | 0.757 | 0.757 |
| (110) | 120 | 231.9 | no | 6 Al–O, 8 Ca–S, 9 Ca–Cl | 2.05 | 1.035 | 0.760 | 0.760 |
| (0 1 −2) | 120 | 185.2 | no | 10 Ca–Cl, 4 Ca–S, 3 Al–O | 0.99 | 1.026 | 0.768 | 0.759 |
| (111) | 120 | 261.2 | no | 10 Ca–S, 13 Ca–Cl, 6 Al–O | 2.64 | 1.096 | 0.776 | 0.776 |
| (−1 1 1) | 120 | 199.4 | no | 5 Al–O, 1 Al–S, 7 Ca–S, 8 Ca–Cl | 2.23 | 1.283 | 0.777 | 0.777 |
| (0 1 −2) | 120 | 185.2 | no | 10 Ca–Cl, 4 Ca–S, 3 Al–O | 0.99 | 1.009 | 0.790 | 0.790 |
| (0 1 −1) | 120 | 260.6 | no | 7 Al–O, 8 Ca–S, 8 Ca–Cl | 1.33 | 1.146 | 0.797 | 0.797 |
| (100) | 120 | 176.8 | no | 6 Ca–Cl, 8 Ca–S, 4 Al–O | 2.25 | 1.300 | 0.799 | 0.799 |
| (101) | 120 | 207.0 | no | 7 Ca–S, 5 Al–O, 8 Ca–Cl | 1.68 | 1.084 | 0.800 | 0.800 |
| (110) | 120 | 231.9 | no | 9 Ca–Cl, 6 Al–O, 10 Ca–S | 1.40 | 1.134 | 0.802 | 0.802 |
| (101) | 120 | 207.0 | no | 10 Ca–Cl, 8 Ca–S, 4 Al–O | 2.32 | 1.276 | 0.803 | rejected |
| (010) | 120 | 229.1 | no | 7 Ca–Cl, 6 Al–O, 10 Ca–S | 2.96 | 1.208 | 0.815 | 0.814 |
| (011) | 120 | 150.7 | no | 4 Ca–S, 8 Ca–Cl, 3 Al–O | 0.86 | 1.098 | 0.816 | 0.816 |
| (1 −1 0) | 120 | 187.1 | no | 6 Ca–Cl, 11 Ca–S, 5 Al–O | 2.72 | 1.339 | 0.821 | 0.821 |
| (010) | 60 | 114.6 | no | 3 Ca–Cl, 3 Al–O, 5 Ca–S | 1.22 | 1.150 | 0.829 | 0.829 |
| (1 0 −1) | 120 | 182.1 | no | 6 Ca–Cl, 6 Ca–S, 5 Al–O | 1.51 | 1.233 | 0.832 | 0.832 |
| (1 0 −1) | 120 | 182.1 | no | 6 Ca–Cl, 8 Ca–S, 4 Al–O | 2.13 | 1.330 | 0.837 | 0.837 |
| (−1 1 1) | 120 | 199.4 | no | 11 Ca–S, 9 Ca–Cl, 5 Al–O | 1.68 | 1.266 | 0.837 | 0.837 |
| (011) | 120 | 150.7 | no | 6 Ca–Cl, 3 Al–O, 4 Ca–S | 2.16 | 1.383 | 0.843 | 0.842 |
| (−1 1 1) | 120 | 199.4 | no | 5 Al–O, 7 Ca–Cl, 7 Ca–S | 2.92 | 1.189 | 0.846 | 0.846 |
| (0 1 −2) | 120 | 185.2 | no | 13 Ca–Cl, 4 Ca–S, 3 Al–O | 1.89 | 1.204 | 0.848 | 0.848 |
| (101) | 120 | 207.0 | no | 7 Ca–S, 5 Al–O, 9 Ca–Cl | 1.74 | 1.142 | 0.855 | 0.855 |
| (1 −1 0) | 120 | 187.1 | no | 6 Ca–Cl, 10 Ca–S, 5 Al–O | 1.17 | 1.257 | 0.858 | 0.858 |
| (1 −1 0) | 120 | 187.1 | no | 9 Ca–S, 5 Al–O, 6 Ca–Cl | 1.34 | 1.279 | 0.873 | 0.873 |
| (010) | 60 | 114.6 | no | 5 Ca–Cl, 4 Ca–S, 3 Al–O | 1.05 | 1.237 | 0.881 | 0.880 |
| (010) | 60 | 114.6 | no | 3 Al–O, 5 Ca–S, 4 Ca–Cl | 1.82 | 1.298 | 0.892 (cut to 40 steps, as more were rejected) | rejected |
| (1 0 −1) | 120 | 182.1 | no | 9 Ca–S, 6 Ca–Cl, 4 Al–O | 2.42 | 1.458 | 0.901 | 0.901 |
| (100) | 120 | 176.8 | no | 8 Ca–S, 8 Ca–Cl, 4 Al–O | 2.18 | 1.523 | 0.924 | 0.924 |
| (010) | 60 | 114.6 | no | 4 Ca–Cl, 4 Ca–S, 3 Al–O | 0.98 | 1.323 | 0.941 | 0.941 |
| (010) | 60 | 114.6 | no | 5 Ca–Cl, 4 Ca–S, 3 Al–O | 0.78 | 1.284 | 0.986 | 0.986 |
| (100) | 120 | 176.8 | no | 8 Ca–S, 9 Ca–Cl, 4 Al–O | 2.18 | 1.452 | 0.989 | 0.989 |
| (011) | 120 | 150.7 | no | 6 Ca–S, 3 Al–O, 8 Ca–Cl | 1.29 | 1.351 | 1.008 | 1.008 |
| (101) | 120 | 207.0 | no | 8 Ca–S, 12 Ca–Cl, 4 Al–O | 2.37 | 1.337 | 1.025 (cut to 40 steps, as more were rejected) | rejected |

A face's best cut is its lowest, though a tie within 5% goes to one with like sides, and then to the one with fewest atoms. The whole ranking took 10 minutes on a machine with 60 CPU cores.

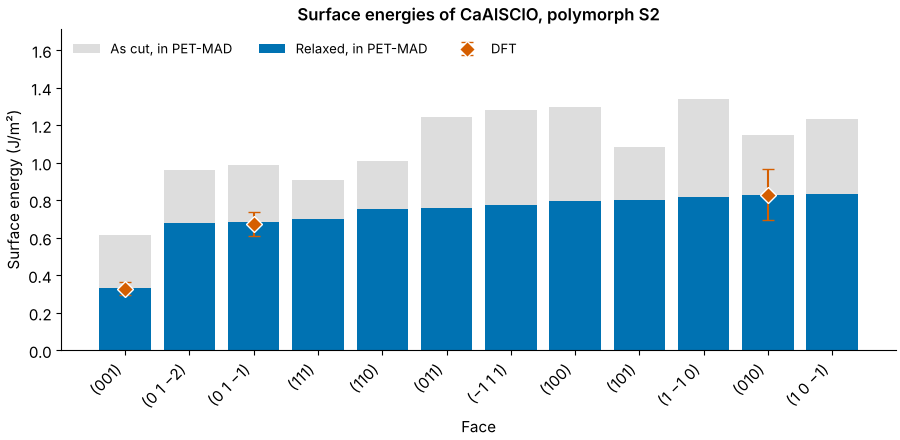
The energy of each face's best cut, before and after relaxing in PET-MAD, and in DFT for the faces that were run there, with their numerical errors where those are larger than the markers.

### The equilibrium shape

By Wulff's construction, the shape of least surface energy for its volume has each face at a distance from the centre in proportion to its γ. A face whose plane lies outside the others' doesn't appear. Where a slab's sides differ, both get their mean energy.

| Face | γ (J/m²) | Share of the area |
| --- | --- | --- |
| (001) | 0.331 | 47% |
| (0 1 −2) | 0.680 | none |
| (0 1 −1) | 0.684 | 13% |
| (111) | 0.699 | 6% |
| (110) | 0.753 | 6% |
| (011) | 0.757 | 2% |
| (−1 1 1) | 0.777 | 8% |
| (100) | 0.799 | 4% |
| (101) | 0.800 | under 1% |
| (1 −1 0) | 0.821 | 6% |
| (010) | 0.829 | 3% |
| (1 0 −1) | 0.832 | 3% |

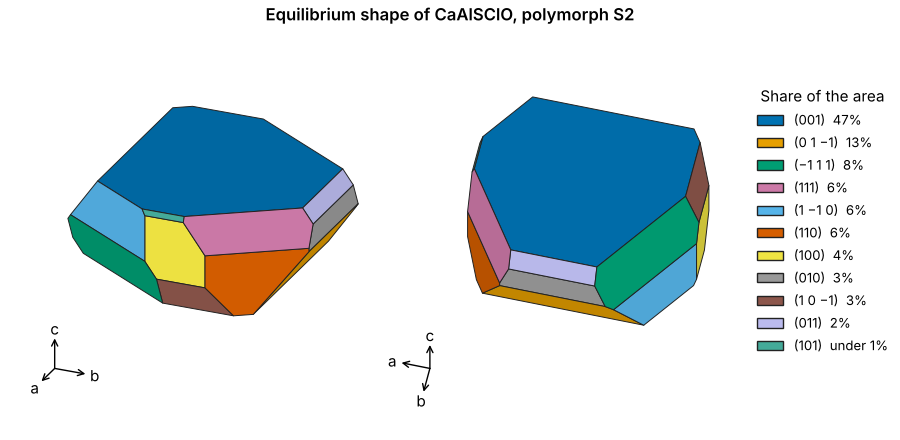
The equilibrium shape by Wulff's construction from PET-MAD's surface energies, seen from two directions. Faces that symmetry makes equal share a colour with their opposites, and the arrows are the cell's edges.

The mean over the area is Σ share × γ = 0.554 J/m², and the faces' spread about it is 39% of that. With the distances in units of γ, the shape has an area of 7.041 and a volume of 1.301, so its shape factor A/V^(2/3) is 5.91, against (36π)^(1/3) = 4.84 for a sphere. The crystal has 20.96 Å³ an atom, so a particle whose volume is that of a cube of side L has a surface energy per atom of 34.59 meV/Å² × 5.91 × 20.96 Å³/L, which is 86 meV for 5 nm, 21 meV for 20 nm and 4 meV for 100 nm.

### Slabs in DFT

The faces (001), (0 1 −1) and (010) are calculated in r²SCAN+rVV10, in VASP with a 600 eV cutoff. Each run starts from PET-MAD's slab. After each DFT point, the next geometry is the least of PET-MAD's energy with its slope corrected to DFT's forces, within 0.2 Å.

#### The (001) face

The slab has 60 atoms in 1 repeat of the crystal, and as cut is 15.4 Å thick between its outermost atoms, with 15.0 Å of vacuum. Its surface cell is 7.382 by 11.366 Å at 102.2°, with an area of 82.00 Å², and its k-mesh is 2×2×1. The cut breaks 7 Ca–Cl bonds in each surface cell. For speed the projectors are applied in real space, here and in the crystal's run. Its two sides differ, so a dipole correction is applied, and the energy is the mean of the two. The 34 atoms nearest the middle are held.

The crystal itself is calculated first, in a cell with the same surface vectors and a 2×2×1 mesh, so that errors of the mesh cancel. VASP printed:

```
  FREE ENERGIE OF THE ION-ELECTRON SYSTEM (eV)
  ---------------------------------------------------
  free  energy   TOTEN  =      -607.76635996 eV

  energy  without entropy=     -607.76635996  energy(sigma->0) =     -607.76635996

 POSITION                                       TOTAL-FORCE (eV/Angst)
 -----------------------------------------------------------------------------------
      2.52100      1.56365      1.03978         0.003799      0.002619      0.003679
      1.32345      7.11529      1.97745         0.002137      0.000991     -0.003274
      3.96922      6.15241      2.24305         0.002632     -0.005237     -0.005519
      5.16010      0.62299      1.35448        -0.000703     -0.000807      0.000919
     -0.72226      5.24583      1.38803        -0.000656      0.001876      0.000772
      0.47875     -0.27674      1.84892         0.002171      0.002373     -0.000595
      0.66164      9.86649      1.73602         0.001466     -0.003532     -0.008139
      1.87243      4.34043      1.35447         0.004851     -0.000011      0.004345
      3.35548      8.96260      1.45463         0.007493      0.001960      0.007741
      4.55590      3.42288      1.94783         0.002476     -0.000124     -0.001919
     -0.16964      2.44542      1.94516         0.005743     -0.000643     -0.006835
     -1.41816      7.94936      1.41923         0.007303     -0.002244      0.005638
      2.96700      7.58105      2.58408        -0.003891      0.010489     -0.000744
      2.14187     10.12104      0.78102        -0.003020     -0.003686      0.003255
      3.23976      4.51741      2.54872        -0.007462     -0.004238     -0.000520
      4.22572      2.07849      0.76910        -0.002536     -0.004242     -0.006207
      2.16201      0.23648      2.20925         0.002626     -0.008149     -0.005456
      1.21330      2.74707      0.78999        -0.001051      0.002596     -0.002920
      0.04568      8.30029      2.36490        -0.000217     -0.001744     -0.000660
      0.92016      5.77967      0.80829        -0.002248      0.003798     -0.001643
     -1.14366      3.87018      2.45726         0.002535      0.000538      0.003063
      5.28659      6.33174      1.01445        -0.006125      0.003691      0.004066
      6.57834      0.81850      2.47088        -0.005938     -0.006763      0.003504
      5.02717      9.36816      0.91949        -0.006494      0.004396     -0.004440
     -0.40194      7.81699     13.98392        -0.007752      0.001791     -0.004936
      2.88120      8.10099      4.68538         0.009069     -0.002192      0.008971
      2.37439      0.23562     14.01646        -0.001068      0.013846      0.003044
      2.52651      4.52793      4.61400        -0.006340     -0.012690     -0.003707
     -1.55380      0.40667     14.06480         0.001529      0.002195     -0.001190
      2.66636      1.22655      4.02114        -0.001685      0.012094      0.019448
     -1.47674      4.22495     14.12637        -0.010593     -0.007811     -0.004630
     -0.53331      8.58418      4.41680        -0.010959     -0.003012      0.009477
      2.06599      3.53583     14.56959         0.005637     -0.006451     -0.013124
     -1.00360      4.44910      4.53424        -0.000944     -0.001094      0.002665
      2.99392      7.35526     14.15185         0.008956      0.004469     -0.006503
      6.27815      0.56945      4.61139         0.010177      0.003581      0.000642
     -0.33593      5.68037     10.89272         0.004360      0.002378     -0.002393
      2.34772      6.22635      7.82636         0.005036      0.001305      0.002302
      5.18406     -0.94571      7.73893        -0.005983     -0.002327      0.003148
      3.17991      2.82376      7.77786         0.004278      0.002395     -0.004227
      2.49928     -1.48860     10.79250        -0.006498     -0.000914     -0.002865
      1.69381      1.93230     10.88111        -0.005079     -0.004451      0.004505
     -1.99284      1.28659     10.88183        -0.002112     -0.002642      0.002320
     -1.44048      7.04350      7.33028         0.002166      0.000731      0.002184
     -3.44706      8.82593     11.28125        -0.001847     -0.000289     -0.001201
     -0.54415      3.45899      7.76643         0.001016      0.002378     -0.001570
      3.23417      4.86090     11.39213         0.001675     -0.001202     -0.001696
      1.64675     -0.08611      7.23915        -0.001335     -0.000296      0.004412
      4.50455      4.88094      6.51326         0.000998     -0.000979      0.002767
      4.14397     -1.60796     12.98809        -0.002199     -0.008175      0.009376
      1.41790      4.26375      9.39614        -0.000994      0.000984     -0.000379
      3.44699      0.48103      9.23962         0.001132     -0.000117      0.001399
      3.82705     -0.71003      5.38069         0.004626     -0.003605     -0.004865
      4.02701      2.39958     13.04693         0.003638     -0.001474      0.001373
     -2.52826      9.31532      6.10076        -0.004254      0.000840      0.005514
      0.36230     -0.11806     12.14541        -0.000722      0.000898     -0.003077
      0.79132      2.41376      5.57696        -0.004476      0.002130      0.001474
      1.03097      5.52276     13.23452        -0.002269      0.005361      0.000602
      0.73864      6.41583      5.59639         0.005145      0.009831     -0.012586
     -2.37166      6.57051     12.54881         0.002781     -0.001393     -0.004789
 -----------------------------------------------------------------------------------
    total drift:                                0.009124      0.008797     -0.013490
```

Its 60 atoms have −607.7664 eV, or −10.12944 eV each, and its largest force is 0.023 eV/Å. Those leftover forces are taken off the slab's, and the work that they do is added back to its energy, so that only the face moves the atoms.

The slab's point 1:

```
       N       E                     dE             d eps       ncg     rms          rms(c)
DAV:   1    -0.604445736745E+03   -0.60445E+03   -0.12856E+01  3015   0.111E+01    0.692E+00
DAV:   2    -0.604482190997E+03   -0.36454E-01   -0.10568E+00  3510   0.372E+00    0.675E+00
DAV:   3    -0.604465727035E+03    0.16464E-01   -0.57357E-02  3720   0.942E-01    0.639E+00
DAV:   4    -0.604393690548E+03    0.72036E-01   -0.22036E-01  3600   0.143E+00    0.117E+00
DAV:   5    -0.604392986008E+03    0.70454E-03   -0.73419E-02  3435   0.569E-01    0.516E-01
DAV:   6    -0.604392198725E+03    0.78728E-03   -0.47301E-03  3390   0.254E-01    0.400E-01
DAV:   7    -0.604387352612E+03    0.48461E-02   -0.26095E-03  3225   0.207E-01    0.256E-01
DAV:   8    -0.604388265341E+03   -0.91273E-03   -0.47377E-03  3525   0.171E-01    0.108E-01
DAV:   9    -0.604387796588E+03    0.46875E-03   -0.68221E-04  3270   0.967E-02    0.810E-02
DAV:  10    -0.604387919102E+03   -0.12251E-03   -0.88553E-04  2745   0.128E-01    0.747E-02
DAV:  11    -0.604389085647E+03   -0.11665E-02   -0.25048E-03  2895   0.127E-01    0.548E-02
DAV:  12    -0.604390387203E+03   -0.13016E-02   -0.24472E-03  3015   0.814E-02    0.617E-02
DAV:  13    -0.604390966607E+03   -0.57940E-03   -0.18116E-04  2745   0.393E-02    0.568E-02
DAV:  14    -0.604392004628E+03   -0.10380E-02   -0.23667E-04  2190   0.398E-02    0.412E-02
DAV:  15    -0.604392576166E+03   -0.57154E-03   -0.14503E-04  2505   0.306E-02    0.223E-02
DAV:  16    -0.604393055092E+03   -0.47893E-03   -0.74047E-05  2295   0.197E-02    0.130E-02
DAV:  17    -0.604393604428E+03   -0.54934E-03   -0.93584E-05  2280   0.211E-02    0.130E-02
DAV:  18    -0.604393751993E+03   -0.14757E-03   -0.26505E-05  2460   0.142E-02    0.958E-03
DAV:  19    -0.604393870596E+03   -0.11860E-03   -0.19002E-05  2070   0.125E-02    0.552E-03
DAV:  20    -0.604393941275E+03   -0.70679E-04   -0.26149E-05  2430   0.116E-02    0.558E-03
DAV:  21    -0.604393951888E+03   -0.10612E-04   -0.49616E-06  2160   0.865E-03
   1 F= -.60439395E+03 E0= -.60439395E+03  d E =-.424170E-13

  FREE ENERGIE OF THE ION-ELECTRON SYSTEM (eV)
  ---------------------------------------------------
  free  energy   TOTEN  =      -604.39395189 eV

  energy  without entropy=     -604.39395189  energy(sigma->0) =     -604.39395189

 dipolmoment           0.000000      0.000000      0.246711 electrons x Angstroem

 POSITION                                       TOTAL-FORCE (eV/Angst)
 -----------------------------------------------------------------------------------
     -2.03292     10.30208     16.12203        -0.074752      0.041645     -0.148663
     -0.27510      1.97052     16.43671        -0.092910     -0.040164     -0.302511
      0.60617      9.36142     16.43673         0.028934     -0.011866     -0.104199
      4.51227      2.87592     16.47028        -0.006005     -0.061343      0.191791
      3.81636      5.57944     16.50147         0.010589     -0.011232      0.064382
      1.20795      6.59269     16.53688        -0.051193     -0.017234      0.084182
     -1.48589      7.49657     16.81826         0.048623     -0.066473     -0.199323
      3.30688      8.46168     16.93117        -0.024179      0.035795      0.018726
      5.06488      0.07550     17.02741         0.030328      0.086438      0.063632
      2.40837      1.05297     17.03008         0.087688      0.038010     -0.038849
     -0.82408      4.74537     17.05969         0.052209      0.109639      0.111796
      1.82169      3.78250     17.32530         0.054901     -0.063728      0.119163
     -0.32820     10.81691     15.85134        -0.032251     -0.017596      0.132412
     -0.00566      7.75112     15.86326        -0.042701      0.059340      0.134167
      6.44783      0.37715     15.87224         0.120033      0.090137      0.066375
      6.15469      3.40976     15.89053         0.132245     -0.039886     -0.059266
      2.87964      6.99824     16.00174         0.031591      0.004945     -0.000857
      3.13906      3.96182     16.09670        -0.059041      0.013284     -0.146830
      4.99014      8.97490     17.29149         0.140314     -0.078165      0.062093
      5.28021      5.93037     17.44715        -0.029951      0.147388      0.099628
      4.09087      1.50026     17.53950        -0.084047      0.065569      0.378870
      2.02442      9.55693     17.55312        -0.101549     -0.037404     -0.185042
      1.09224      2.14750     17.63097        -0.049213     -0.144095     -0.542586
      0.81947      5.21114     17.66632         0.020608     -0.013167      0.163883
     -0.40194      7.81699     13.72749         0.008195      0.068666     -0.171324
      2.37439      0.23562     13.76002         0.166614     -0.023896      0.185870
      5.82826      0.40667     13.80837        -0.084612     -0.012599     -0.104567
      5.90532      4.22495     13.86994         0.057356     -0.056427      0.111303
      2.99392      7.35526     13.89542        -0.041733      0.061337      0.005176
      2.06599      3.53583     14.31315         0.046964      0.005460      0.205949
     -1.81202      9.95206     19.07957        -0.021413      0.019822     -0.010689
      4.72734      6.25819     19.50473        -0.002837     -0.013034     -0.001744
      4.12792      2.06193     19.67523        -0.057695     -0.003830      0.037807
      1.69025      9.33643     19.67402         0.033077      0.008989      0.050506
      0.21612      2.12394     19.58989         0.034427      0.012823      0.002861
      0.85065      5.68101     19.81144        -0.015684     -0.005454      0.003376
      4.40558      3.22163      7.80368        -0.003325     -0.030318      0.031310
      0.70215      1.84563      7.60788         0.001541      0.025979      0.034061
      0.14128     10.10563     10.39675         0.003989      0.025677     -0.000842
      1.21517      2.27448     11.03775         0.018553      0.025599     -0.050871
      5.22140      1.24574     10.56222         0.012706      0.049833     -0.001292
     -0.35704      5.65977     10.58116        -0.014671     -0.022765     -0.020266
      3.94862      8.84637     11.03706        -0.016360     -0.000894     -0.000673
      3.42646      4.71827     11.21130        -0.013481      0.002074     -0.043498
      4.49973      9.07712     22.23185         0.000900      0.015917      0.079917
      3.81465      4.84034     22.45240         0.013305      0.001977     -0.018074
      0.69823      7.64199     22.81194         0.030614     -0.021867      0.013343
     -0.04869      3.14924     22.74269         0.012848     -0.007934      0.045294
      2.88060      1.43378      9.01404        -0.025801     -0.038380      0.009742
      6.59037      3.25624      9.27208         0.002703      0.019115      0.020256
     -2.00742     10.95266     11.96166        -0.008811     -0.034595     -0.038754
      5.01040      6.57051     12.29237        -0.087185     -0.212467     -0.080581
      1.73758      9.50038     12.73166        -0.085847      0.081584     -0.169024
      4.02701      2.39958     12.79049        -0.144614      0.328543      0.352023
      1.03097      5.52275     12.97809         0.157170     -0.310201     -0.356730
     -0.73310      8.06841     20.65450         0.002095      0.015569     -0.032998
      3.64421     11.10240     20.54346         0.009859     -0.020818     -0.001580
      5.89724      4.06596     20.69951        -0.001399      0.000081     -0.002324
      2.79337      7.20997     21.27595        -0.024061     -0.018765     -0.011919
      2.04910      3.36281     21.11044        -0.073656     -0.024637     -0.034020
 -----------------------------------------------------------------------------------
    total drift:                                0.006340      0.007347     -0.014929
```

The slab's point 2, which is its lowest:

```
       N       E                     dE             d eps       ncg     rms          rms(c)
DAV:   1    -0.604401703554E+03   -0.60440E+03   -0.10280E-05  1980   0.178E-02    0.825E-02
DAV:   2    -0.604401715746E+03   -0.12192E-04   -0.69382E-06  1890   0.152E-02    0.659E-02
DAV:   3    -0.604401787292E+03   -0.71545E-04   -0.11437E-04  2730   0.304E-02    0.129E-02
DAV:   4    -0.604401797928E+03   -0.10636E-04   -0.27613E-05  2325   0.159E-02    0.125E-02
DAV:   5    -0.604401799086E+03   -0.11584E-05   -0.33943E-06  1815   0.111E-02
   1 F= -.60440180E+03 E0= -.60440180E+03  d E =-.756764E-12

  FREE ENERGIE OF THE ION-ELECTRON SYSTEM (eV)
  ---------------------------------------------------
  free  energy   TOTEN  =      -604.40179909 eV

  energy  without entropy=     -604.40179909  energy(sigma->0) =     -604.40179909

 dipolmoment           0.000000      0.000000      0.243712 electrons x Angstroem

 POSITION                                       TOTAL-FORCE (eV/Angst)
 -----------------------------------------------------------------------------------
     -2.03292     10.30208     16.12203        -0.068765      0.035245     -0.133258
     -0.27510      1.97052     16.43671        -0.094941     -0.041837     -0.322615
      0.60617      9.36142     16.43673         0.030394     -0.011743     -0.088907
      4.51227      2.87592     16.47028        -0.002731     -0.066236      0.209570
      3.81636      5.57944     16.50147         0.009036     -0.010204      0.065844
      1.20795      6.59269     16.53688        -0.047421     -0.014845      0.089706
     -1.48589      7.49657     16.81826         0.047205     -0.056183     -0.197780
      3.30688      8.46168     16.93117        -0.026940      0.035745      0.020433
      5.06488      0.07550     17.02741         0.023911      0.086821      0.068267
      2.40837      1.05297     17.03008         0.069236      0.027117     -0.053982
     -0.82408      4.74537     17.05969         0.044496      0.104754      0.086932
      1.82169      3.78250     17.32530         0.053967     -0.067610      0.122064
     -0.32820     10.81691     15.85134        -0.033441     -0.007714      0.122708
     -0.00566      7.75112     15.86326        -0.044932      0.054608      0.131595
      6.44783      0.37715     15.87224         0.121066      0.094214      0.064594
      6.15469      3.40976     15.89053         0.141269     -0.036851     -0.051862
      2.87964      6.99824     16.00174         0.033416      0.005965     -0.005870
      3.13906      3.96182     16.09670        -0.062515      0.014555     -0.143555
      4.99014      8.97490     17.29149         0.133391     -0.083791      0.052348
      5.28021      5.93037     17.44715        -0.010708      0.136381      0.091179
      4.09087      1.50026     17.53950        -0.099664      0.064672      0.422721
      2.02442      9.55693     17.55312        -0.095582     -0.034804     -0.145845
      1.09224      2.14750     17.63097        -0.042207     -0.140983     -0.551026
      0.81947      5.21114     17.66632        -0.002139     -0.023165      0.175278
     -0.40194      7.81699     13.72749         0.009313      0.068145     -0.172014
      2.37439      0.23562     13.76002         0.145392     -0.028073      0.161294
      5.82826      0.40667     13.80837        -0.076568     -0.016589     -0.109878
      5.90532      4.22495     13.86994         0.053037     -0.053881      0.100508
      2.99392      7.35526     13.89542        -0.042424      0.062707      0.008174
      2.06599      3.53583     14.31315         0.047634      0.008571      0.198480
     -1.81837      9.95089     19.08193        -0.002904      0.011863      0.022909
      4.73141      6.25576     19.50468        -0.015906     -0.001865      0.014085
      4.09841      2.04946     19.68189        -0.003089     -0.005388      0.009160
      1.69700      9.33228     19.67855         0.009587      0.001094      0.006408
      0.19732      2.12273     19.58160        -0.008793     -0.008960      0.001023
      0.83695      5.67436     19.81266         0.012815     -0.002739      0.013669
      4.40941      3.19308      7.80846         0.000007     -0.001585     -0.000237
      0.70812      1.87122      7.61161        -0.000150      0.004056     -0.000287
      0.14666     10.10583     10.39770        -0.000812      0.002589     -0.000942
      1.22926      2.27757     11.02502         0.003021     -0.002351     -0.003346
      5.23155      1.26438     10.56893        -0.001436      0.001221      0.002641
     -0.36468      5.66210     10.57960         0.004761      0.000631     -0.004638
      3.94253      8.84902     11.03478        -0.003188     -0.001845     -0.003272
      3.41709      4.73209     11.20007         0.000471     -0.000301     -0.005459
      4.49776      9.07118     22.25859        -0.003312     -0.003253      0.005200
      3.79776      4.82385     22.44015        -0.000210      0.000861      0.006702
      0.71106      7.61542     22.81351        -0.009709     -0.005233      0.004804
     -0.07807      3.11315     22.75309        -0.000866     -0.009380      0.004403
      2.87930      1.41208      9.01038         0.002573     -0.006897      0.003883
      6.59290      3.26910      9.27674        -0.000780      0.004258      0.000586
     -2.01062     10.95526     11.95271         0.000034      0.000664     -0.005861
      5.01040      6.57051     12.29237        -0.110095     -0.212698     -0.081105
      1.73758      9.50038     12.73166        -0.083368      0.080042     -0.151792
      4.02701      2.39958     12.79049        -0.158865      0.347456      0.343790
      1.03097      5.52275     12.97809         0.163494     -0.306700     -0.366679
     -0.73152      8.07178     20.66091         0.001462     -0.001650     -0.009333
      3.64482     11.09368     20.56022        -0.000839      0.000808     -0.000585
      5.87229      4.05024     20.70450         0.006379      0.009361     -0.016566
      2.79358      7.19757     21.26571         0.001450      0.001686      0.004901
      2.01331      3.34774     21.11528        -0.013516     -0.000734     -0.009166
 -----------------------------------------------------------------------------------
    total drift:                               -0.001540      0.005394      0.001109
```

The whole job in r²SCAN+rVV10, with the crystal's run, took 35 minutes on a machine with 60 CPU cores. For each point the relaxation's driver returned the following. Its force is the largest on a free atom, after the crystal's are taken off.

| Point | Energy (eV) | Work added back (eV) | Largest force (eV/Å) | Surface energy (J/m²) | Expected further fall (J/m²) | Electronic cycles |
| --- | --- | --- | --- | --- | --- | --- |
| 1 | −604.3940 | 0.0003 | 0.085 | 0.3295 | 0.0007 | 21 |
| 2 | −604.4018 | 0.0000 | 0.016 | 0.3287 | 0.0000 | 5 |

At the lowest point, γ = (E_slab + W − N e_crystal)/2A = (−604.4018 + (0.0000) − 60 × (−10.12944))/(2 × 82.00) = 0.02051 eV/Å², or 0.329 J/m². PET-MAD gave 0.331. The largest force on a held atom is 0.57 eV/Å. The relaxation ends here, since the forces on free atoms are under 0.04 eV/Å.

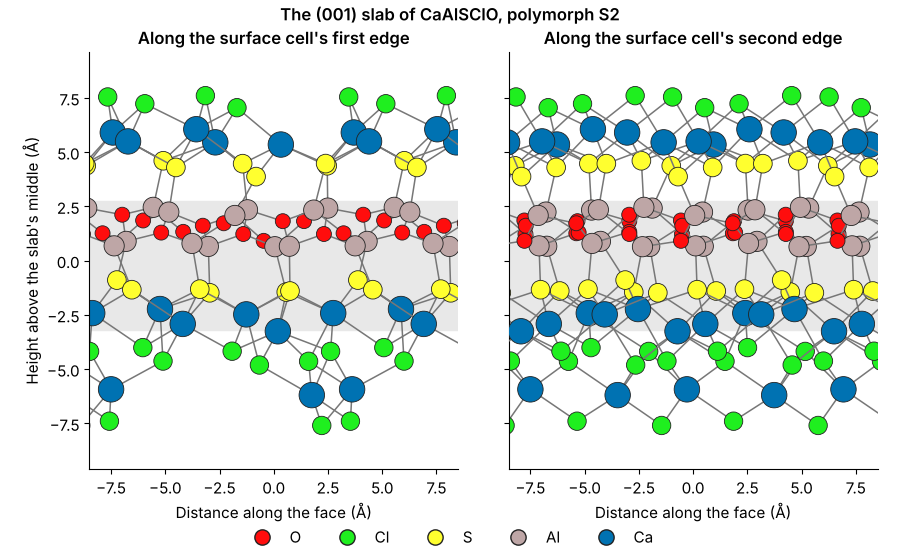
The (001) slab at its lowest point in DFT, seen edge on from two directions, with vacuum above and below. The grey band spans the atoms that were held where the crystal has them.

To test the thickness, the same cut is relaxed in PET-MAD with more repeats and a deeper skin of free atoms, in the cut's own symmetry. It returned:

| Atoms | Thickness (Å) | Energy (eV) | Crystal's energy per atom (eV) | γ (J/m²) |
| --- | --- | --- | --- | --- |
| 60 | 15.40 | −374.7929 | −6.303002 | 0.3309 |
| 120 | 30.74 | −753.3021 | −6.303002 | 0.2988 |
| 180 | 46.08 | −1131.5096 | −6.303002 | 0.2961 |

To test the mesh, the first point is run again on 3×3×1, with the crystal on 3×3×2. The crystal's energy and then the slab's:

```
  FREE ENERGIE OF THE ION-ELECTRON SYSTEM (eV)
  ---------------------------------------------------
  free  energy   TOTEN  =      -607.80118915 eV

  energy  without entropy=     -607.80118915  energy(sigma->0) =     -607.80118915

  FREE ENERGIE OF THE ION-ELECTRON SYSTEM (eV)
  ---------------------------------------------------
  free  energy   TOTEN  =      -604.42506238 eV

  energy  without entropy=     -604.42506238  energy(sigma->0) =     -604.42506238
```

With −0.0007 eV of work added back, they give 0.3297 J/m² against 0.3295, a change of +0.0002.

Once relaxed it has Cl outermost. The atom that moved most is Cl 38, by 2.65 Å. The atoms are numbered in the order of VASP's output. In the table x and y lie in the face and z is the height above the slab's middle, all in Å. The move is from the atom's place in the crystal, and a positive outward move is away from the middle. Neighbours are counted out to the bonds' cutoffs.

| Atom | x | y | z | Move | Outward | Neighbours in the crystal, as cut and relaxed |
| --- | --- | --- | --- | --- | --- | --- |
| O 1 | −2.033 | 10.302 | 0.913 | held |  | 3, 3, 3 |
| O 2 | −0.275 | 1.971 | 1.227 | held |  | 3, 3, 3 |
| O 3 | 0.606 | 9.361 | 1.227 | held |  | 3, 3, 3 |
| O 4 | 4.512 | 2.876 | 1.261 | held |  | 3, 3, 3 |
| O 5 | 3.816 | 5.579 | 1.292 | held |  | 3, 3, 3 |
| O 6 | 1.208 | 6.593 | 1.328 | held |  | 3, 3, 3 |
| O 7 | −1.486 | 7.497 | 1.609 | held |  | 3, 3, 3 |
| O 8 | 3.307 | 8.462 | 1.722 | held |  | 3, 3, 3 |
| O 9 | 5.065 | 0.075 | 1.818 | held |  | 3, 3, 3 |
| O 10 | 2.408 | 1.053 | 1.821 | held |  | 3, 3, 3 |
| O 11 | −0.824 | 4.745 | 1.850 | held |  | 3, 3, 3 |
| O 12 | 1.822 | 3.783 | 2.116 | held |  | 3, 3, 3 |
| Al 13 | −0.328 | 10.817 | 0.642 | held |  | 4, 4, 4 |
| Al 14 | −0.006 | 7.751 | 0.654 | held |  | 4, 4, 4 |
| Al 15 | 6.448 | 0.377 | 0.663 | held |  | 4, 4, 4 |
| Al 16 | 6.155 | 3.410 | 0.681 | held |  | 4, 4, 4 |
| Al 17 | 2.880 | 6.998 | 0.792 | held |  | 4, 4, 4 |
| Al 18 | 3.139 | 3.962 | 0.887 | held |  | 4, 4, 4 |
| Al 19 | 4.990 | 8.975 | 2.082 | held |  | 4, 4, 4 |
| Al 20 | 5.280 | 5.930 | 2.238 | held |  | 4, 4, 4 |
| Al 21 | 4.091 | 1.500 | 2.330 | held |  | 4, 4, 4 |
| Al 22 | 2.024 | 9.557 | 2.344 | held |  | 4, 4, 4 |
| Al 23 | 1.092 | 2.147 | 2.422 | held |  | 4, 4, 4 |
| Al 24 | 0.819 | 5.211 | 2.457 | held |  | 4, 4, 4 |
| S 25 | −0.402 | 7.817 | −1.482 | held |  | 4, 4, 4 |
| S 26 | 2.374 | 0.236 | −1.449 | held |  | 4, 4, 4 |
| S 27 | 5.828 | 0.407 | −1.401 | held |  | 4, 4, 4 |
| S 28 | 5.905 | 4.225 | −1.339 | held |  | 4, 4, 4 |
| S 29 | 2.994 | 7.355 | −1.314 | held |  | 4, 4, 4 |
| S 30 | 2.066 | 3.536 | −0.896 | held |  | 3, 3, 3 |
| S 31 | −1.818 | 9.951 | 3.873 | 0.074 | −0.021 | 3, 3, 3 |
| S 32 | 4.731 | 6.256 | 4.295 | 0.052 | +0.006 | 4, 4, 4 |
| S 33 | 4.098 | 2.049 | 4.473 | 0.151 | +0.065 | 4, 4, 4 |
| S 34 | 1.697 | 9.332 | 4.469 | 0.040 | −0.015 | 4, 4, 4 |
| S 35 | 0.197 | 2.123 | 4.372 | 0.218 | −0.115 | 4, 4, 4 |
| S 36 | 0.837 | 5.674 | 4.603 | 0.126 | +0.045 | 4, 4, 5 |
| Cl 37 | −2.973 | 3.193 | −7.401 | 2.461 | −0.298 | 3, 1, 2 |
| Cl 38 | 0.708 | 1.871 | −7.598 | 2.651 | −0.090 | 4, 2, 2 |
| Cl 39 | 0.147 | 10.106 | −4.812 | 0.508 | +0.138 | 3, 3, 3 |
| Cl 40 | 1.229 | 2.278 | −4.184 | 0.704 | −0.400 | 4, 4, 4 |
| Cl 41 | 5.232 | 1.264 | −4.640 | 0.169 | +0.056 | 3, 3, 4 |
| Cl 42 | −0.365 | 5.662 | −4.630 | 0.066 | +0.057 | 3, 3, 3 |
| Cl 43 | 3.943 | 8.849 | −4.175 | 0.026 | −0.010 | 3, 3, 3 |
| Cl 44 | 3.417 | 4.732 | −4.009 | 0.233 | −0.064 | 4, 4, 3 |
| Cl 45 | 4.498 | 9.071 | 7.049 | 0.424 | −0.063 | 4, 3, 3 |
| Cl 46 | 3.798 | 4.824 | 7.231 | 0.153 | +0.028 | 3, 3, 3 |
| Cl 47 | 0.711 | 7.615 | 7.604 | 0.195 | −0.008 | 3, 2, 2 |
| Cl 48 | −0.078 | 3.113 | 7.544 | 0.809 | −0.156 | 3, 2, 2 |
| Ca 49 | 2.879 | 1.412 | −6.199 | 1.091 | −0.027 | 6, 4, 5 |
| Ca 50 | −0.789 | 3.269 | −5.933 | 2.425 | −0.137 | 6, 5, 5 |
| Ca 51 | −2.011 | 10.955 | −3.257 | 0.080 | −0.064 | 6, 6, 6 |
| Ca 52 | 5.010 | 6.571 | −2.917 | held |  | 6, 6, 6 |
| Ca 53 | 1.738 | 9.500 | −2.478 | held |  | 6, 6, 6 |
| Ca 54 | 4.027 | 2.400 | −2.419 | held |  | 7, 7, 7 |
| Ca 55 | 1.031 | 5.523 | −2.231 | held |  | 6, 6, 6 |
| Ca 56 | −0.732 | 8.072 | 5.452 | 0.203 | +0.198 | 6, 6, 6 |
| Ca 57 | 6.051 | −0.015 | 5.351 | 0.118 | −0.099 | 7, 5, 5 |
| Ca 58 | 5.872 | 4.050 | 5.495 | 0.104 | +0.026 | 6, 6, 6 |
| Ca 59 | 2.794 | 7.198 | 6.056 | 0.279 | +0.083 | 6, 6, 6 |
| Ca 60 | 2.013 | 3.348 | 5.906 | 1.024 | −0.480 | 6, 4, 5 |

These are the cut slab's bonds that have an atom within 2 Å of the outermost ones, with the same pairs of atoms after relaxing.

| Bond | Count | Mean and range as cut (Å) | Relaxed (Å) |
| --- | --- | --- | --- |
| Ca–Cl | 19 | 2.785 (2.67 to 3.12) | 2.842 (2.62 to 4.85) |
| Ca–S | 5 | 2.782 (2.71 to 2.96) | 2.810 (2.67 to 2.88) |

No surface stress is taken from this slab, since a held atom is under more than 0.5 eV/Å or has lost a neighbour.

By Tersoff and Hamann's rule, an STM's current follows the density of the states between the Fermi level and the bias, at the tip. The tip is set to follow the density that those states have on average 2.5 Å above the outermost atom, or 8 times their largest near 5 Å if that is more. From VASP's partial densities the program returned:

| States | Window on the slab's zero (eV) | Levels in it | Density followed (e/Å³) | Lowest and highest tip (Å) | Corrugation (Å) |
| --- | --- | --- | --- | --- | --- |
| filled | −2.05 to −1.54 | 16 | 1.67e−06 | −0.30 and 3.01 | 3.31 |
| empty | 1.94 to 2.45 | 2 | 5.66e−06 | 2.00 and 2.85 | 0.85 |

The tip is kept between −2.0 and 5 Å. An image that rests on few levels depends on the k-mesh. A crystal with a gap would have to be doped, or be a thin film on a conductor, to be imaged.

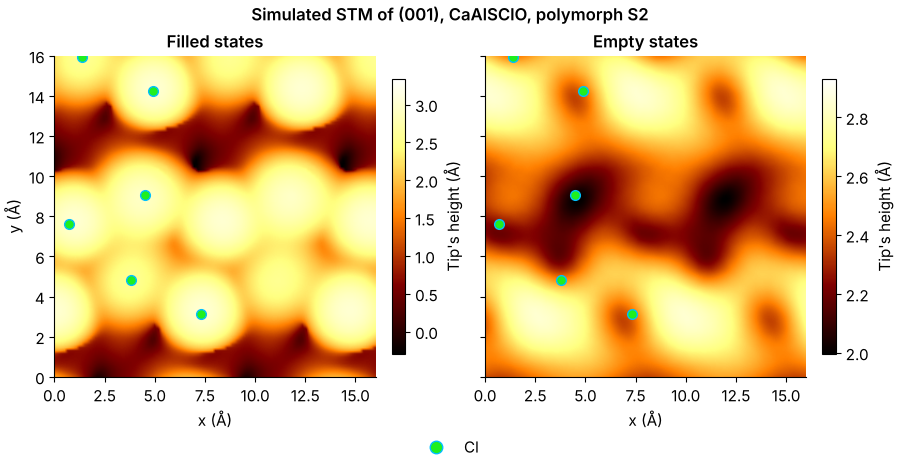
The (001) slab's upper side in a simulated constant-current STM, from its filled and empty states within 0.5 eV of the gap. Heights are from the outermost atom, and the atoms within 1.2 Å of that are marked in the left half.

#### The (0 1 −1) face

The slab has 60 atoms in 1 repeat of the crystal, and as cut is 8.7 Å thick between its outermost atoms, with 15.0 Å of vacuum. Its surface cell is 7.382 by 17.878 Å at 99.1°, with an area of 130.32 Å², and its k-mesh is 2×1×1. The cut breaks 3 Al–O bonds, 4 Ca–S bonds and 4 Ca–Cl bonds in each surface cell. For speed the projectors are applied in real space, here and in the crystal's run. Its two sides differ, so a dipole correction is applied, and the energy is the mean of the two. The 21 atoms nearest the middle are held.

The crystal itself is calculated first, in a cell with the same surface vectors and a 2×1×2 mesh, so that errors of the mesh cancel. VASP printed:

```
  FREE ENERGIE OF THE ION-ELECTRON SYSTEM (eV)
  ---------------------------------------------------
  free  energy   TOTEN  =      -607.76723772 eV

  energy  without entropy=     -607.76723772  energy(sigma->0) =     -607.76723772

 POSITION                                       TOTAL-FORCE (eV/Angst)
 -----------------------------------------------------------------------------------
      1.84039     16.31545      0.48655         0.003863     -0.004277     -0.000328
      0.64284     12.75263      4.84617         0.003443      0.000857      0.002582
      3.28861     12.99847      3.87806         0.002975      0.008250     -0.001632
      2.07310     11.00895      9.16537        -0.000546     -0.000943     -0.001467
     -1.40287     14.19016      3.51358        -0.000144     -0.001430     -0.000496
     -2.60825     11.02470      8.13885         0.003755     -0.001601      0.002989
     -0.01897     11.60054      7.35617         0.002940      0.009327      0.000304
      1.19182     14.66750      2.74350         0.004941     -0.003923     -0.002371
      2.67487     12.29247      6.71008         0.008128     -0.007595     -0.000774
      3.87529     14.60612      1.65254         0.001633      0.000478      0.000607
     -0.85025     15.09229      0.80455         0.004795      0.006396      0.003826
     -2.09877     12.82479      5.84721         0.005979     -0.005846     -0.004225
      2.28639     11.99498      4.95058        -0.002873     -0.004461      0.004761
      1.46126     12.30433      8.05007        -0.003083     -0.000509     -0.005223
      2.55916     13.54222      2.30612        -0.000342      0.001944     -0.004884
      3.54512     16.29580      1.06788        -0.002143     -0.000330      0.001727
     -0.92499     10.45758      8.40642        -0.008341      0.008665     -0.003579
      0.53269     15.94669      1.63846        -0.005467      0.006519      0.000481
     -0.63493     11.82939      5.68401        -0.001809      0.000650      0.001800
      0.23955     14.42964      4.26441         0.001128      0.003672      0.000002
     -1.82426     13.94207      1.78901        -0.003624     -0.002543     -0.001692
     -2.77608     13.97722      4.64204        -0.000192     -0.006046     -0.000793
     -3.89072      9.94215      8.78263        -0.004420      0.000310     -0.000530
     -3.03549     12.55669      7.32736        -0.008188      0.008497      0.003499
      3.89311     -3.52571      9.16452        -0.007243      0.003889      0.006936
      2.20060      9.91180      4.36219         0.008845     -0.006894     -0.007051
     -0.71261      0.19884      2.56104        -0.000180     -0.008533      0.010915
      1.84591     11.74251      1.29293        -0.005905      0.009131     -0.009191
      2.74126      0.07216      2.68574         0.001251     -0.000223      0.002230
     -0.42064      8.39315      8.36979        -0.003366     -0.023315     -0.000471
      2.81832     -1.87141      5.97292        -0.009927      0.008590     -0.002727
     -1.21392      9.90599      4.91497        -0.011772     -0.005743     -0.008484
     -1.02101     -1.91540      5.15477         0.005704      0.016585      0.000793
     -1.68421     11.85084      1.26392        -0.000551     -0.000739     -0.001972
     -0.09308     -3.44307      8.68021         0.009515      0.002410      0.006737
      3.19115      8.20556      7.50666         0.009598     -0.003224      0.002673
      3.95913      0.21784      8.83820         0.003903      0.001438      0.002791
      1.66711      8.11059      1.17853         0.004919     -0.003912     -0.000710
      2.09706      6.23808      4.64201        -0.004370     -0.001884     -0.003310
      0.09291      4.33835      7.89799         0.004124      0.000370      0.004761
     -0.58772      3.85360      2.65877        -0.004702      0.002291     -0.000285
     -1.39319      2.08324      5.58729        -0.005438     -0.001738     -0.004732
      2.30221      2.40225      5.02588         0.000732     -0.001274     -0.001868
      5.26097      8.13714      2.13411         0.000898     -0.003107      0.000525
      3.25439      3.82187      1.72710        -0.001312      0.000610     -0.000288
      3.75091      4.03383      8.45559         0.000627     -0.000317      0.003706
      0.14718      0.18955      7.87896         0.001239      0.001716      0.002256
     -1.44025      6.24683      5.63630        -0.002413     -0.002937     -0.001541
      3.82394      9.91752      0.65951         0.000575     -0.000506     -0.002918
      1.05697      2.00496      1.46822        -0.002054     -0.006058     -0.011434
     -1.66910      2.21944      8.34813        -0.000443     -0.001013      0.001643
      0.35999      4.22790      5.13884         0.000991     -0.000736     -0.001457
      0.74005      8.17047      6.01414         0.004467      0.005852     -0.000365
      0.94001     -0.02992      4.92121         0.003473      0.000407     -0.001809
      4.17319      8.08090      4.71668        -0.002931     -0.006040     -0.001500
      4.65736      1.99964      3.17991        -0.000565      0.001506      0.002022
     -2.29568      6.45364      8.63121        -0.005158     -0.001476      0.000588
     -2.05603     -1.73891      7.54205        -0.002590     -0.002182      0.003389
      0.05803      9.95440      2.44701         0.003841      0.006362      0.014346
      1.92340     -1.66174      8.79186         0.003808      0.004631      0.001218
 -----------------------------------------------------------------------------------
    total drift:                                0.005254      0.009906      0.006174
```

Its 60 atoms have −607.7672 eV, or −10.12945 eV each, and its largest force is 0.024 eV/Å. Those leftover forces are taken off the slab's, and the work that they do is added back to its energy, so that only the face moves the atoms.

The slab's point 1:

```
       N       E                     dE             d eps       ncg     rms          rms(c)
DAV:   1    -0.596822268510E+03   -0.59682E+03   -0.12634E+01  1515   0.108E+01    0.702E+00
DAV:   2    -0.596849889789E+03   -0.27621E-01   -0.70425E-01  1770   0.393E+00    0.673E+00
DAV:   3    -0.596829483661E+03    0.20406E-01   -0.61305E-02  1935   0.996E-01    0.609E+00
DAV:   4    -0.596805522825E+03    0.23961E-01   -0.26512E-01  1800   0.193E+00    0.743E-01
DAV:   5    -0.596802506121E+03    0.30167E-02   -0.46187E-02  1725   0.882E-01    0.662E-01
DAV:   6    -0.596800616428E+03    0.18897E-02   -0.29972E-02  1695   0.562E-01    0.251E-01
DAV:   7    -0.596800307151E+03    0.30928E-03   -0.30733E-03  1635   0.212E-01    0.177E-01
DAV:   8    -0.596800551237E+03   -0.24409E-03   -0.23938E-03  1740   0.147E-01    0.139E-01
DAV:   9    -0.596800545547E+03    0.56890E-05   -0.83428E-04  1605   0.114E-01    0.720E-02
DAV:  10    -0.596800749185E+03   -0.20364E-03   -0.54881E-04  1740   0.723E-02    0.389E-02
DAV:  11    -0.596801016682E+03   -0.26750E-03   -0.17981E-04  1410   0.473E-02    0.344E-02
DAV:  12    -0.596801267238E+03   -0.25056E-03   -0.76070E-05  1230   0.270E-02    0.293E-02
DAV:  13    -0.596801688992E+03   -0.42175E-03   -0.15655E-04  1365   0.492E-02    0.200E-02
DAV:  14    -0.596801861286E+03   -0.17229E-03   -0.18006E-04  1545   0.334E-02    0.194E-02
DAV:  15    -0.596801925287E+03   -0.64001E-04   -0.12416E-05  1050   0.153E-02    0.152E-02
DAV:  16    -0.596802115694E+03   -0.19041E-03   -0.40301E-05  1050   0.186E-02    0.960E-03
DAV:  17    -0.596802185122E+03   -0.69428E-04   -0.17849E-05  1095   0.161E-02    0.605E-03
DAV:  18    -0.596802239386E+03   -0.54264E-04   -0.10497E-05   990   0.139E-02    0.459E-03
DAV:  19    -0.596802315746E+03   -0.76360E-04   -0.36905E-05  1125   0.157E-02    0.366E-03
DAV:  20    -0.596802329908E+03   -0.14162E-04   -0.66482E-06  1080   0.114E-02
   1 F= -.59680233E+03 E0= -.59680233E+03  d E =-.144504E-14

  FREE ENERGIE OF THE ION-ELECTRON SYSTEM (eV)
  ---------------------------------------------------
  free  energy   TOTEN  =      -596.80232991 eV

  energy  without entropy=     -596.80232991  energy(sigma->0) =     -596.80232991

 dipolmoment           0.000000      0.000000     -0.516362 electrons x Angstroem

 POSITION                                       TOTAL-FORCE (eV/Angst)
 -----------------------------------------------------------------------------------
      1.90351     16.13427      7.56756        -0.026004      0.079432      0.010401
     -0.92303     15.15656      7.92387        -0.008181     -0.045733     -0.013879
      3.87538     14.62026      8.81369        -0.012940     -0.071185      0.003579
      1.22970     14.74512      9.86308         0.022130     -0.023165     -0.010184
     -1.40287     14.19016     10.53703         0.037392     -0.278443      0.695462
      3.28861     12.99848     10.90150        -0.221681     -0.449954      0.621961
      0.64284     12.75263     11.86961        -0.215461     -0.482019      0.243385
      5.28329     12.82479     12.87065        -0.114715     -0.292364      0.473928
      2.63235     12.29529     13.72093        -0.003267     -0.013025      0.070189
     -0.05919     11.42058     14.31636         0.023530      0.123963     -0.022312
      4.67917     10.81689     14.86467        -0.012767      0.174537      0.016604
      2.04643     10.77735     15.94572        -0.006116      0.132348      0.004613
      3.34087     16.22932      8.41528         0.094701      0.163541      0.105001
      0.50464     15.85785      8.52683        -0.044713      0.131018      0.046943
     -1.80730     13.97718      8.76199         0.021234     -0.014969      0.004088
      2.51963     13.58302      9.36576         0.033208      0.002491      0.015945
      0.23955     14.42964     11.28785        -0.457660      0.081223     -0.579048
      4.60598     13.97722     11.66548         0.326827     -0.124192     -0.848320
      2.28639     11.99498     11.97403        -0.032640      0.886055     -0.037897
     -0.63493     11.82939     12.70746         0.228683      1.800092     -0.984546
      4.30166     12.55958     14.36170         0.022454      0.006973     -0.043341
      1.38962     12.16233     15.15258        -0.015180     -0.108862     -0.021029
     -1.14046     10.06739     14.64127         0.072173     -0.180611      0.050243
      3.24897      9.86636     15.26143        -0.011822     -0.252624     -0.026471
      5.42173     11.83088      8.32196        -0.029402      0.005018      0.043607
      1.61779     12.05106      8.16963         0.006527     -0.061725     -0.004754
      6.77538      0.41900      9.36470        -0.076292     -0.092845     -0.033271
      2.84109      0.07159      9.73450         0.023923     -0.066427      0.019698
      2.20060      9.91180     11.38564         0.049296     -0.287056     -0.161839
     -1.21392      9.90599     11.93842        -0.138319     -0.594884      0.975682
      3.53291     15.73780     12.17821        -0.083714      0.501317      0.447978
     -0.00982     15.78179     12.99637         0.073500      0.160121     -0.057131
      3.24128      7.85165     14.52486        -0.013382      0.144794     -0.006149
     -0.39817      8.31134     15.56558        -0.066558      0.056926     -0.046998
      4.40493     14.02175     15.89772        -0.000314     -0.032165      0.045975
      0.93161     13.96742     16.21591        -0.006618     -0.019220      0.000059
      1.45761      8.36645      7.93285        -0.017090     -0.017427      0.063451
      3.41665      3.72368      8.61519        -0.080144     -0.094026      0.028231
      5.16327      8.15263      9.24584         0.013631      0.047400     -0.022213
     -0.50464      3.90535      9.69714         0.030176     -0.061003      0.008533
      2.09706      6.23808     11.66545        -0.102547      0.023591      0.005676
      2.30221      2.40225     12.04933        -0.090929      0.168794      0.013455
      5.98887      2.08324     12.61074         0.029678     -0.044467     -0.038470
      5.94181      6.24683     12.65975         0.141557      0.010972     -0.301067
      0.08952      0.12879     15.08566         0.035028     -0.034499     -0.007181
     -0.00152      4.23849     14.99229        -0.007661      0.028249      0.000488
      3.99036      4.03437     16.10932         0.019328     -0.021010     -0.024927
      3.93752      0.09058     15.87855        -0.038211     -0.027506      0.007019
      3.41488     10.09723      8.35989         0.021346     -0.000938     -0.014661
      1.36170      2.12146      8.76012         0.036522      0.055578     -0.075362
     -0.06645     10.14230      9.15241        -0.033559     -0.011369      0.014610
      4.65736      1.99964     10.20336         0.157728      0.008214     -0.096747
      4.17319      8.08090     11.74013        -0.273703     -0.242298     -0.316170
     -1.88812     17.62327     11.94466         0.145630     -0.251132     -0.281900
      0.35999      4.22790     12.16229         0.119002     -0.158633      0.247392
      0.74005      8.17047     13.03758         0.440322     -0.494624     -0.215519
      2.50310     15.65276     14.68815         0.005721      0.078558     -0.019331
      5.60993      2.09920     15.28043         0.011366      0.044609     -0.019864
      5.34203      6.12834     15.28126         0.010330      0.001075      0.063593
     -0.94498     15.68998     15.51462        -0.011354      0.033509     -0.017206
 -----------------------------------------------------------------------------------
    total drift:                               -0.007461      0.002925     -0.003505
```

The slab's point 2, which is its lowest:

```
       N       E                     dE             d eps       ncg     rms          rms(c)
DAV:   1    -0.596827967058E+03   -0.59683E+03   -0.64897E-04  1650   0.799E-02    0.136E-01
DAV:   2    -0.596827971904E+03   -0.48461E-05   -0.93120E-05  1485   0.381E-02    0.117E-01
DAV:   3    -0.596828205559E+03   -0.23366E-03   -0.86753E-04  1590   0.108E-01    0.507E-02
DAV:   4    -0.596828147010E+03    0.58549E-04   -0.16605E-04  1440   0.590E-02    0.344E-02
DAV:   5    -0.596828218467E+03   -0.71457E-04   -0.40778E-04  1590   0.598E-02    0.243E-02
DAV:   6    -0.596828240629E+03   -0.22162E-04   -0.58035E-05  1365   0.355E-02    0.708E-03
DAV:   7    -0.596828272221E+03   -0.31592E-04   -0.45629E-05  1380   0.151E-02    0.913E-03
DAV:   8    -0.596828336767E+03   -0.64545E-04   -0.56487E-06   960   0.119E-02    0.521E-03
DAV:   9    -0.596828426568E+03   -0.89801E-04   -0.14516E-05  1155   0.109E-02    0.393E-03
DAV:  10    -0.596828452478E+03   -0.25910E-04   -0.37541E-06  1080   0.918E-03    0.334E-03
DAV:  11    -0.596828532127E+03   -0.79649E-04   -0.62116E-06   990   0.787E-03    0.326E-03
DAV:  12    -0.596828623915E+03   -0.91789E-04   -0.15999E-05  1140   0.117E-02    0.260E-03
DAV:  13    -0.596828638263E+03   -0.14348E-04   -0.58599E-06  1080   0.974E-03
   1 F= -.59682864E+03 E0= -.59682864E+03  d E =-.256682E-13

  FREE ENERGIE OF THE ION-ELECTRON SYSTEM (eV)
  ---------------------------------------------------
  free  energy   TOTEN  =      -596.82863826 eV

  energy  without entropy=     -596.82863826  energy(sigma->0) =     -596.82863826

 dipolmoment           0.000000      0.000000     -0.480699 electrons x Angstroem

 POSITION                                       TOTAL-FORCE (eV/Angst)
 -----------------------------------------------------------------------------------
      1.89675     16.20106      7.59545        -0.012016     -0.047994     -0.001237
     -0.91059     15.14194      7.92385         0.006220      0.012878     -0.000686
      3.86815     14.61164      8.80276         0.005838      0.001840      0.003031
      1.23452     14.73753      9.85983        -0.000223     -0.006248     -0.003920
     -1.40287     14.19016     10.53703         0.020993     -0.251325      0.691538
      3.28861     12.99848     10.90150        -0.224528     -0.462471      0.637502
      0.64284     12.75263     11.86961        -0.214524     -0.483962      0.233625
      5.28329     12.82479     12.87065        -0.110062     -0.259070      0.458403
      2.63490     12.29148     13.72299         0.007772      0.002005     -0.003109
     -0.05632     11.42996     14.31655         0.009090      0.012052     -0.000263
      4.68645     10.83662     14.88002         0.000491      0.009868      0.004446
      2.06042     10.79860     15.95859        -0.012923      0.012181     -0.003750
      3.33149     16.23429      8.45403        -0.000766      0.012373      0.009497
      0.49884     15.87254      8.54156        -0.012148      0.005794      0.002905
     -1.80720     13.97318      8.76331        -0.007022      0.001636      0.000152
      2.51972     13.56729      9.36282         0.004854      0.006318      0.000658
      0.23955     14.42964     11.28785        -0.409459      0.083388     -0.602090
      4.60598     13.97722     11.66548         0.323608     -0.135059     -0.838688
      2.28639     11.99498     11.97403        -0.016839      0.872737      0.019133
     -0.63493     11.82939     12.70746         0.223143      1.811852     -0.982599
      4.30302     12.57142     14.36308        -0.008098     -0.001498      0.000766
      1.39303     12.16717     15.15062         0.000789     -0.013767     -0.000092
     -1.13642     10.07592     14.65358         0.001156     -0.010568      0.008335
      3.25327      9.87711     15.26694         0.011364     -0.007653      0.000517
      5.40338     11.82257      8.35816        -0.003415     -0.006410      0.009343
      1.61244     12.02544      8.17569        -0.001517     -0.000867     -0.009192
      6.76849      0.40832      9.40643         0.006605     -0.010051      0.001825
      2.82991      0.05916      9.76622         0.000208      0.000238      0.000354
      2.20060      9.91180     11.38564         0.054184     -0.273667     -0.137092
     -1.21392      9.90599     11.93842        -0.144606     -0.591307      1.007020
      3.53291     15.73780     12.17821        -0.088149      0.478164      0.444333
     -0.00982     15.78179     12.99637         0.074558      0.155286     -0.072719
      3.24166      7.87598     14.51566         0.005742      0.003369     -0.001474
     -0.40355      8.31969     15.56957        -0.006876     -0.016048     -0.006064
      4.39452     14.02922     15.90481         0.006611      0.009889      0.004329
      0.92854     13.97635     16.20462        -0.007940      0.009439      0.005603
      1.45997      8.30154      8.06589         0.003018     -0.002427      0.010142
      3.41111      3.62941      8.53296        -0.008148      0.018537      0.008765
      5.17440      8.15580      9.24334        -0.003296      0.005116     -0.000242
     -0.48562      3.86736      9.69189         0.006343     -0.018924     -0.012509
      2.09706      6.23808     11.66545        -0.096046      0.016229      0.016359
      2.30221      2.40225     12.04933        -0.068112      0.197239      0.045327
      5.98887      2.08324     12.61074         0.029067     -0.025573     -0.036094
      5.94181      6.24683     12.65975         0.124669      0.020936     -0.276052
      0.08983      0.13062     15.07870        -0.000980      0.001966     -0.000310
     -0.00678      4.26019     14.99684         0.001063      0.001469     -0.000530
      3.97675      4.03687     16.07346         0.000753     -0.001503     -0.009586
      3.91848      0.10799     15.87103         0.001956     -0.000529      0.000408
      3.40754     10.07744      8.37398         0.002787     -0.008230      0.000420
      1.34767      2.07072      8.69661         0.023501      0.007608      0.001346
     -0.07933     10.13272      9.17826        -0.001279      0.002981      0.020948
      4.65736      1.99964     10.20336         0.070314     -0.029139     -0.079389
      4.17319      8.08090     11.74013        -0.274944     -0.221792     -0.335443
     -1.88812     17.62327     11.94466         0.149135     -0.228161     -0.237933
      0.35999      4.22790     12.16229         0.141620     -0.187610      0.221473
      0.74005      8.17047     13.03758         0.421716     -0.468564     -0.222225
      2.50098     15.68160     14.68704        -0.005671     -0.002909      0.004050
      5.61190      2.11149     15.27126         0.000540      0.001063     -0.002317
      5.33693      6.14041     15.29187        -0.004086      0.002467      0.002714
     -0.95274     15.69435     15.50967         0.003967     -0.003593      0.000336
 -----------------------------------------------------------------------------------
    total drift:                                0.004341     -0.002027      0.036359
```

The whole job in r²SCAN+rVV10, with the crystal's run, took 40 minutes on a machine with 60 CPU cores. For each point the relaxation's driver returned the following. Its force is the largest on a free atom, after the crystal's are taken off.

| Point | Energy (eV) | Work added back (eV) | Largest force (eV/Å) | Surface energy (J/m²) | Expected further fall (J/m²) | Electronic cycles |
| --- | --- | --- | --- | --- | --- | --- |
| 1 | −596.8023 | −0.0040 | 0.255 | 0.6738 | 0.0017 | 20 |
| 2 | −596.8286 | −0.0036 | 0.047 | 0.6722 | 0.0001 | 13 |

At the lowest point, γ = (E_slab + W − N e_crystal)/2A = (−596.8286 + (−0.0036) − 60 × (−10.12945))/(2 × 130.32) = 0.04196 eV/Å², or 0.672 J/m². PET-MAD gave 0.684. The largest force on a held atom is 2.07 eV/Å. The relaxation ends here, since a further step is expected to gain under 0.004 J/m².

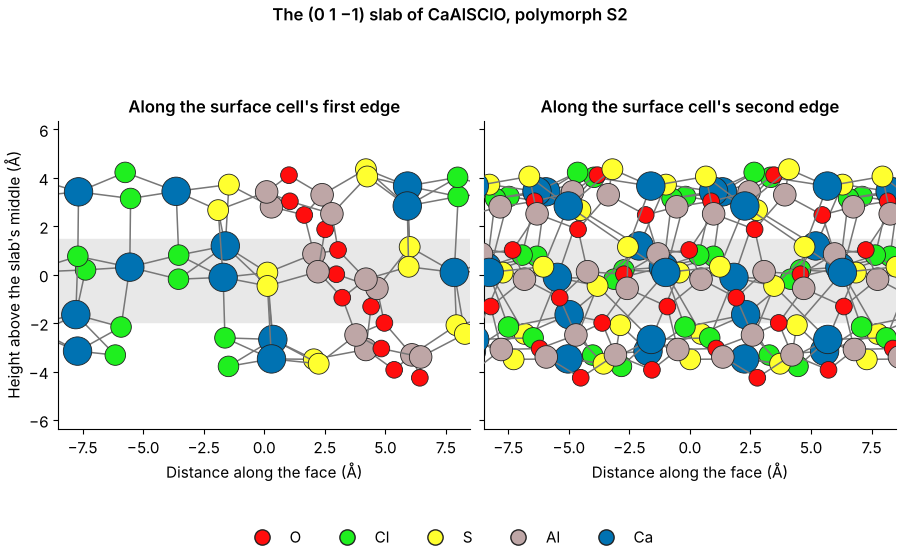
The (0 1 −1) slab at its lowest point in DFT, seen edge on from two directions, with vacuum above and below. The grey band spans the atoms that were held where the crystal has them.

To test the thickness, the same cut is relaxed in PET-MAD with more repeats and a deeper skin of free atoms, in the cut's own symmetry. It returned:

| Atoms | Thickness (Å) | Energy (eV) | Crystal's energy per atom (eV) | γ (J/m²) |
| --- | --- | --- | --- | --- |
| 60 | 8.68 | −367.0798 | −6.303467 | 0.6841 |
| 120 | 18.33 | −746.0341 | −6.303467 | 0.6382 |
| 180 | 27.98 | −1124.5301 | −6.303467 | 0.6205 |

Once relaxed it has S, Cl and O outermost on top and O, Cl and S below. The atom that moved most is Al 23, by 0.89 Å. The atoms are numbered in the order of VASP's output. In the table x and y lie in the face and z is the height above the slab's middle, all in Å. The move is from the atom's place in the crystal, and a positive outward move is away from the middle. Neighbours are counted out to the bonds' cutoffs.

| Atom | x | y | z | Move | Outward | Neighbours in the crystal, as cut and relaxed |
| --- | --- | --- | --- | --- | --- | --- |
| O 1 | 1.897 | 16.201 | −4.254 | 0.154 | −0.085 | 3, 2, 2 |
| O 2 | −0.911 | 15.142 | −3.926 | 0.124 | −0.096 | 3, 2, 2 |
| O 3 | 3.868 | 14.612 | −3.047 | 0.127 | −0.127 | 3, 3, 3 |
| O 4 | 1.235 | 14.738 | −1.990 | 0.124 | −0.093 | 3, 3, 3 |
| O 5 | −1.403 | 14.190 | −1.312 | held |  | 3, 3, 3 |
| O 6 | 3.289 | 12.998 | −0.948 | held |  | 3, 3, 3 |
| O 7 | 0.643 | 12.753 | 0.020 | held |  | 3, 3, 3 |
| O 8 | 5.283 | 12.825 | 1.021 | held |  | 3, 3, 3 |
| O 9 | 2.635 | 12.291 | 1.874 | 0.041 | −0.011 | 3, 3, 3 |
| O 10 | −0.056 | 11.430 | 2.467 | 0.186 | −0.063 | 3, 3, 3 |
| O 11 | 4.686 | 10.837 | 3.031 | 0.350 | −0.282 | 3, 3, 3 |
| O 12 | 2.060 | 10.799 | 4.109 | 0.312 | −0.230 | 3, 2, 2 |
| Al 13 | 3.331 | 16.234 | −3.395 | 0.425 | −0.363 | 4, 3, 3 |
| Al 14 | 0.499 | 15.873 | −3.308 | 0.145 | +0.120 | 4, 4, 4 |
| Al 15 | −1.807 | 13.973 | −3.086 | 0.061 | +0.049 | 4, 4, 4 |
| Al 16 | 2.520 | 13.567 | −2.487 | 0.057 | −0.033 | 4, 4, 4 |
| Al 17 | 0.240 | 14.430 | −0.562 | held |  | 4, 4, 4 |
| Al 18 | 4.606 | 13.977 | −0.184 | held |  | 4, 4, 4 |
| Al 19 | 2.286 | 11.995 | 0.125 | held |  | 4, 4, 4 |
| Al 20 | −0.635 | 11.829 | 0.858 | held |  | 4, 4, 4 |
| Al 21 | 4.303 | 12.571 | 2.514 | 0.048 | +0.012 | 4, 4, 4 |
| Al 22 | 1.393 | 12.167 | 3.301 | 0.172 | +0.077 | 4, 4, 4 |
| Al 23 | −1.136 | 10.076 | 2.804 | 0.891 | −0.776 | 4, 3, 3 |
| Al 24 | 3.253 | 9.877 | 3.418 | 0.593 | −0.539 | 4, 3, 3 |
| S 25 | −1.979 | 11.823 | −3.491 | 0.304 | −0.071 | 4, 3, 3 |
| S 26 | 1.612 | 12.025 | −3.674 | 0.393 | +0.141 | 4, 3, 3 |
| S 27 | 6.768 | 0.408 | −2.443 | 0.292 | +0.178 | 4, 4, 4 |
| S 28 | 2.830 | 0.059 | −2.083 | 0.106 | −0.057 | 4, 4, 4 |
| S 29 | 2.201 | 9.912 | −0.464 | held |  | 4, 4, 5 |
| S 30 | −1.214 | 9.906 | 0.089 | held |  | 4, 4, 4 |
| S 31 | 3.533 | 15.738 | 0.329 | held |  | 3, 3, 3 |
| S 32 | −0.010 | 15.782 | 1.147 | held |  | 4, 4, 4 |
| S 33 | 3.242 | 7.876 | 2.666 | 0.334 | −0.014 | 4, 4, 4 |
| S 34 | −0.404 | 8.320 | 3.720 | 0.192 | +0.176 | 3, 3, 3 |
| S 35 | 4.395 | 14.029 | 4.055 | 0.279 | +0.201 | 4, 3, 3 |
| S 36 | 0.929 | 13.976 | 4.355 | 0.204 | +0.017 | 4, 3, 3 |
| Cl 37 | 1.460 | 8.302 | −3.784 | 0.313 | +0.136 | 3, 2, 2 |
| Cl 38 | 3.411 | 3.629 | −3.316 | 0.330 | +0.218 | 3, 2, 2 |
| Cl 39 | 5.174 | 8.156 | −2.606 | 0.123 | −0.086 | 3, 3, 3 |
| Cl 40 | −0.486 | 3.867 | −2.158 | 0.103 | −0.010 | 3, 3, 3 |
| Cl 41 | 2.097 | 6.238 | −0.184 | held |  | 3, 3, 3 |
| Cl 42 | 2.302 | 2.402 | 0.200 | held |  | 3, 3, 3 |
| Cl 43 | 5.989 | 2.083 | 0.761 | held |  | 4, 4, 4 |
| Cl 44 | 5.942 | 6.247 | 0.810 | held |  | 4, 4, 4 |
| Cl 45 | 0.090 | 0.131 | 3.229 | 0.195 | +0.176 | 4, 4, 4 |
| Cl 46 | −0.007 | 4.260 | 3.147 | 0.147 | +0.075 | 4, 3, 3 |
| Cl 47 | 3.977 | 4.037 | 4.224 | 0.636 | +0.594 | 3, 2, 2 |
| Cl 48 | 3.918 | 0.108 | 4.022 | 0.118 | +0.009 | 3, 3, 3 |
| Ca 49 | 3.408 | 10.077 | −3.475 | 0.822 | −0.691 | 6, 4, 5 |
| Ca 50 | 1.348 | 2.071 | −3.153 | 0.362 | −0.205 | 6, 4, 4 |
| Ca 51 | −0.079 | 10.133 | −2.671 | 0.369 | +0.292 | 6, 6, 6 |
| Ca 52 | 4.657 | 2.000 | −1.646 | held |  | 6, 6, 6 |
| Ca 53 | 4.173 | 8.081 | −0.109 | held |  | 6, 6, 6 |
| Ca 54 | −1.888 | 17.623 | 0.095 | held |  | 7, 7, 7 |
| Ca 55 | 0.360 | 4.228 | 0.313 | held |  | 6, 6, 6 |
| Ca 56 | 0.740 | 8.170 | 1.188 | held |  | 6, 6, 6 |
| Ca 57 | 2.501 | 15.682 | 2.838 | 0.263 | +0.122 | 6, 6, 6 |
| Ca 58 | 5.612 | 2.111 | 3.422 | 0.179 | −0.100 | 6, 5, 5 |
| Ca 59 | 5.337 | 6.140 | 3.442 | 0.541 | −0.363 | 7, 5, 5 |
| Ca 60 | −0.953 | 15.694 | 3.660 | 0.429 | −0.306 | 6, 5, 5 |

These are the cut slab's bonds that have an atom within 2 Å of the outermost ones, with the same pairs of atoms after relaxing.

| Bond | Count | Mean and range as cut (Å) | Relaxed (Å) |
| --- | --- | --- | --- |
| Al–O | 22 | 1.803 (1.77 to 1.83) | 1.777 (1.66 to 1.90) |
| Ca–Cl | 22 | 2.828 (2.67 to 3.27) | 2.769 (2.59 to 3.25) |
| Al–S | 8 | 2.161 (2.13 to 2.18) | 2.159 (2.11 to 2.27) |
| Ca–S | 22 | 2.802 (2.61 to 2.97) | 2.797 (2.64 to 3.18) |

No surface stress is taken from this slab, since a held atom is under more than 0.5 eV/Å or has lost a neighbour.

By Tersoff and Hamann's rule, an STM's current follows the density of the states between the Fermi level and the bias, at the tip. The tip is set to follow the density that those states have on average 2.5 Å above the outermost atom, or 8 times their largest near 5 Å if that is more. From VASP's partial densities the program returned:

| States | Window on the slab's zero (eV) | Levels in it | Density followed (e/Å³) | Lowest and highest tip (Å) | Corrugation (Å) |
| --- | --- | --- | --- | --- | --- |
| empty | 0.95 to 1.46 | 6 | 3.15e−04 | −1.20 and 3.53 | at least 4.73 |

The tip is kept between −2.0 and 5 Å. An image that rests on few levels depends on the k-mesh. A crystal with a gap would have to be doped, or be a thin film on a conductor, to be imaged.

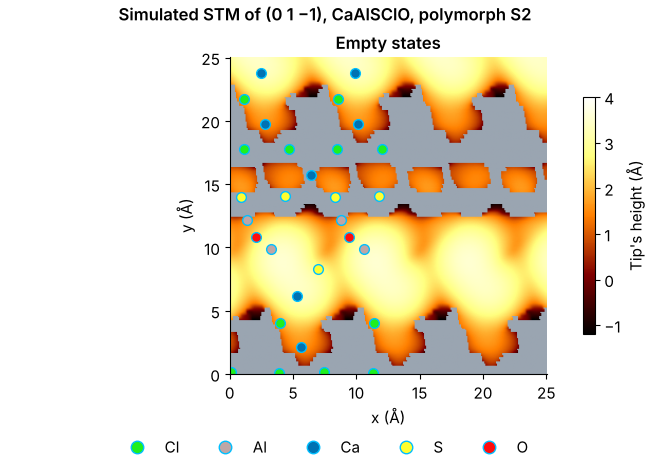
The (0 1 −1) slab's upper side in a simulated constant-current STM, from its empty states within 0.5 eV of the gap. Heights are from the outermost atom, and the atoms within 1.2 Å of that are marked in the left half. In the grey areas the tip came within 1.5 Å of an atom, or within 0.15 Å of its lowest allowed height, before it reached that current, and gaps of under about 1 Å between such areas are grey too.

#### The (010) face

The slab has 60 atoms in 1 repeat of the crystal, and as cut is 10.7 Å thick between its outermost atoms, with 15.0 Å of vacuum. Its surface cell is 7.382 by 15.669 Å at 82.1°, with an area of 114.57 Å², and its k-mesh is 2×1×1. The cut breaks 3 Ca–Cl bonds, 3 Al–O bonds and 5 Ca–S bonds in each surface cell. For speed the projectors are applied in real space, here and in the crystal's run. Its two sides differ, so a dipole correction is applied, and the energy is the mean of the two. The 22 atoms nearest the middle are held.

The crystal itself is calculated first, in a cell with the same surface vectors and a 2×1×2 mesh, so that errors of the mesh cancel. VASP printed:

```
  FREE ENERGIE OF THE ION-ELECTRON SYSTEM (eV)
  ---------------------------------------------------
  free  energy   TOTEN  =      -607.76694906 eV

  energy  without entropy=     -607.76694906  energy(sigma->0) =     -607.76694906

 POSITION                                       TOTAL-FORCE (eV/Angst)
 -----------------------------------------------------------------------------------
      2.26213      2.98993      5.81289         0.003396     -0.003730      0.004089
      3.47098      1.21478      0.46453         0.003102      0.004876      0.001702
      3.71035      2.50145     10.53158         0.003512      0.005307     -0.004720
      4.90123      2.53529      4.93132         0.000838      0.000027     -0.001530
     -0.98113      3.20801      9.50508        -0.000254     -0.002143      0.000202
      0.21988      1.90926      4.11764         0.002373      0.000696      0.002600
      2.80917      1.87348      3.14660         0.001398      0.008232     -0.005425
      1.61356      3.10293      8.60517         0.005068     -0.004454     -0.000188
      5.50301      2.01355      2.21035         0.006542     -0.008135      0.003789
      4.29703      2.37642      7.78898         0.001890      0.001260      0.001976
     -0.42851      2.22981      6.82257         0.005532      0.008390     -0.000911
      0.72936      1.89382      1.20358         0.007000     -0.007866     -0.002486
      5.11453      0.68639      1.01746        -0.003227      0.003049      0.004956
      4.28940      2.85615      3.25234        -0.009220     -0.001930     -0.007105
      2.98090      1.94971      8.96243        -0.003505      0.000135     -0.001137
      3.96686      3.33605      6.28036        -0.002627     -0.001834      0.002913
      1.90314      1.63153      4.67986        -0.008899      0.000690     -0.010922
      0.95443      3.41749      6.94430        -0.011207      0.001522      0.002200
      2.19321      1.01281      1.69480         0.001811     -0.000150      0.000076
      0.66129      3.86247      9.94413         0.001858      0.003354      0.005547
     -1.40252      1.94127      8.30882        -0.002024     -0.003210      0.002431
      5.02772      3.74302     10.52121        -0.001488     -0.000990      0.006560
     -1.06258      1.46184      5.29500        -0.006134     -0.001943     -0.005025
     -0.20736      2.60433      2.52944        -0.004220      0.003478     -0.000865
      3.89311      4.97693      2.99132        -0.006656      0.005907      0.002287
      7.17626     14.20980      1.85216         0.009482     -0.009284     -0.001284
      4.26305      5.48333      6.48190        -0.001101     -0.001966      0.013108
      4.41518     15.43094      9.28818        -0.006776      0.001169     -0.011110
      0.33487      5.46167      6.65833         0.002861      0.002918      0.002641
      4.55503     15.51274      5.93498        -0.001890     -0.013599      0.013589
      0.41192      5.98385     10.44123        -0.008078      0.003225     -0.007382
      3.76174     14.54901      2.28867        -0.010137     -0.010363     -0.003294
      3.95465      5.44061      9.82788         0.005552      0.014097     -0.010115
      0.88506     15.49773      9.19810        -0.000496     -0.002386     -0.000545
      7.28898      4.74047      2.56065         0.008894      0.004708      0.003113
      0.78476     14.82908      5.37571         0.010268     -0.001623      0.003898
      3.95913      7.70564      0.40775         0.004331      0.004495      0.000814
      6.64278     10.81940      0.47911         0.004780     -0.001318      0.002794
      7.07272     11.50686      4.35588        -0.005175     -0.003129     -0.003222
      5.06858     12.04396      8.08709         0.005717      0.001996      0.002710
      4.38795      8.40621      4.28562        -0.004868      0.001878     -0.001840
      3.58247      8.84098      7.67994        -0.006298     -0.003168     -0.002925
     -0.10418      8.74168      7.04191         0.000175     -0.002535     -0.001441
      2.85458     11.43444      1.21093         0.000289     -0.002079      0.000261
      0.84800      7.80197      3.57575        -0.001146      0.001163     -0.003254
      1.34451     12.15225      8.71313         0.000550     -0.000539      0.000910
      5.12284      8.78313     10.65222         0.002266      0.002661     -0.000665
      3.53541     12.13203      5.12909        -0.002620     -0.001857      0.000374
      6.39321     13.60785      9.92705         0.002461     -0.002964     -0.000556
      6.03263      6.21813      4.50291        -0.001680     -0.011539     -0.006273
      3.30657     10.66454      9.75730        -0.001464      0.002129      0.001050
      5.33565     10.24162      5.99504         0.001769     -0.000918     -0.000318
      5.71572     13.87344      4.22871         0.004934      0.004609     -0.004026
      5.91568      6.77191      8.47244         0.004633     -0.001508     -0.001222
      1.76680     12.99644      3.26836        -0.003128     -0.004587      0.001994
      2.25096      7.27843      5.84667        -0.000655      0.003153     -0.000132
      2.67998     14.15645      7.34584        -0.004210     -0.001409      0.001781
      5.32603      5.36723      0.60956        -0.002154      0.000654      0.005048
      5.03369     13.05216      0.32586         0.004856      0.012723      0.006845
      1.92340      6.20489      1.54032         0.003202      0.004656     -0.002337
 -----------------------------------------------------------------------------------
    total drift:                               -0.020930      0.003593      0.009164
```

Its 60 atoms have −607.7669 eV, or −10.12945 eV each, and its largest force is 0.019 eV/Å. Those leftover forces are taken off the slab's, and the work that they do is added back to its energy, so that only the face moves the atoms.

The slab's point 1:

```
       N       E                     dE             d eps       ncg     rms          rms(c)
DAV:   1    -0.595866666098E+03   -0.59587E+03   -0.12770E+01  1515   0.107E+01    0.701E+00
DAV:   2    -0.595891871679E+03   -0.25206E-01   -0.69337E-01  1800   0.388E+00    0.672E+00
DAV:   3    -0.595870117335E+03    0.21754E-01   -0.61976E-02  1845   0.987E-01    0.602E+00
DAV:   4    -0.595848915289E+03    0.21202E-01   -0.23129E-01  1785   0.173E+00    0.768E-01
DAV:   5    -0.595846488118E+03    0.24272E-02   -0.36940E-02  1740   0.798E-01    0.612E-01
DAV:   6    -0.595845045875E+03    0.14422E-02   -0.16008E-02  1710   0.428E-01    0.242E-01
DAV:   7    -0.595845076056E+03   -0.30182E-04   -0.15200E-03  1680   0.141E-01    0.186E-01
DAV:   8    -0.595845187189E+03   -0.11113E-03   -0.10218E-03  1710   0.117E-01    0.103E-01
DAV:   9    -0.595845217147E+03   -0.29957E-04   -0.53081E-04  1785   0.859E-02    0.598E-02
DAV:  10    -0.595845287155E+03   -0.70008E-04   -0.33726E-04  1665   0.523E-02    0.386E-02
DAV:  11    -0.595845492295E+03   -0.20514E-03   -0.34218E-05  1005   0.249E-02    0.240E-02
DAV:  12    -0.595845781822E+03   -0.28953E-03   -0.12147E-04  1305   0.349E-02    0.162E-02
DAV:  13    -0.595845906410E+03   -0.12459E-03   -0.88447E-05  1290   0.234E-02    0.144E-02
DAV:  14    -0.595846013843E+03   -0.10743E-03   -0.13715E-05   960   0.186E-02    0.958E-03
DAV:  15    -0.595846222511E+03   -0.20867E-03   -0.56281E-05  1140   0.203E-02    0.711E-03
DAV:  16    -0.595846295240E+03   -0.72729E-04   -0.22411E-05  1110   0.179E-02    0.525E-03
DAV:  17    -0.595846346387E+03   -0.51147E-04   -0.11069E-05  1035   0.134E-02    0.559E-03
DAV:  18    -0.595846420184E+03   -0.73797E-04   -0.18689E-05  1035   0.142E-02    0.426E-03
DAV:  19    -0.595846449485E+03   -0.29301E-04   -0.71522E-06  1050   0.120E-02    0.297E-03
DAV:  20    -0.595846465504E+03   -0.16019E-04   -0.53281E-06   990   0.958E-03
   1 F= -.59584647E+03 E0= -.59584647E+03  d E =-.117318E-17

  FREE ENERGIE OF THE ION-ELECTRON SYSTEM (eV)
  ---------------------------------------------------
  free  energy   TOTEN  =      -595.84646550 eV

  energy  without entropy=     -595.84646550  energy(sigma->0) =     -595.84646550

 dipolmoment           0.000000      0.000000     -1.109734 electrons x Angstroem

 POSITION                                       TOTAL-FORCE (eV/Angst)
 -----------------------------------------------------------------------------------
      7.58455      2.30146      8.17240        -0.037583     -0.011313      0.017148
      5.02192      2.97011      8.95476        -0.007938      0.135603      0.068399
      2.28524      2.81498      9.87151        -0.020438      0.102265      0.058289
      6.99771      2.24319     10.83368         0.016430      0.053551      0.051253
      4.29703      2.37642     11.72323        -0.139971     -0.229644      0.793570
      1.61356      3.10293     12.53942         0.301112      0.109332      0.783290
      6.40093      3.20801     13.43933        -0.254217      0.373801      0.558230
      3.71035      2.50145     14.46583        -0.301691      0.256690      0.441240
      0.99001      2.91668     15.37858        -0.036017      0.075801      0.062760
      5.62533      3.67837     16.12324         0.029416      0.010189      0.038430
      2.99855      4.09672     16.90889        -0.009536     -0.056668      0.077268
      7.71317      3.85856     17.92767         0.076356      0.022518      0.031820
      1.65671      1.64500      8.71151         0.112758     -0.146790     -0.030738
      6.26578      1.76009      9.16785        -0.019554     -0.044909     -0.028007
      3.94182      3.35745     10.24304         0.049234      0.024640     -0.031603
      0.95443      3.41749     10.87855        -0.171971     -0.309206      0.329514
      5.97953      1.94127     12.24307        -0.024648     -0.102920     -0.664060
      2.98090      1.94971     12.89668         0.131531      0.383379     -0.286842
      0.66129      3.86247     13.87839        -0.293743     -0.680631     -0.615107
      5.02772      3.74302     14.45546         0.246860     -0.970614     -1.316116
      2.66512      2.53651     15.93281        -0.000862     -0.220914     -0.060658
      7.09894      2.81108     16.73135         0.049484     -0.138727     -0.024777
      4.60204      4.85322     16.89475         0.079927      0.051852     -0.104351
      1.55669      4.94838     17.61483        -0.096631     -0.070534      0.015609
      8.03023     15.14868      9.55293        -0.028347     -0.035868      0.052405
      4.23343     15.13602      8.90635        -0.077881      0.067853      0.080837
      3.99567      5.52433     10.50562         0.019571     -0.074265      0.065920
      7.60496      5.41710     10.71001        -0.002484      0.020323      0.054389
      8.26712     15.49773     13.13235         0.032861     -0.272518      0.732182
      4.41518     15.43094     13.22243         0.113303      0.050306     -0.307888
      3.95465      5.44061     13.76213        -0.155439      0.411991      1.109400
      7.79398      5.98385     14.37548         0.305680      0.091365      0.332573
      2.50984      0.68993     17.04234         0.007110      0.121971     -0.033679
      6.56550      0.80270     17.34928         0.010169      0.167752     -0.052600
      4.91907      6.75437     17.66900        -0.005303      0.011333      0.094761
      1.57474      7.03231     17.94062         0.029534     -0.014242      0.031988
      7.92519      6.62258      7.45946        -0.012865     -0.001017      0.054712
      4.27502      7.75285      8.01910         0.016955      0.048846      0.032572
      7.16457     11.11060      8.31191         0.003013     -0.043896      0.037227
      3.65265     11.87900      9.14175         0.007076     -0.018151      0.018768
      7.27788      8.74168     10.97616        -0.096376     -0.091322      0.175977
      3.58247      8.84098     11.61419        -0.083789     -0.149968     -0.062989
      5.06858     12.04396     12.02134         0.259222      0.229473      0.263039
      8.72657     12.15225     12.64738        -0.010339      0.015220      0.056731
      5.12284      8.78313     14.58647         0.101862      0.208662      0.072151
      1.47724      9.49606     15.26207        -0.033776     -0.011746      0.044215
      4.27018     12.63291     15.49933        -0.029372     -0.017022     -0.018624
      7.92198     13.03166     16.08009         0.020103      0.049348     -0.021154
      6.10382     13.32578      9.16252         0.060677      0.050256     -0.051574
      5.89593      5.23176      8.51303        -0.033204     -0.046654     -0.075241
      1.99523      7.26380      9.62420         0.005589      0.004966     -0.064443
      5.23021      9.76524      9.49082        -0.019292      0.048485     -0.035474
      2.67998     14.15645     11.28009        -0.073947      0.168315     -0.859115
      5.91568      6.77191     12.40670        -0.208816      0.254963     -0.666413
      3.30657     10.66454     13.69155         0.163663      0.431040     -0.584557
      6.39321     13.60785     13.86130         0.104334     -0.169853     -0.597382
      2.65526     14.97995     15.31500        -0.001378     -0.035034     -0.005301
      2.99148      7.28624     15.51704         0.004666      0.020004     -0.058980
      6.97337      7.74121     16.27670        -0.019821      0.013850     -0.050270
      6.71814     14.80685     17.57858        -0.051270     -0.121519      0.071277
 -----------------------------------------------------------------------------------
    total drift:                                0.016410     -0.011616      0.006049
```

The slab's point 2, which is its lowest:

```
       N       E                     dE             d eps       ncg     rms          rms(c)
DAV:   1    -0.594037617561E+03   -0.59404E+03   -0.32263E+02  1260   0.644E+01    0.492E+00
DAV:   2    -0.595877676878E+03   -0.18401E+01   -0.19729E+01  1530   0.147E+01    0.152E+00
DAV:   3    -0.595909762594E+03   -0.32086E-01   -0.49525E-01  1755   0.296E+00    0.135E+00
DAV:   4    -0.595895663357E+03    0.14099E-01   -0.34867E-02  1800   0.643E-01    0.108E+00
DAV:   5    -0.595881472703E+03    0.14191E-01   -0.45567E-02  1530   0.541E-01    0.489E-01
DAV:   6    -0.595884602306E+03   -0.31296E-02   -0.38402E-02  1635   0.412E-01    0.278E-01
DAV:   7    -0.595884854003E+03   -0.25170E-03   -0.54409E-03  1770   0.219E-01    0.228E-01
DAV:   8    -0.595884992711E+03   -0.13871E-03   -0.42633E-04  1695   0.628E-02    0.193E-01
DAV:   9    -0.595884774899E+03    0.21781E-03   -0.18194E-03  1590   0.118E-01    0.778E-02
DAV:  10    -0.595884869106E+03   -0.94207E-04   -0.88123E-04  1755   0.736E-02    0.730E-02
DAV:  11    -0.595884905601E+03   -0.36495E-04   -0.17852E-04  1650   0.437E-02    0.471E-02
DAV:  12    -0.595884975526E+03   -0.69926E-04   -0.19480E-05  1080   0.192E-02    0.378E-02
DAV:  13    -0.595885211161E+03   -0.23563E-03   -0.14007E-04  1500   0.450E-02    0.174E-02
DAV:  14    -0.595885342905E+03   -0.13174E-03   -0.13765E-04  1620   0.294E-02    0.176E-02
DAV:  15    -0.595885382789E+03   -0.39884E-04   -0.15151E-05  1050   0.134E-02    0.153E-02
DAV:  16    -0.595885593559E+03   -0.21077E-03   -0.31034E-05  1155   0.203E-02    0.850E-03
DAV:  17    -0.595885900372E+03   -0.30681E-03   -0.63629E-05  1230   0.243E-02    0.114E-02
DAV:  18    -0.595886023126E+03   -0.12275E-03   -0.28668E-05  1140   0.160E-02    0.119E-02
DAV:  19    -0.595886177995E+03   -0.15487E-03   -0.88181E-06   990   0.152E-02    0.880E-03
DAV:  20    -0.595886540877E+03   -0.36288E-03   -0.35056E-05  1140   0.141E-02    0.733E-03
DAV:  21    -0.595886667234E+03   -0.12636E-03   -0.97212E-06  1065   0.124E-02    0.723E-03
DAV:  22    -0.595886751622E+03   -0.84388E-04   -0.58571E-06  1035   0.103E-02    0.456E-03
DAV:  23    -0.595886942849E+03   -0.19123E-03   -0.16907E-05  1035   0.114E-02    0.436E-03
DAV:  24    -0.595887050911E+03   -0.10806E-03   -0.86286E-06  1050   0.106E-02    0.487E-03
DAV:  25    -0.595887106608E+03   -0.55697E-04   -0.57627E-06  1065   0.102E-02    0.321E-03
DAV:  26    -0.595887152778E+03   -0.46169E-04   -0.46463E-06  1050   0.856E-03    0.294E-03
DAV:  27    -0.595887183808E+03   -0.31031E-04   -0.33682E-06  1050   0.727E-03    0.235E-03
DAV:  28    -0.595887210973E+03   -0.27165E-04   -0.25353E-06   975   0.682E-03    0.301E-03
DAV:  29    -0.595887233506E+03   -0.22533E-04   -0.19509E-06   990   0.569E-03    0.193E-03
DAV:  30    -0.595887241699E+03   -0.81936E-05   -0.13855E-06  1005   0.485E-03
   1 F= -.59588724E+03 E0= -.59588724E+03  d E =-.627071E-20

  FREE ENERGIE OF THE ION-ELECTRON SYSTEM (eV)
  ---------------------------------------------------
  free  energy   TOTEN  =      -595.88724170 eV

  energy  without entropy=     -595.88724170  energy(sigma->0) =     -595.88724170

 dipolmoment           0.000000      0.000000     -1.002969 electrons x Angstroem

 POSITION                                       TOTAL-FORCE (eV/Angst)
 -----------------------------------------------------------------------------------
      7.59538      2.27077      8.16895         0.002044     -0.006680     -0.006504
      5.04222      2.99784      8.96868         0.005848      0.014089     -0.004717
      2.29105      2.84872      9.86258         0.000004      0.009044      0.009011
      7.00156      2.24344     10.83575         0.006790      0.007830     -0.006648
      4.29703      2.37642     11.72323        -0.135704     -0.199162      0.751486
      1.61356      3.10293     12.53942         0.323986      0.091099      0.750176
      6.40093      3.20801     13.43933        -0.257035      0.346274      0.514361
      3.71035      2.50145     14.46583        -0.251251      0.194500      0.453146
      0.99803      2.92741     15.38255        -0.002785      0.009300     -0.009308
      5.65507      3.70916     16.11351         0.001973     -0.000588     -0.006574
      3.02148      4.05425     16.92738        -0.001184      0.011247      0.002844
      7.74534      3.79058     17.95615         0.000998     -0.001941      0.002335
      1.67027      1.64304      8.73455         0.002828     -0.012595     -0.003678
      6.26960      1.76276      9.16991        -0.006992     -0.006149      0.005374
      3.95108      3.37382     10.25177        -0.000031     -0.004072      0.004769
      0.95443      3.41749     10.87855        -0.160924     -0.165391      0.412051
      5.97953      1.94127     12.24307        -0.001974     -0.112790     -0.604656
      2.98090      1.94971     12.89668         0.111121      0.350242     -0.282457
      0.66129      3.86247     13.87839        -0.283099     -0.647483     -0.562590
      5.02772      3.74302     14.45546         0.315996     -0.983088     -1.267658
      2.66702      2.50447     15.93123         0.001773     -0.010224      0.021655
      7.10518      2.79947     16.72440        -0.001014     -0.000822      0.001400
      4.60322      4.86274     16.87555         0.001842     -0.006224     -0.011072
      1.57298      4.89379     17.63712         0.016683     -0.021562     -0.008224
      8.01873     15.15525      9.55985         0.008249     -0.000862     -0.001635
      4.25016     15.15310      9.03627        -0.002757     -0.013275      0.020328
      4.00088      5.53414     10.52392        -0.003770      0.001861      0.011846
      7.60369      5.41807     10.71600         0.004540      0.009829     -0.004215
      8.26712     15.49773     13.13235         0.018562     -0.275825      0.662871
      4.41518     15.43094     13.22243         0.099146      0.053058     -0.247127
      3.95465      5.44061     13.76213        -0.173932      0.406881      1.155542
      7.79398      5.98385     14.37548         0.293608      0.124582      0.264198
      2.46283      0.67426     17.05221         0.002758     -0.004877     -0.006242
      6.46737      0.80999     17.26688        -0.010735     -0.015906     -0.011168
      4.90750      6.75086     17.69167         0.010984      0.013186      0.003039
      1.57022      6.98238     17.93924        -0.010952      0.004973      0.005542
      7.91781      6.62635      7.46999         0.000153     -0.000133     -0.003781
      4.28116      7.78716      8.04088         0.003442     -0.002712     -0.001358
      7.22790     11.08162      8.35955        -0.010822      0.003469      0.004837
      3.69400     11.89502      9.09363        -0.001760     -0.004287     -0.003931
      7.27788      8.74168     10.97616        -0.073308     -0.118290      0.211275
      3.58247      8.84098     11.61419        -0.100646     -0.128441     -0.054398
      5.06858     12.04396     12.02134         0.207438      0.189423      0.248939
      8.72657     12.15225     12.64738        -0.003201      0.004260      0.061772
      5.12284      8.78313     14.58647         0.085085      0.192241      0.082637
      1.47107      9.50298     15.29639         0.002614     -0.003724      0.007243
      4.26293     12.62502     15.50155        -0.003213     -0.008983     -0.006859
      7.91690     13.03370     16.07797         0.002764     -0.003589     -0.007780
      6.13719     13.33312      9.07308         0.009495      0.017213     -0.031770
      5.88235      5.24622      8.51313        -0.003978     -0.001145      0.011251
      1.99578      7.26904      9.62025        -0.000819      0.002090      0.009447
      5.23795      9.79096      9.51648         0.006024      0.007316      0.010472
      2.67998     14.15645     11.28009        -0.071780      0.174451     -0.754774
      5.91568      6.77191     12.40670        -0.180080      0.271259     -0.627562
      3.30657     10.66454     13.69155         0.131402      0.392696     -0.544746
      6.39321     13.60785     13.86130         0.081937     -0.155424     -0.633540
      2.63497     14.95906     15.30638         0.005805      0.010710      0.010591
      2.97695      7.28622     15.51072        -0.002004      0.001841     -0.002037
      6.96255      7.72209     16.28333         0.004118      0.002569     -0.008031
      6.66388     14.76228     17.59268        -0.014257     -0.001288      0.014607
 -----------------------------------------------------------------------------------
    total drift:                                0.025998     -0.001400     -0.002098
```

The whole job in r²SCAN+rVV10, with the crystal's run, took 24 minutes on a machine with 60 CPU cores. For each point the relaxation's driver returned the following. Its force is the largest on a free atom, after the crystal's are taken off.

| Point | Energy (eV) | Work added back (eV) | Largest force (eV/Å) | Surface energy (J/m²) | Expected further fall (J/m²) | Electronic cycles |
| --- | --- | --- | --- | --- | --- | --- |
| 1 | −595.8465 | 0.0079 | 0.233 | 0.8340 | 0.0025 | 20 |
| 2 | −595.8872 | 0.0074 | 0.038 | 0.8311 | 0.0002 | 30 |

At the lowest point, γ = (E_slab + W − N e_crystal)/2A = (−595.8872 + (0.0074) − 60 × (−10.12945))/(2 × 114.57) = 0.05187 eV/Å², or 0.831 J/m². PET-MAD gave 0.829. The largest force on a held atom is 1.64 eV/Å. The relaxation ends here, since the forces on free atoms are under 0.04 eV/Å.

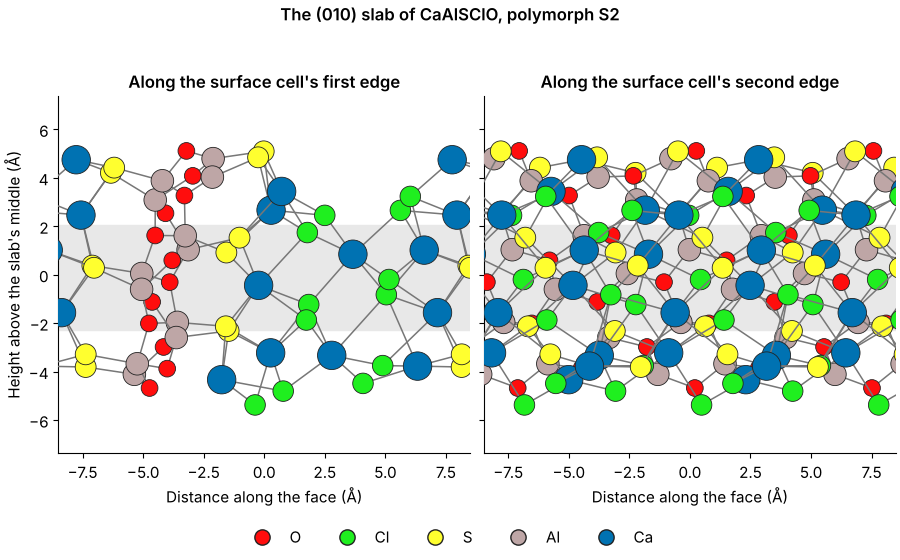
The (010) slab at its lowest point in DFT, seen edge on from two directions, with vacuum above and below. The grey band spans the atoms that were held where the crystal has them.

To test the thickness, the same cut is relaxed in PET-MAD with more repeats and a deeper skin of free atoms, in the cut's own symmetry. It returned:

| Atoms | Thickness (Å) | Energy (eV) | Crystal's energy per atom (eV) | γ (J/m²) |
| --- | --- | --- | --- | --- |
| 60 | 10.67 | −366.3139 | −6.302920 | 0.8293 |
| 120 | 21.65 | −746.4471 | −6.302920 | 0.6924 |
| 180 | 32.63 | −1124.4408 | −6.302920 | 0.7051 |

Once relaxed it has O, S, Al and Ca outermost on top and Cl below. The atom that moved most is Cl 37, by 1.22 Å. The atoms are numbered in the order of VASP's output. In the table x and y lie in the face and z is the height above the slab's middle, all in Å. The move is from the atom's place in the crystal, and a positive outward move is away from the middle. Neighbours are counted out to the bonds' cutoffs.

| Atom | x | y | z | Move | Outward | Neighbours in the crystal, as cut and relaxed |
| --- | --- | --- | --- | --- | --- | --- |
| O 1 | 7.595 | 2.271 | −4.676 | 0.380 | −0.117 | 3, 2, 2 |
| O 2 | 5.042 | 2.998 | −3.877 | 0.494 | −0.103 | 3, 2, 2 |
| O 3 | 2.291 | 2.849 | −2.983 | 0.185 | −0.115 | 3, 3, 3 |
| O 4 | 7.002 | 2.243 | −2.010 | 0.093 | −0.079 | 3, 3, 3 |
| O 5 | 4.297 | 2.376 | −1.122 | held |  | 3, 3, 3 |
| O 6 | 1.614 | 3.103 | −0.306 | held |  | 3, 3, 3 |
| O 7 | 6.401 | 3.208 | 0.594 | held |  | 3, 3, 3 |
| O 8 | 3.710 | 2.501 | 1.620 | held |  | 3, 3, 3 |
| O 9 | 0.998 | 2.927 | 2.537 | 0.069 | +0.006 | 3, 3, 3 |
| O 10 | 5.655 | 3.709 | 3.268 | 0.129 | −0.002 | 3, 3, 3 |
| O 11 | 3.021 | 4.054 | 4.082 | 0.403 | −0.195 | 3, 3, 3 |
| O 12 | 7.745 | 3.791 | 5.111 | 0.247 | −0.103 | 3, 2, 2 |
| Al 13 | 1.670 | 1.643 | −4.111 | 0.262 | −0.120 | 4, 3, 3 |
| Al 14 | 6.270 | 1.763 | −3.675 | 0.311 | +0.059 | 4, 4, 4 |
| Al 15 | 3.951 | 3.374 | −2.594 | 0.055 | −0.037 | 4, 4, 4 |
| Al 16 | 0.954 | 3.417 | −1.967 | held |  | 4, 4, 4 |
| Al 17 | 5.980 | 1.941 | −0.602 | held |  | 4, 4, 4 |
| Al 18 | 2.981 | 1.950 | 0.051 | held |  | 4, 4, 4 |
| Al 19 | 0.661 | 3.862 | 1.033 | held |  | 4, 4, 4 |
| Al 20 | 5.028 | 3.743 | 1.610 | held |  | 4, 4, 4 |
| Al 21 | 2.667 | 2.504 | 3.086 | 0.129 | +0.001 | 4, 4, 4 |
| Al 22 | 7.105 | 2.799 | 3.879 | 0.161 | +0.117 | 4, 4, 4 |
| Al 23 | 4.603 | 4.863 | 4.030 | 0.815 | −0.566 | 4, 3, 3 |
| Al 24 | 1.573 | 4.894 | 4.792 | 0.701 | −0.528 | 4, 3, 3 |
| S 25 | 8.019 | 15.155 | −3.285 | 0.437 | −0.250 | 4, 3, 3 |
| S 26 | 4.250 | 15.153 | −3.809 | 0.957 | +0.833 | 3, 3, 3 |
| S 27 | 4.001 | 5.534 | −2.321 | 0.288 | −0.108 | 4, 4, 4 |
| S 28 | 7.604 | 5.418 | −2.129 | 0.173 | −0.123 | 4, 4, 4 |
| S 29 | 8.267 | 15.498 | 0.287 | held |  | 4, 4, 4 |
| S 30 | 4.415 | 15.431 | 0.377 | held |  | 4, 4, 4 |
| S 31 | 3.955 | 5.441 | 0.917 | held |  | 3, 3, 3 |
| S 32 | 7.794 | 5.984 | 1.530 | held |  | 4, 4, 4 |
| S 33 | 2.463 | 0.674 | 4.207 | 0.438 | +0.288 | 4, 3, 3 |
| S 34 | 6.467 | 0.810 | 4.422 | 0.163 | +0.066 | 4, 3, 3 |
| S 35 | 4.907 | 6.751 | 4.846 | 0.384 | +0.219 | 4, 3, 3 |
| S 36 | 1.570 | 6.982 | 5.094 | 0.322 | +0.036 | 4, 3, 3 |
| Cl 37 | 7.918 | 6.626 | −5.375 | 1.217 | +0.040 | 3, 2, 2 |
| Cl 38 | 4.281 | 7.787 | −4.804 | 0.653 | +0.179 | 3, 3, 3 |
| Cl 39 | 7.228 | 11.082 | −4.486 | 0.458 | −0.069 | 3, 2, 2 |
| Cl 40 | 3.694 | 11.895 | −3.752 | 0.287 | −0.030 | 4, 3, 3 |
| Cl 41 | 7.278 | 8.742 | −1.869 | held |  | 3, 3, 3 |
| Cl 42 | 3.582 | 8.841 | −1.231 | held |  | 4, 4, 4 |
| Cl 43 | 5.069 | 12.044 | −0.824 | held |  | 4, 4, 5 |
| Cl 44 | 8.727 | 12.152 | −0.198 | held |  | 3, 3, 3 |
| Cl 45 | 5.123 | 8.783 | 1.741 | held |  | 4, 4, 4 |
| Cl 46 | 1.471 | 9.503 | 2.451 | 0.132 | −0.024 | 3, 3, 3 |
| Cl 47 | 4.263 | 12.625 | 2.656 | 0.157 | +0.110 | 3, 3, 3 |
| Cl 48 | 7.917 | 13.034 | 3.233 | 0.138 | −0.045 | 3, 3, 3 |
| Ca 49 | 6.137 | 13.333 | −3.772 | 1.139 | −0.910 | 6, 4, 5 |
| Ca 50 | 5.882 | 5.246 | −4.332 | 0.986 | −0.076 | 6, 4, 4 |
| Ca 51 | 1.996 | 7.269 | −3.225 | 0.302 | +0.161 | 6, 6, 6 |
| Ca 52 | 5.238 | 9.791 | −3.329 | 0.619 | +0.413 | 6, 6, 6 |
| Ca 53 | 2.680 | 14.156 | −1.565 | held |  | 7, 7, 7 |
| Ca 54 | 5.916 | 6.772 | −0.439 | held |  | 7, 7, 7 |
| Ca 55 | 3.307 | 10.665 | 0.846 | held |  | 6, 6, 6 |
| Ca 56 | 6.393 | 13.608 | 1.016 | held |  | 6, 6, 6 |
| Ca 57 | 2.635 | 14.959 | 2.461 | 0.222 | +0.068 | 6, 6, 6 |
| Ca 58 | 2.977 | 7.286 | 2.665 | 0.230 | −0.011 | 6, 6, 6 |
| Ca 59 | 6.963 | 7.722 | 3.438 | 0.254 | −0.169 | 6, 5, 5 |
| Ca 60 | 6.664 | 14.762 | 4.747 | 0.597 | −0.588 | 6, 3, 3 |

These are the cut slab's bonds that have an atom within 2 Å of the outermost ones, with the same pairs of atoms after relaxing.

| Bond | Count | Mean and range as cut (Å) | Relaxed (Å) |
| --- | --- | --- | --- |
| Al–O | 15 | 1.801 (1.77 to 1.83) | 1.772 (1.67 to 1.88) |
| Ca–Cl | 15 | 2.800 (2.68 to 3.12) | 2.781 (2.60 to 3.30) |
| Al–S | 6 | 2.155 (2.13 to 2.18) | 2.130 (2.08 to 2.20) |
| Ca–S | 14 | 2.780 (2.64 to 2.97) | 2.743 (2.52 to 2.96) |

No surface stress is taken from this slab, since a held atom is under more than 0.5 eV/Å or has lost a neighbour.

By Tersoff and Hamann's rule, an STM's current follows the density of the states between the Fermi level and the bias, at the tip. The tip is set to follow the density that those states have on average 2.5 Å above the outermost atom, or 8 times their largest near 5 Å if that is more. From VASP's partial densities the program returned:

| States | Window on the slab's zero (eV) | Levels in it | Density followed (e/Å³) | Lowest and highest tip (Å) | Corrugation (Å) |
| --- | --- | --- | --- | --- | --- |
| empty | 1.05 to 1.56 | 4 | 1.58e−03 | −1.56 and 3.50 | at least 5.06 |

The tip is kept between −2.0 and 5 Å. An image that rests on few levels depends on the k-mesh. A crystal with a gap would have to be doped, or be a thin film on a conductor, to be imaged.

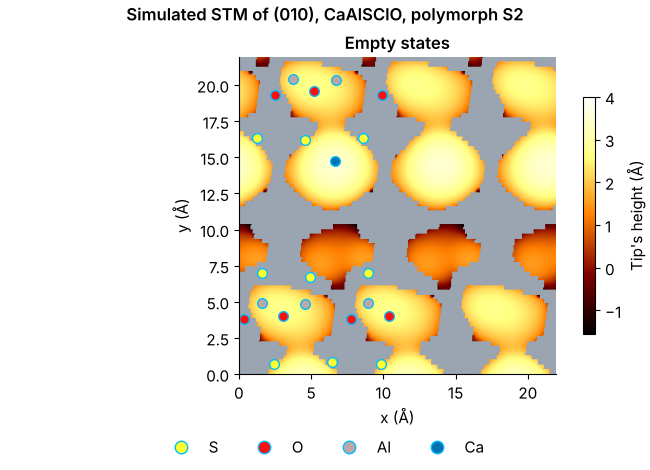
The (010) slab's upper side in a simulated constant-current STM, from its empty states within 0.5 eV of the gap. Heights are from the outermost atom, and the atoms within 1.2 Å of that are marked in the left half. In the grey areas the tip came within 1.5 Å of an atom, or within 0.15 Å of its lowest allowed height, before it reached that current, and gaps of under about 1 Å between such areas are grey too.

### What the slabs give

| Face | DFT (J/m²) | PET-MAD (J/m²) | Ratio | 2γ in DFT (meV/Å²) |
| --- | --- | --- | --- | --- |
| (001) | 0.329 | 0.331 | 0.99 | 41.0 |
| (0 1 −1) | 0.672 | 0.684 | 0.98 | 83.9 |
| (010) | 0.831 | 0.829 | 1.00 | 103.7 |

The errors of (001) in J/m² are 0.000 for further relaxation, 0.035 for the thickness and 0.000 for the mesh, which combine as √(0.000² + 0.035² + 0.000²) = 0.035. The errors of (0 1 −1) in J/m² are 0.000 for further relaxation, 0.064 for the thickness and 0.000 for the mesh, which combine as √(0.000² + 0.064² + 0.000²) = 0.064. The errors of (010) in J/m² are 0.000 for further relaxation, 0.137 for the thickness and 0.000 for the mesh, which combine as √(0.000² + 0.137² + 0.000²) = 0.137. The mesh's was found on (001), and is taken for every face. The error bars cover further relaxation, the thickness and the mesh. They don't cover the functional's own error.

The least work that parts the crystal along (001) is that of making two faces, 2γ = 0.657 J/m². A real crack takes more.

### Result

Of the 3 faces calculated in r²SCAN+rVV10, the lowest is (001) at 0.33 ± 0.04 J/m², with Cl outermost. Its cut breaks 7 Ca–Cl bonds in each surface cell. Making two such faces takes 2γ = 0.66 J/m², or 41 meV/Å². Next come (0 1 −1) at 0.67 ± 0.06 and (010) at 0.83 ± 0.14 J/m². PET-MAD gives 0.33, 0.68 and 0.83 for these. The error bars cover further relaxation, the thickness and the mesh. They don't cover the functional's own error. In PET-MAD the 12 faces run from 0.33 to 0.83 J/m².

By PET-MAD's energies the equilibrium crystal has the most area on (001) (47% of its area), (0 1 −1) (13%) and (−1 1 1) (8%), with a mean of 0.55 J/m².

### Limits

The faces are clean, in vacuum and at 0 K, and have the crystal's own composition. A rearrangement that one shake missed, a reconstruction in a larger cell, another termination or adsorbed molecules could lower them. The two sides of (001) differ, so its energy is their mean. The two sides of (0 1 −1) differ, so its energy is their mean. The two sides of (010) differ, so its energy is their mean. In PET-MAD an atom moves over 2 Å on (0 1 −2), (−1 1 1), (100) and (1 −1 0), which may be a reaction. DFT didn't check that, and the ranking depends on it.

## Band edges against the vacuum of CaAlSClO, polymorph S2

### Set-up

The slabs are cut from polymorph S2, as DFT relaxed it. The slabs are those of the surface energies, with the same indices.

A crystal's levels have no zero of their own, so a slab ties them to the vacuum. A thin slab's own levels are moved by its faces and by confinement, so the crystal's edges are carried into it instead, by the potential at the cores of the atoms in its middle. The ionisation energy runs from the valence top to the vacuum, and the electron affinity from the conduction bottom. Both depend on the face, through its dipole.

### The crystal

In r²SCAN+rVV10 on a 3×2×2 mesh, VASP printed the potential at each atom's core, and the levels at the k-points of the two edges:

```
 average (electrostatic) potential at core
       1-121.2765       2-121.5999       3-121.2402       4-121.5375       5-121.3943
       6-121.5450       7-121.6423       8-121.4156       9-121.7030      10-121.4317
      11-121.5479      12-121.6097      13 -79.5300      14 -79.5791      15 -79.4783
      16 -79.4701      17 -79.2302      18 -79.3982      19 -79.4955      20 -79.5735
      21 -79.4186      22 -79.1770      23 -79.4957      24 -79.4376      25-139.4340
      26-139.3975      27-139.1136      28-139.1405      29-139.2784      30-138.8922
      31-139.2718      32-139.4374      33-138.9037      34-139.3174      35-139.4399
      36-139.2714      37-149.7587      38-149.5850      39-149.7046      40-150.0234
      41-149.5800      42-150.0526      43-149.6030      44-149.4408      45-149.4472
      46-149.6168      47-149.9677      48-149.9432      49 -99.9259      50 -99.5450
      51-100.1465      52-100.1115      53 -99.4418      54 -99.6688      55 -99.7783
      56 -99.9358      57 -99.7057      58 -99.4884      59 -99.6128      60 -99.8339

 k-point     3 :       0.0000    0.5000    0.0000
  band No.  band energies     occupation 
    190       3.0369      2.00000
    191       3.2447      2.00000
    192       3.2724      2.00000
    193       7.1852      0.00000
    194       7.2836      0.00000
    195       7.3083      0.00000

 k-point     1 :       0.0000    0.0000    0.0000
  band No.  band energies     occupation 
    190       3.0871      2.00000
    191       3.2467      2.00000
    192       3.2626      2.00000
    193       6.8215      0.00000
    194       7.3209      0.00000
    195       7.3516      0.00000
```

The highest filled level is 3.272 eV and the lowest empty one 6.822, on the crystal's own zero. The band structure of this state, which has more k-points and is given with its DFT results, found its top 0.000 eV above the mesh's, so at 3.272 eV, and a gap of 3.549.

### The (001) face

The slab has 60 atoms in 1 repeat of the crystal, and as cut is 15.4 Å thick. No thicker one was run in DFT.

This is VASP's electrostatic energy of an electron, averaged over planes, on the slab's own zero. Each pair is a height above the slab's middle in Å and the energy in eV.

```
−14.71 4.698; −14.21 4.698; −13.71 4.698; −13.21 4.699; −12.71 4.699; −12.21 4.699; −11.71 4.699; −11.21 4.700; −10.71 4.700; −10.21 4.699; −9.71 4.693; −9.21 4.661; −8.71 4.483; −8.21 3.550; −7.71 0.230; −7.21 0.056; −6.71 1.299; −6.21 −0.595; −5.71 −0.048; −5.21 −0.409; −4.71 −5.582; −4.21 −6.918; −3.71 −3.642; −3.21 −3.708; −2.71 −5.786; −2.21 −5.645; −1.71 −7.552; −1.21 −8.414; −0.71 −1.127; −0.21 0.524; 0.29 −4.804; 0.79 −11.044; 1.29 −11.763; 1.79 −11.637; 2.29 −10.538; 2.79 −4.099; 3.29 0.482; 3.79 −1.763; 4.29 −8.358; 4.79 −7.135; 5.29 −6.288; 5.79 −6.500; 6.29 −2.833; 6.79 −1.850; 7.29 −4.084; 7.79 −0.582; 8.29 3.946; 8.79 4.998; 9.29 5.195; 9.79 5.230; 10.29 5.236; 10.79 5.237; 11.29 5.237; 11.79 5.237; 12.29 5.237; 12.79 5.236; 13.29 5.236; 13.79 5.236; 14.29 5.236; 14.79 5.236
```

The vacuum level, read 1.5 Å from the cell's edge, is 4.698 eV below the slab and 5.236 above it. It changes by 0.001 eV over the next 0.7 Å inward.

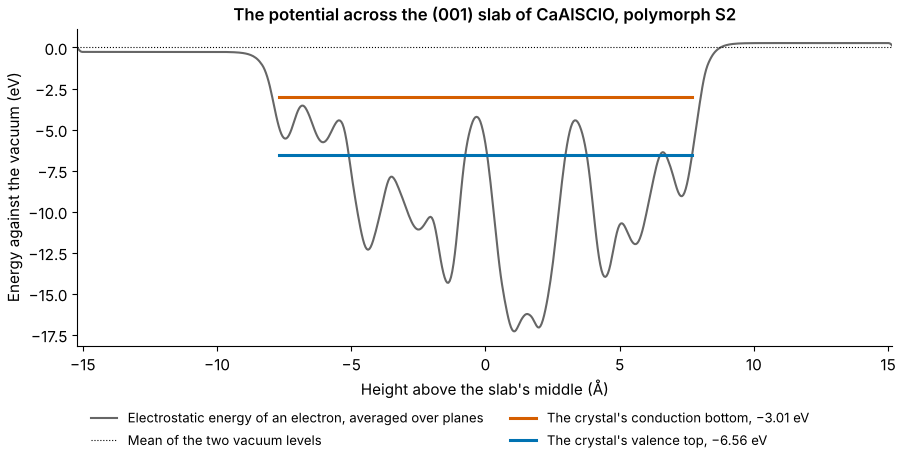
The potential across the (001) slab in r²SCAN+rVV10, with the crystal's band edges placed on it. The step at the cell's edge is the dipole correction.

VASP printed the potential at each atom's core, and the levels at the k-points of the slab's highest filled one and its lowest empty one:

```
 average (electrostatic) potential at core
       1-126.1138       2-126.1523       3-126.3766       4-126.3189       5-126.4766
       6-126.6149       7-126.4263       8-126.4164       9-126.4872      10-126.2660
      11-126.4673      12-126.1450      13 -84.3317      14 -84.4748      15 -84.2834
      16 -84.3897      17 -84.3169      18 -84.0082      19 -84.0148      20 -84.3175
      21 -84.4364      22 -84.3466      23 -84.2267      24 -84.4734      25-144.3854
      26-144.0106      27-144.2090      28-144.0673      29-144.3042      30-143.6524
      31-143.6188      32-144.2225      33-144.2943      34-144.1190      35-143.9760
      36-144.3945      37-153.7854      38-153.9001      39-154.4119      40-154.8136
      41-155.0466      42-154.5787      43-154.3734      44-154.0170      45-154.0503
      46-154.1847      47-153.3281      48-153.5678      49-105.1719      50-105.1266
      51-104.7010      52-104.4892      53-104.5987      54-104.4574      55-104.4032
      56-104.1798      57-104.6723      58-104.3213      59-104.2696      60-104.4916

 k-point     3 :       0.0000    0.5000    0.0000
  band No.  band energies     occupation 
    190      -1.8354      2.00000
    191      -1.5609      2.00000
    192      -1.5479      2.00000
    193       2.3619      0.00000
    194       2.4553      0.00000
    195       2.4964      0.00000

 k-point     1 :       0.0000    0.0000    0.0000
  band No.  band energies     occupation 
    190      -1.7848      2.00000
    191      -1.5833      2.00000
    192      -1.5541      2.00000
    193       1.9527      0.00000
    194       2.5260      0.00000
    195       2.5774      0.00000
```

The potential at each atom's core, in eV, is compared with that at the same site of the crystal. The atoms marked as inner give the shift between the two zeros, and the others show how far the face's influence reaches.

| Atom | Height (Å) | In the slab | In the crystal | Shift | Inner |
| --- | --- | --- | --- | --- | --- |
| Cl 38 | −7.60 | −153.900 | −150.023 | −3.877 |  |
| Cl 37 | −7.40 | −153.785 | −149.617 | −4.169 |  |
| Ca 49 | −6.20 | −105.172 | −100.112 | −5.060 |  |
| Ca 50 | −5.93 | −105.127 | −100.147 | −4.980 |  |
| Cl 39 | −4.81 | −154.412 | −149.580 | −4.832 |  |
| Cl 41 | −4.64 | −155.047 | −149.603 | −5.444 |  |
| Cl 42 | −4.63 | −154.579 | −149.759 | −4.820 |  |
| Cl 40 | −4.18 | −154.814 | −150.053 | −4.761 |  |
| Cl 43 | −4.17 | −154.373 | −149.447 | −4.926 |  |
| Cl 44 | −4.01 | −154.017 | −149.968 | −4.049 |  |
| Ca 51 | −3.26 | −104.701 | −99.936 | −4.765 |  |
| Ca 52 | −2.92 | −104.489 | −99.834 | −4.655 | yes |
| Ca 53 | −2.48 | −104.599 | −99.545 | −5.054 | yes |
| Ca 54 | −2.42 | −104.457 | −99.669 | −4.789 | yes |
| Ca 55 | −2.23 | −104.403 | −99.488 | −4.915 | yes |
| S 25 | −1.48 | −144.385 | −139.434 | −4.951 | yes |
| S 26 | −1.45 | −144.011 | −139.114 | −4.897 | yes |
| S 27 | −1.40 | −144.209 | −139.278 | −4.931 | yes |
| S 28 | −1.34 | −144.067 | −139.272 | −4.795 | yes |
| S 29 | −1.31 | −144.304 | −139.440 | −4.864 | yes |
| S 30 | −0.90 | −143.652 | −138.904 | −4.749 | yes |
| Al 13 | 0.64 | −84.332 | −79.470 | −4.862 | yes |
| Al 14 | 0.65 | −84.475 | −79.579 | −4.896 | yes |
| Al 15 | 0.66 | −84.283 | −79.398 | −4.885 | yes |
| Al 16 | 0.68 | −84.390 | −79.573 | −4.816 | yes |
| Al 17 | 0.79 | −84.317 | −79.438 | −4.879 | yes |
| Al 18 | 0.89 | −84.008 | −79.177 | −4.831 | yes |
| O 1 | 0.91 | −126.114 | −121.276 | −4.837 | yes |
| O 2 | 1.23 | −126.152 | −121.416 | −4.737 | yes |
| O 3 | 1.23 | −126.377 | −121.537 | −4.839 | yes |
| O 4 | 1.26 | −126.319 | −121.394 | −4.925 | yes |
| O 5 | 1.29 | −126.477 | −121.610 | −4.867 | yes |
| O 6 | 1.33 | −126.615 | −121.703 | −4.912 | yes |
| O 7 | 1.61 | −126.426 | −121.642 | −4.784 | yes |
| O 8 | 1.72 | −126.416 | −121.545 | −4.871 | yes |
| O 9 | 1.82 | −126.487 | −121.548 | −4.939 | yes |
| O 10 | 1.82 | −126.266 | −121.432 | −4.834 | yes |
| O 11 | 1.85 | −126.467 | −121.600 | −4.867 | yes |
| Al 19 | 2.08 | −84.015 | −79.230 | −4.785 | yes |
| O 12 | 2.12 | −126.145 | −121.240 | −4.905 | yes |
| Al 20 | 2.24 | −84.317 | −79.496 | −4.822 | yes |
| Al 21 | 2.33 | −84.436 | −79.419 | −5.018 | yes |
| Al 22 | 2.34 | −84.347 | −79.496 | −4.851 | yes |
| Al 23 | 2.42 | −84.227 | −79.478 | −4.748 | yes |
| Al 24 | 2.46 | −84.473 | −79.530 | −4.943 | yes |
| S 31 | 3.87 | −143.619 | −138.892 | −4.727 |  |
| S 32 | 4.30 | −144.222 | −139.437 | −4.785 |  |
| S 35 | 4.37 | −143.976 | −139.141 | −4.835 |  |
| S 34 | 4.47 | −144.119 | −139.271 | −4.848 |  |
| S 33 | 4.47 | −144.294 | −139.317 | −4.977 |  |
| S 36 | 4.60 | −144.394 | −139.398 | −4.997 |  |
| Ca 57 | 5.35 | −104.672 | −99.706 | −4.967 |  |
| Ca 56 | 5.45 | −104.180 | −99.442 | −4.738 |  |
| Ca 58 | 5.50 | −104.321 | −99.613 | −4.709 |  |
| Ca 60 | 5.91 | −104.492 | −99.926 | −4.566 |  |
| Ca 59 | 6.06 | −104.270 | −99.778 | −4.491 |  |
| Cl 45 | 7.05 | −154.050 | −149.943 | −4.107 |  |
| Cl 46 | 7.23 | −154.185 | −149.441 | −4.744 |  |
| Cl 48 | 7.54 | −153.568 | −149.585 | −3.983 |  |
| Cl 47 | 7.60 | −153.328 | −149.705 | −3.624 |  |

The 34 inner atoms' mean shift is −4.860 eV, with a scatter of 0.079 about a slope that, if it went on, would drop 0.01 eV from the middle to a side.

So the crystal's valence top lies at 3.272 + (−4.860) = −1.588 eV on the slab's zero. The ionisation energy is 4.967 − (−1.588) = 6.555 eV, as the mean of 6.29 below and 6.82 above. The electron affinity is that less the gap, 6.555 − 3.549 = 3.006 eV.

To test the mesh, the slab's starting geometry is run on 2×2×1 and on 3×3×1. The cores' potentials and the planar averages, on each in turn:

```
 average (electrostatic) potential at core
       1-126.1073       2-126.1568       3-126.3645       4-126.3084       5-126.4725
       6-126.6087       7-126.4218       8-126.4113       9-126.4836      10-126.2679
      11-126.4784      12-126.1433      13 -84.3295      14 -84.4693      15 -84.2829
      16 -84.3881      17 -84.3136      18 -84.0030      19 -84.0069      20 -84.3197
      21 -84.4339      22 -84.3306      23 -84.2177      24 -84.4790      25-144.3812
      26-144.0099      27-144.2090      28-144.0612      29-144.3029      30-143.6469
      31-143.6037      32-144.2241      33-144.3047      34-144.1083      35-143.9662
      36-144.4042      37-153.8082      38-153.9161      39-154.3710      40-154.8201
      41-155.0533      42-154.5646      43-154.3617      44-154.0408      45-154.0645
      46-154.1753      47-153.3308      48-153.5481      49-105.1974      50-105.1565
      51-104.6728      52-104.4878      53-104.5978      54-104.4535      55-104.3979
      56-104.1515      57-104.6536      58-104.3103      59-104.2824      60-104.4969

−13.71 4.691; −12.21 4.693; −10.71 4.696; −9.21 4.660; −7.71 0.208; −6.21 −0.606; −4.71 −5.511; −3.21 −3.728; −1.71 −7.554; −0.21 0.526; 1.29 −11.761; 2.79 −4.098; 4.29 −8.392; 5.79 −6.397; 7.29 −4.041; 8.79 5.001; 10.29 5.236; 11.79 5.236; 13.29 5.234

 average (electrostatic) potential at core
       1-126.1058       2-126.1564       3-126.3644       4-126.3078       5-126.4716
       6-126.6082       7-126.4212       8-126.4103       9-126.4833      10-126.2668
      11-126.4780      12-126.1418      13 -84.3293      14 -84.4691      15 -84.2826
      16 -84.3876      17 -84.3133      18 -84.0020      19 -84.0064      20 -84.3197
      21 -84.4339      22 -84.3302      23 -84.2168      24 -84.4785      25-144.3846
      26-144.0143      27-144.2129      28-144.0647      29-144.3058      30-143.6495
      31-143.6059      32-144.2276      33-144.3115      34-144.1109      35-143.9722
      36-144.4075      37-153.8086      38-153.9167      39-154.3715      40-154.8201
      41-155.0536      42-154.5654      43-154.3620      44-154.0411      45-154.0648
      46-154.1760      47-153.3315      48-153.5488      49-105.1975      50-105.1567
      51-104.6730      52-104.4876      53-104.5978      54-104.4536      55-104.3971
      56-104.1509      57-104.6537      58-104.3102      59-104.2820      60-104.4970

−13.71 4.690; −12.21 4.692; −10.71 4.696; −9.21 4.660; −7.71 0.207; −6.21 −0.606; −4.71 −5.511; −3.21 −3.728; −1.71 −7.554; −0.21 0.527; 1.29 −11.760; 2.79 −4.097; 4.29 −8.392; 5.79 −6.397; 7.29 −4.040; 8.79 5.001; 10.29 5.236; 11.79 5.236; 13.29 5.234
```

The vacuum level less the inner cores' mean is 4.963 − (−112.069) = 117.032 eV on the first, and 4.962 − (−112.069) = 117.031 on the second.

At each point of the relaxation the driver returned the mean vacuum level and the held cores' mean potential, in eV.

| Point | Vacuum | Cores | Difference |
| --- | --- | --- | --- |
| 1 | 4.963 | −112.069 | 117.032 |
| 2 | 4.967 | −112.072 | 117.039 |

For both energies the error in eV is 0.079 for the inner cores' scatter, 0.013 for the field inside, 0.007 for the last step of the relaxation and 0.001 for the mesh, which combine as √(0.079² + 0.013² + 0.007² + 0.001²) = 0.080. The slab's highest filled level lies 0.04 eV above the crystal's valence top. Within the atoms' spheres it is 82% S p, 5% Ca d and 4% O p, with 10% on the 22% of the atoms that lie within 2.5 Å of the outermost. The slab's lowest empty level lies 0.01 eV below the crystal's conduction bottom. Within the atoms' spheres it is 27% O s, 24% Al s and 17% Ca s, with 16% on the 22% of the atoms that lie within 2.5 Å of the outermost.

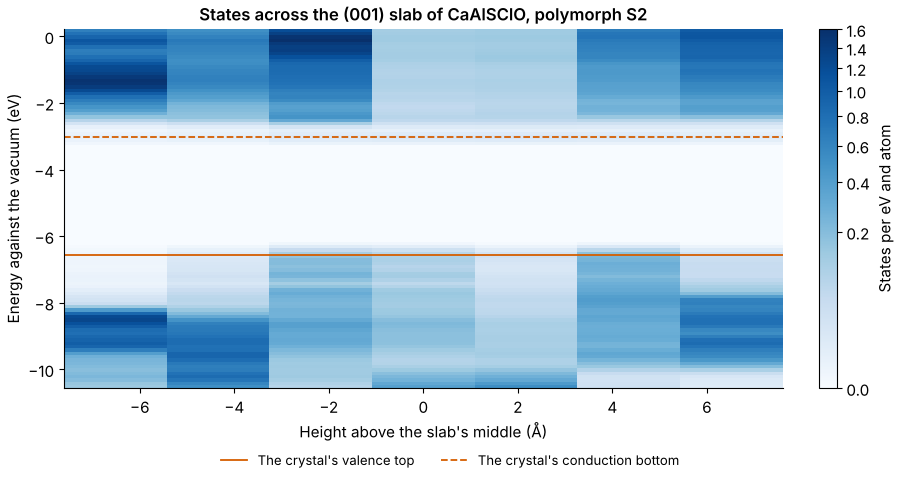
The density of states in slices across the (001) slab in r²SCAN+rVV10, counting only what lies within the atoms' spheres, with each atom shared between its two nearest slices. It comes from a 2×2×1 mesh with each level broadened by a Gaussian of 0.1 eV, so edges are blurred and a wide band can show false dips. The colour scale is stretched at its low end, so that faint states show.

These are the states per eV and atom near the edges, by slices of height in Å. Energies are in eV from the crystal's valence top.

| Energy | −7.6 to −5.4 | −5.4 to −3.3 | −3.3 to −1.1 | −1.1 to 1.1 | 1.1 to 3.3 | 3.3 to 5.4 | 5.4 to 7.6 |
| --- | --- | --- | --- | --- | --- | --- | --- |
| −2.36 | 0.797 | 0.719 | 0.310 | 0.185 | 0.106 | 0.291 | 0.528 |
| −2.16 | 0.995 | 0.691 | 0.379 | 0.208 | 0.107 | 0.282 | 0.711 |
| −1.96 | 1.294 | 0.483 | 0.317 | 0.196 | 0.098 | 0.329 | 0.791 |
| −1.76 | 0.870 | 0.209 | 0.262 | 0.145 | 0.067 | 0.317 | 0.692 |
| −1.56 | 0.138 | 0.092 | 0.232 | 0.124 | 0.061 | 0.363 | 0.582 |
| −1.36 | 0.025 | 0.074 | 0.246 | 0.133 | 0.064 | 0.410 | 0.628 |
| −1.16 | 0.010 | 0.056 | 0.297 | 0.149 | 0.051 | 0.348 | 0.206 |
| −0.96 | 0.002 | 0.025 | 0.167 | 0.086 | 0.031 | 0.296 | 0.109 |
| −0.76 | 0.002 | 0.023 | 0.177 | 0.096 | 0.028 | 0.249 | 0.062 |
| −0.56 | 0.002 | 0.024 | 0.251 | 0.121 | 0.021 | 0.246 | 0.045 |
| −0.36 | 0.001 | 0.017 | 0.184 | 0.079 | 0.015 | 0.270 | 0.046 |
| −0.16 | 0.001 | 0.014 | 0.200 | 0.103 | 0.021 | 0.252 | 0.041 |
| 0.04 | 0.000 | 0.007 | 0.114 | 0.074 | 0.021 | 0.177 | 0.025 |
| 0.24 | 0.000 | 0.001 | 0.009 | 0.006 | 0.001 | 0.013 | 0.001 |
| 0.44 | 0.000 | 0.000 | 0.000 | 0.000 | 0.000 | 0.000 | 0.000 |
| 0.64 | 0.000 | 0.000 | 0.000 | 0.000 | 0.000 | 0.000 | 0.000 |
| 0.84 | 0.000 | 0.000 | 0.000 | 0.000 | 0.000 | 0.000 | 0.000 |
| 2.24 | 0.000 | 0.000 | 0.000 | 0.000 | 0.000 | 0.000 | 0.000 |
| 2.44 | 0.000 | 0.000 | 0.000 | 0.000 | 0.000 | 0.000 | 0.000 |
| 2.64 | 0.000 | 0.000 | 0.000 | 0.000 | 0.000 | 0.000 | 0.000 |
| 2.84 | 0.000 | 0.000 | 0.000 | 0.000 | 0.000 | 0.000 | 0.000 |
| 3.04 | 0.000 | 0.000 | 0.000 | 0.000 | 0.000 | 0.000 | 0.000 |
| 3.24 | 0.000 | 0.000 | 0.000 | 0.000 | 0.000 | 0.000 | 0.000 |
| 3.44 | 0.002 | 0.003 | 0.007 | 0.009 | 0.010 | 0.008 | 0.005 |
| 3.64 | 0.002 | 0.003 | 0.007 | 0.009 | 0.010 | 0.009 | 0.006 |
| 3.84 | 0.003 | 0.007 | 0.023 | 0.010 | 0.011 | 0.010 | 0.009 |
| 4.04 | 0.078 | 0.107 | 0.323 | 0.061 | 0.062 | 0.073 | 0.080 |
| 4.24 | 0.272 | 0.185 | 0.439 | 0.069 | 0.084 | 0.229 | 0.322 |
| 4.44 | 0.472 | 0.221 | 0.374 | 0.058 | 0.073 | 0.266 | 0.395 |
| 4.64 | 0.669 | 0.335 | 0.552 | 0.074 | 0.077 | 0.255 | 0.367 |
| 4.84 | 0.992 | 0.435 | 0.609 | 0.077 | 0.086 | 0.344 | 0.491 |
| 5.04 | 1.421 | 0.562 | 0.728 | 0.092 | 0.100 | 0.371 | 0.562 |
| 5.24 | 1.561 | 0.640 | 0.794 | 0.096 | 0.103 | 0.415 | 0.652 |
| 5.44 | 1.343 | 0.611 | 0.827 | 0.085 | 0.094 | 0.433 | 0.734 |
| 5.64 | 1.231 | 0.564 | 0.844 | 0.096 | 0.103 | 0.427 | 0.722 |
| 5.84 | 0.903 | 0.515 | 0.978 | 0.115 | 0.135 | 0.543 | 0.833 |
| 6.04 | 0.684 | 0.583 | 1.307 | 0.122 | 0.137 | 0.602 | 0.894 |

### The (0 1 −1) face

The slab has 60 atoms in 1 repeat of the crystal, and as cut is 8.7 Å thick. No thicker one was run in DFT.

This is VASP's electrostatic energy of an electron, averaged over planes, on the slab's own zero. Each pair is a height above the slab's middle in Å and the energy in eV.

```
−11.35 4.076; −10.85 4.076; −10.35 4.076; −9.85 4.076; −9.35 4.075; −8.85 4.075; −8.35 4.075; −7.85 4.074; −7.35 4.073; −6.85 4.072; −6.35 4.067; −5.85 4.046; −5.35 3.940; −4.85 3.409; −4.35 0.846; −3.85 −4.866; −3.35 −8.602; −2.85 −7.315; −2.35 −6.239; −1.85 −3.174; −1.35 −1.034; −0.85 −2.665; −0.35 −8.081; 0.15 −11.567; 0.65 −8.769; 1.15 −5.439; 1.65 −1.404; 2.15 −2.198; 2.65 −6.607; 3.15 −10.237; 3.65 −9.481; 4.15 −6.811; 4.65 −0.681; 5.15 2.496; 5.65 3.211; 6.15 3.363; 6.65 3.396; 7.15 3.403; 7.65 3.404; 8.15 3.405; 8.65 3.405; 9.15 3.405; 9.65 3.405; 10.15 3.405; 10.65 3.405; 11.15 3.404
```

The vacuum level, read 1.5 Å from the cell's edge, is 4.076 eV below the slab and 3.404 above it. It changes by 0.001 eV over the next 0.7 Å inward.

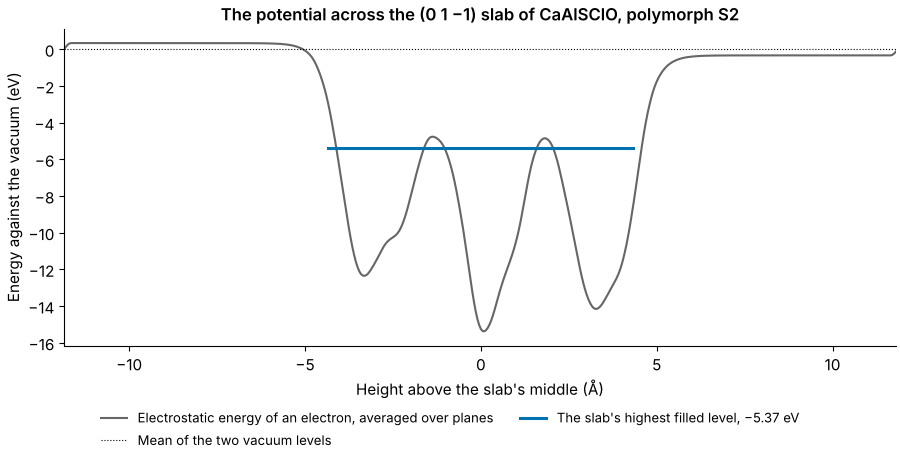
The potential across the (0 1 −1) slab in r²SCAN+rVV10, with the slab's own highest filled level. The step at the cell's edge is the dipole correction.

VASP printed the potential at each atom's core, and the levels at the k-points of the slab's highest filled one and its lowest empty one:

```
 average (electrostatic) potential at core
       1-124.2045       2-123.8789       3-126.1361       4-125.7536       5-125.8977
       6-126.2337       7-126.8459       8-126.9470       9-126.7261      10-127.1902
      11-127.5016      12-125.1919      13 -84.2877      14 -82.9260      15 -83.3185
      16 -83.9415      17 -84.3775      18 -84.2415      19 -84.8183      20 -85.1339
      21 -84.7964      22 -84.2220      23 -85.5733      24 -85.1457      25-143.8241
      26-143.8304      27-144.9057      28-144.1740      29-145.3903      30-146.0088
      31-144.2876      32-144.5871      33-145.7909      34-145.5077      35-144.3861
      36-144.0552      37-153.9701      38-154.4661      39-154.8974      40-155.1743
      41-155.5907      42-155.3893      43-155.9160      44-156.4208      45-155.4912
      46-155.5106      47-155.1192      48-155.2081      49-104.7002      50-105.5729
      51-104.7773      52-105.1837      53-105.6958      54-105.2670      55-105.9443
      56-105.9566      57-104.8459      58-106.2418      59-106.1640      60-104.9532

 k-point     1 :       0.0000    0.0000    0.0000
  band No.  band energies     occupation 
    190      -2.1995      2.00000
    191      -1.8594      2.00000
    192      -1.6323      2.00000
    193       0.9579      0.00000
    194       1.2302      0.00000
    195       1.4200      0.00000
```

The potential at each atom's core, in eV, is compared with that at the same site of the crystal. The atoms marked as inner give the shift between the two zeros, and the others show how far the face's influence reaches.

| Atom | Height (Å) | In the slab | In the crystal | Shift | Inner |
| --- | --- | --- | --- | --- | --- |
| O 1 | −4.25 | −124.204 | −121.276 | −2.928 |  |
| O 2 | −3.93 | −123.879 | −121.548 | −2.331 |  |
| Cl 37 | −3.78 | −153.970 | −149.585 | −4.385 |  |
| S 26 | −3.67 | −143.830 | −139.141 | −4.690 |  |
| S 25 | −3.49 | −143.824 | −139.317 | −4.507 |  |
| Ca 49 | −3.48 | −104.700 | −99.926 | −4.774 |  |
| Al 13 | −3.40 | −84.288 | −79.470 | −4.818 |  |
| Cl 38 | −3.32 | −154.466 | −149.447 | −5.019 |  |
| Al 14 | −3.31 | −82.926 | −79.398 | −3.528 |  |
| Ca 50 | −3.15 | −105.573 | −99.545 | −6.028 |  |
| Al 15 | −3.09 | −83.319 | −79.419 | −3.900 |  |
| O 3 | −3.05 | −126.136 | −121.432 | −4.704 |  |
| Ca 51 | −2.67 | −104.777 | −99.613 | −5.165 |  |
| Cl 39 | −2.61 | −154.897 | −149.441 | −5.457 |  |
| Al 16 | −2.49 | −83.942 | −79.478 | −4.463 |  |
| S 27 | −2.44 | −144.906 | −139.114 | −5.792 |  |
| Cl 40 | −2.16 | −155.174 | −149.580 | −5.594 |  |
| S 28 | −2.08 | −144.174 | −139.278 | −4.896 |  |
| O 4 | −1.99 | −125.754 | −121.416 | −4.338 |  |
| Ca 52 | −1.65 | −105.184 | −99.936 | −5.248 | yes |
| O 5 | −1.31 | −125.898 | −121.394 | −4.503 | yes |
| O 6 | −0.95 | −126.234 | −121.240 | −4.993 | yes |
| Al 17 | −0.56 | −84.377 | −79.573 | −4.804 | yes |
| S 29 | −0.46 | −145.390 | −139.398 | −5.993 | yes |
| Cl 41 | −0.18 | −155.591 | −149.705 | −5.886 | yes |
| Al 18 | −0.18 | −84.242 | −79.177 | −5.064 | yes |
| Ca 53 | −0.11 | −105.696 | −99.778 | −5.918 | yes |
| O 7 | 0.02 | −126.846 | −121.600 | −5.246 | yes |
| S 30 | 0.09 | −146.009 | −139.437 | −6.571 | yes |
| Ca 54 | 0.10 | −105.267 | −99.669 | −5.598 | yes |
| Al 19 | 0.12 | −84.818 | −79.530 | −5.288 | yes |
| Cl 42 | 0.20 | −155.389 | −149.603 | −5.786 | yes |
| Ca 55 | 0.31 | −105.944 | −100.112 | −5.833 | yes |
| S 31 | 0.33 | −144.288 | −138.904 | −5.384 | yes |
| Cl 43 | 0.76 | −155.916 | −150.053 | −5.863 | yes |
| Cl 44 | 0.81 | −156.421 | −149.943 | −6.478 | yes |
| Al 20 | 0.86 | −85.134 | −79.496 | −5.638 | yes |
| O 8 | 1.02 | −126.947 | −121.610 | −5.337 | yes |
| S 32 | 1.15 | −144.587 | −139.272 | −5.315 | yes |
| Ca 56 | 1.19 | −105.957 | −99.442 | −6.515 | yes |
| O 9 | 1.87 | −126.726 | −121.703 | −5.023 |  |
| O 10 | 2.47 | −127.190 | −121.642 | −5.548 |  |
| Al 21 | 2.51 | −84.796 | −79.438 | −5.359 |  |
| S 33 | 2.67 | −145.791 | −139.271 | −6.519 |  |
| Al 23 | 2.80 | −85.573 | −79.230 | −6.343 |  |
| Ca 57 | 2.84 | −104.846 | −99.488 | −5.358 |  |
| O 11 | 3.03 | −127.502 | −121.545 | −5.957 |  |
| Cl 46 | 3.15 | −155.511 | −150.023 | −5.487 |  |
| Cl 45 | 3.23 | −155.491 | −149.968 | −5.523 |  |
| Al 22 | 3.30 | −84.222 | −79.579 | −4.643 |  |
| Al 24 | 3.42 | −85.146 | −79.496 | −5.650 |  |
| Ca 58 | 3.42 | −106.242 | −100.147 | −6.095 |  |
| Ca 59 | 3.44 | −106.164 | −99.706 | −6.458 |  |
| Ca 60 | 3.66 | −104.953 | −99.834 | −5.119 |  |
| S 34 | 3.72 | −145.508 | −138.892 | −6.615 |  |
| Cl 48 | 4.02 | −155.208 | −149.759 | −5.449 |  |
| S 35 | 4.06 | −144.386 | −139.440 | −4.946 |  |
| O 12 | 4.11 | −125.192 | −121.537 | −3.654 |  |
| Cl 47 | 4.22 | −155.119 | −149.617 | −5.502 |  |
| S 36 | 4.36 | −144.055 | −139.434 | −4.621 |  |

The 21 inner atoms' mean shift is −5.584 eV, with a scatter of 0.460 about a slope that, if it went on, would drop 1.62 eV from the middle to a side.

No band edges are taken from this face, since its two sides differ, and its middle holds a field of about 0.4 V/Å, in a slab 9 Å thick. Its own highest filled level lies 5.71 and 5.04 eV under the vacuum below and above.

### The (010) face

The slab has 60 atoms in 1 repeat of the crystal, and as cut is 10.7 Å thick. No thicker one was run in DFT.

This is VASP's electrostatic energy of an electron, averaged over planes, on the slab's own zero. Each pair is a height above the slab's middle in Å and the energy in eV.

```
−12.35 4.615; −11.85 4.615; −11.35 4.614; −10.85 4.614; −10.35 4.614; −9.85 4.614; −9.35 4.614; −8.85 4.614; −8.35 4.614; −7.85 4.612; −7.35 4.606; −6.85 4.572; −6.35 4.392; −5.85 3.448; −5.35 1.317; −4.85 −1.807; −4.35 −4.731; −3.85 −7.817; −3.35 −6.796; −2.85 −3.839; −2.35 −4.364; −1.85 −4.826; −1.35 −3.366; −0.85 −3.759; −0.35 −4.943; 0.15 −5.542; 0.65 −6.758; 1.15 −6.307; 1.65 −5.759; 2.15 −5.053; 2.65 −7.042; 3.15 −6.098; 3.65 −5.015; 4.15 −6.044; 4.65 −5.970; 5.15 −3.479; 5.65 1.229; 6.15 2.632; 6.65 2.942; 7.15 3.009; 7.65 3.024; 8.15 3.027; 8.65 3.028; 9.15 3.028; 9.65 3.028; 10.15 3.028; 10.65 3.029; 11.15 3.029; 11.65 3.029; 12.15 3.029
```

The vacuum level, read 1.5 Å from the cell's edge, is 4.615 eV below the slab and 3.028 above it. It changes by 0.001 eV over the next 0.7 Å inward.

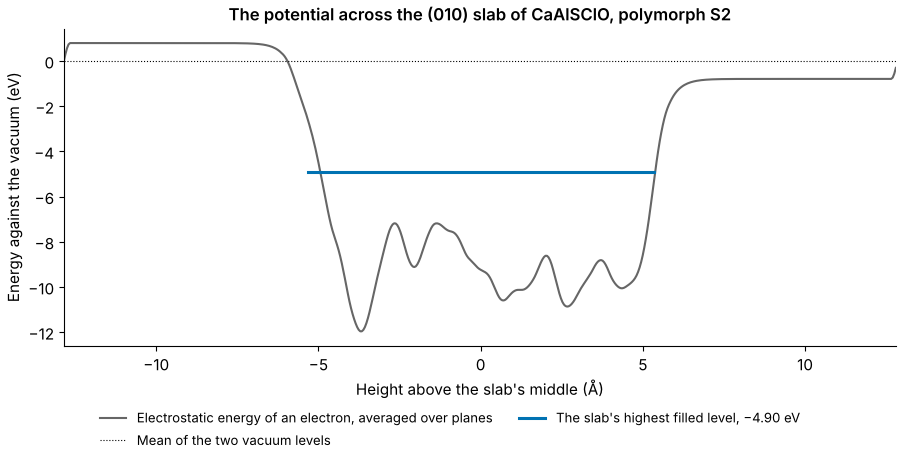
The potential across the (010) slab in r²SCAN+rVV10, with the slab's own highest filled level. The step at the cell's edge is the dipole correction.

VASP printed the potential at each atom's core, and the levels at the k-points of the slab's highest filled one and its lowest empty one:

```
 average (electrostatic) potential at core
       1-124.2271       2-124.6366       3-126.2614       4-125.6953       5-126.1923
       6-126.3106       7-126.4329       8-126.5500       9-126.6761      10-127.1385
      11-127.3444      12-125.0642      13 -83.8630      14 -82.9816      15 -83.5095
      16 -83.9876      17 -84.0974      18 -84.5869      19 -84.8085      20 -84.5653
      21 -84.9361      22 -84.2827      23 -85.3636      24 -84.7273      25-143.3779
      26-143.8397      27-143.8810      28-144.2079      29-144.3151      30-144.5828
      31-144.8284      32-145.0109      33-144.6949      34-144.5330      35-145.1092
      36-144.8410      37-153.4857      38-154.0478      39-153.5805      40-153.5761
      41-154.3084      42-154.7576      43-154.8512      44-154.7171      45-155.7178
      46-155.4310      47-155.2114      48-155.4227      49-104.4860      50-104.7628
      51-104.6948      52-104.5072      53-104.8679      54-104.8920      55-105.6374
      56-105.2951      57-105.1124      58-105.3712      59-105.3554      60-105.9051

 k-point     1 :       0.0000    0.0000    0.0000
  band No.  band energies     occupation 
    190      -1.8910      2.00000
    191      -1.7259      2.00000
    192      -1.0771      2.00000
    193       1.0578      0.00000
    194       1.4929      0.00000
    195       1.5492      0.00000
```

The potential at each atom's core, in eV, is compared with that at the same site of the crystal. The atoms marked as inner give the shift between the two zeros, and the others show how far the face's influence reaches.

| Atom | Height (Å) | In the slab | In the crystal | Shift | Inner |
| --- | --- | --- | --- | --- | --- |
| Cl 37 | −5.38 | −153.486 | −149.447 | −4.038 |  |
| Cl 38 | −4.80 | −154.048 | −149.580 | −4.468 |  |
| O 1 | −4.68 | −124.227 | −121.545 | −2.682 |  |
| Cl 39 | −4.49 | −153.581 | −149.705 | −3.876 |  |
| Ca 50 | −4.33 | −104.763 | −99.545 | −5.218 |  |
| Al 13 | −4.11 | −83.863 | −79.230 | −4.633 |  |
| O 2 | −3.88 | −124.637 | −121.537 | −3.099 |  |
| S 26 | −3.81 | −143.840 | −138.892 | −4.947 |  |
| Ca 49 | −3.77 | −104.486 | −99.442 | −5.044 |  |
| Cl 40 | −3.75 | −153.576 | −149.943 | −3.633 |  |
| Al 14 | −3.68 | −82.982 | −79.496 | −3.486 |  |
| Ca 52 | −3.33 | −104.507 | −100.112 | −4.396 |  |
| S 25 | −3.29 | −143.378 | −139.271 | −4.107 |  |
| Ca 51 | −3.23 | −104.695 | −99.936 | −4.759 |  |
| O 3 | −2.98 | −126.261 | −121.276 | −4.985 |  |
| Al 15 | −2.59 | −83.510 | −79.470 | −4.039 |  |
| S 27 | −2.32 | −143.881 | −139.114 | −4.767 |  |
| S 28 | −2.13 | −144.208 | −139.278 | −4.929 |  |
| O 4 | −2.01 | −125.695 | −121.548 | −4.147 |  |
| Al 16 | −1.97 | −83.988 | −79.398 | −4.589 | yes |
| Cl 41 | −1.87 | −154.308 | −149.603 | −4.705 | yes |
| Ca 53 | −1.57 | −104.868 | −99.706 | −5.162 | yes |
| Cl 42 | −1.23 | −154.758 | −150.053 | −4.705 | yes |
| O 5 | −1.12 | −126.192 | −121.432 | −4.761 | yes |
| Cl 43 | −0.82 | −154.851 | −150.023 | −4.828 | yes |
| Al 17 | −0.60 | −84.097 | −79.419 | −4.679 | yes |
| Ca 54 | −0.44 | −104.892 | −99.669 | −5.223 | yes |
| O 6 | −0.31 | −126.311 | −121.416 | −4.895 | yes |
| Cl 44 | −0.20 | −154.717 | −149.617 | −5.100 | yes |
| Al 18 | 0.05 | −84.587 | −79.478 | −5.109 | yes |
| S 29 | 0.29 | −144.315 | −139.317 | −4.998 | yes |
| S 30 | 0.38 | −144.583 | −139.141 | −5.442 | yes |
| O 7 | 0.59 | −126.433 | −121.394 | −5.039 | yes |
| Ca 55 | 0.85 | −105.637 | −100.147 | −5.491 | yes |
| S 31 | 0.92 | −144.828 | −138.904 | −5.925 | yes |
| Ca 56 | 1.02 | −105.295 | −99.926 | −5.369 | yes |
| Al 19 | 1.03 | −84.808 | −79.573 | −5.235 | yes |
| S 32 | 1.53 | −145.011 | −139.272 | −5.739 | yes |
| Al 20 | 1.61 | −84.565 | −79.177 | −5.388 | yes |
| O 8 | 1.62 | −126.550 | −121.240 | −5.310 | yes |
| Cl 45 | 1.74 | −155.718 | −149.968 | −5.750 | yes |
| Cl 46 | 2.45 | −155.431 | −149.759 | −5.672 |  |
| Ca 57 | 2.46 | −105.112 | −99.613 | −5.500 |  |
| O 9 | 2.54 | −126.676 | −121.600 | −5.076 |  |
| Cl 47 | 2.66 | −155.211 | −149.585 | −5.626 |  |
| Ca 58 | 2.67 | −105.371 | −99.488 | −5.883 |  |
| Al 21 | 3.09 | −84.936 | −79.530 | −5.406 |  |
| Cl 48 | 3.23 | −155.423 | −149.441 | −5.982 |  |
| O 10 | 3.27 | −127.138 | −121.610 | −5.529 |  |
| Ca 59 | 3.44 | −105.355 | −99.834 | −5.522 |  |
| Al 22 | 3.88 | −84.283 | −79.496 | −4.787 |  |
| Al 23 | 4.03 | −85.364 | −79.438 | −5.926 |  |
| O 11 | 4.08 | −127.344 | −121.703 | −5.641 |  |
| S 33 | 4.21 | −144.695 | −139.398 | −5.297 |  |
| S 34 | 4.42 | −144.533 | −139.437 | −5.096 |  |
| Ca 60 | 4.75 | −105.905 | −99.778 | −6.127 |  |
| Al 24 | 4.79 | −84.727 | −79.579 | −5.148 |  |
| S 35 | 4.85 | −145.109 | −139.440 | −5.669 |  |
| S 36 | 5.09 | −144.841 | −139.434 | −5.407 |  |
| O 12 | 5.11 | −125.064 | −121.642 | −3.422 |  |

The 22 inner atoms' mean shift is −5.156 eV, with a scatter of 0.217 about a slope that, if it went on, would drop 1.38 eV from the middle to a side.

No band edges are taken from this face, since its two sides differ, and its middle holds a field of about 0.3 V/Å, in a slab 11 Å thick. Its own highest filled level lies 5.69 and 4.11 eV under the vacuum below and above.

### The hybrid's correction

A semilocal functional usually puts a crystal's filled levels too high and its gap too narrow. The effect of the hybrid HSE06 is found on a thin slab of 60 atoms cut on (001) and relaxed in PET-MAD, and on the crystal. Each is run in both functionals at one geometry, cutoff (500 eV) and mesh, so that those errors cancel. The slab gives the move of the valence top against the vacuum, and the crystal the change of the gap.

The thin slab in r²SCAN+rVV10, with its cycles, its levels at the two edges and its planar average:

```
       N       E                     dE             d eps       ncg     rms          rms(c)
DAV:   1    -0.604269033044E+03   -0.60427E+03   -0.12887E+01  1350   0.112E+01    0.693E+00
DAV:   2    -0.604331329633E+03   -0.62297E-01   -0.12295E+00  1680   0.388E+00    0.662E+00
DAV:   3    -0.604305795846E+03    0.25534E-01   -0.71753E-02  1770   0.104E+00    0.599E+00
DAV:   4    -0.604240991871E+03    0.64804E-01   -0.27766E-01  1740   0.161E+00    0.964E-01
DAV:   5    -0.604242582143E+03   -0.15903E-02   -0.67065E-02  1560   0.665E-01    0.661E-01
DAV:   6    -0.604239291916E+03    0.32902E-02   -0.46857E-03  1635   0.247E-01    0.378E-01
DAV:   7    -0.604236105980E+03    0.31859E-02   -0.20246E-03  1620   0.182E-01    0.191E-01
DAV:   8    -0.604235471812E+03    0.63417E-03   -0.32904E-03  1665   0.173E-01    0.111E-01
DAV:   9    -0.604234858087E+03    0.61373E-03   -0.10646E-03  1560   0.131E-01    0.621E-02
DAV:  10    -0.604235029783E+03   -0.17170E-03   -0.15084E-03  1485   0.128E-01    0.681E-02
DAV:  11    -0.604235696434E+03   -0.66665E-03   -0.20409E-03  1545   0.924E-02    0.663E-02
DAV:  12    -0.604235871637E+03   -0.17520E-03   -0.49314E-04  1335   0.442E-02    0.614E-02
DAV:  13    -0.604236111227E+03   -0.23959E-03   -0.57884E-05  1110   0.227E-02    0.528E-02
DAV:  14    -0.604237225530E+03   -0.11143E-02   -0.10507E-03  1305   0.770E-02    0.425E-02
DAV:  15    -0.604237504283E+03   -0.27875E-03   -0.32430E-04  1335   0.350E-02    0.379E-02
DAV:  16    -0.604237571585E+03   -0.67302E-04   -0.33957E-05  1080   0.177E-02    0.289E-02
DAV:  17    -0.604237922728E+03   -0.35114E-03   -0.51871E-05  1020   0.193E-02    0.190E-02
DAV:  18    -0.604238242795E+03   -0.32007E-03   -0.87494E-05  1200   0.184E-02    0.134E-02
DAV:  19    -0.604238303370E+03   -0.60575E-04   -0.89604E-06   975   0.131E-02    0.109E-02
DAV:  20    -0.604238349431E+03   -0.46061E-04   -0.80589E-06   870   0.109E-02    0.119E-02
DAV:  21    -0.604238417222E+03   -0.67791E-04   -0.49738E-05  1140   0.137E-02    0.226E-02
DAV:  22    -0.604238447798E+03   -0.30576E-04   -0.52908E-06   960   0.782E-03    0.244E-02
DAV:  23    -0.604238450149E+03   -0.23509E-05   -0.44411E-06   930   0.870E-03
   1 F= -.60423845E+03 E0= -.60423845E+03  d E =-.216846E-18

 k-point     1 :       0.0000    0.0000    0.0000
  band No.  band energies     occupation 
    190      -1.7777      2.00000
    191      -1.5679      2.00000
    192      -1.5445      2.00000
    193       1.9574      0.00000
    194       2.5307      0.00000
    195       2.5792      0.00000

−14.71 4.691; −14.21 4.691; −13.71 4.691; −13.21 4.692; −12.71 4.692; −12.21 4.693; −11.71 4.694; −11.21 4.695; −10.71 4.696; −10.21 4.696; −9.71 4.692; −9.21 4.660; −8.71 4.481; −8.21 3.536; −7.71 0.208; −7.21 0.083; −6.71 1.311; −6.21 −0.606; −5.71 −0.051; −5.21 −0.412; −4.71 −5.511; −4.21 −6.845; −3.71 −3.703; −3.21 −3.728; −2.71 −5.810; −2.21 −5.651; −1.71 −7.553; −1.21 −8.413; −0.71 −1.126; −0.21 0.525; 0.29 −4.802; 0.79 −11.043; 1.29 −11.763; 1.79 −11.637; 2.29 −10.537; 2.79 −4.099; 3.29 0.474; 3.79 −1.774; 4.29 −8.391; 4.79 −7.188; 5.29 −6.301; 5.79 −6.397; 6.29 −2.826; 6.79 −1.891; 7.29 −4.040; 7.79 −0.548; 8.29 3.963; 8.79 5.001; 9.29 5.196; 9.79 5.231; 10.29 5.237; 10.79 5.237; 11.29 5.237; 11.79 5.237; 12.29 5.236; 12.79 5.235; 13.29 5.235; 13.79 5.234; 14.29 5.234; 14.79 5.234
```

The crystal in r²SCAN+rVV10:

```
       N       E                     dE             d eps       ncg     rms          rms(c)
DAV:   1    -0.607673659901E+03   -0.60767E+03   -0.12770E+01  2700   0.107E+01    0.686E+00
DAV:   2    -0.607689758999E+03   -0.16099E-01   -0.76842E-01  3360   0.387E+00    0.525E+00
DAV:   3    -0.607672534323E+03    0.17225E-01   -0.19306E-01  3510   0.146E+00    0.242E+00
DAV:   4    -0.607671367333E+03    0.11670E-02   -0.36646E-02  3255   0.780E-01    0.531E-01
DAV:   5    -0.607671409209E+03   -0.41876E-04   -0.31839E-03  3270   0.170E-01    0.220E-01
DAV:   6    -0.607671524408E+03   -0.11520E-03   -0.24230E-03  3300   0.155E-01    0.141E-01
DAV:   7    -0.607671468510E+03    0.55898E-04   -0.68945E-04  3030   0.899E-02    0.514E-02
DAV:   8    -0.607671475224E+03   -0.67140E-05   -0.11089E-04  2880   0.259E-02
   1 F= -.60767148E+03 E0= -.60767148E+03  d E =-.729370E-15

 k-point     3 :       0.0000    0.5000    0.0000
  band No.  band energies     occupation 
    190       3.0401      2.00000
    191       3.2477      2.00000
    192       3.2752      2.00000
    193       7.1865      0.00000
    194       7.2847      0.00000
    195       7.3093      0.00000

 k-point     1 :       0.0000    0.0000    0.0000
  band No.  band energies     occupation 
    190       3.0902      2.00000
    191       3.2497      2.00000
    192       3.2654      2.00000
    193       6.8218      0.00000
    194       7.3223      0.00000
    195       7.3529      0.00000
```

The thin slab in HSE06, with its cycles, its levels at the two edges and its planar average:

```
       N       E                     dE             d eps       ncg     rms          rms(c)
DAV:   1    -0.463810340487E+03   -0.46381E+03   -0.25445E-03  1560   0.178E-01    0.875E-02
DAV:   2    -0.463810286117E+03    0.54370E-04   -0.53520E-04  1485   0.705E-02    0.706E-02
DAV:   3    -0.463810147081E+03    0.13904E-03   -0.32059E-04  1455   0.628E-02    0.258E-02
DAV:   4    -0.463810154680E+03   -0.75990E-05   -0.12884E-04  1530   0.235E-02    0.955E-03
DAV:   5    -0.463810153775E+03    0.90466E-06   -0.12262E-05  1050   0.898E-03
   1 F= -.46381015E+03 E0= -.46381015E+03  d E =-.168864E-13

 k-point     1 :       0.0000    0.0000    0.0000
  band No.  band energies     occupation 
    190      -2.2166      2.00000
    191      -2.0189      2.00000
    192      -1.9859      2.00000
    193       2.1308      0.00000
    194       2.7898      0.00000
    195       2.8748      0.00000

−14.71 4.705; −14.21 4.705; −13.71 4.705; −13.21 4.705; −12.71 4.704; −12.21 4.704; −11.71 4.704; −11.21 4.704; −10.71 4.704; −10.21 4.703; −9.71 4.696; −9.21 4.662; −8.71 4.481; −8.21 3.529; −7.71 0.202; −7.21 0.073; −6.71 1.280; −6.21 −0.639; −5.71 −0.086; −5.21 −0.432; −4.71 −5.521; −4.21 −6.860; −3.71 −3.742; −3.21 −3.776; −2.71 −5.852; −2.21 −5.670; −1.71 −7.544; −1.21 −8.405; −0.71 −1.141; −0.21 0.543; 0.29 −4.762; 0.79 −10.976; 1.29 −11.690; 1.79 −11.566; 2.29 −10.473; 2.79 −4.063; 3.29 0.476; 3.79 −1.770; 4.29 −8.363; 4.79 −7.181; 5.29 −6.315; 5.79 −6.425; 6.29 −2.865; 6.79 −1.924; 7.29 −4.055; 7.79 −0.555; 8.29 3.948; 8.79 4.991; 9.29 5.186; 9.79 5.223; 10.29 5.229; 10.79 5.230; 11.29 5.231; 11.79 5.231; 12.29 5.231; 12.79 5.231; 13.29 5.231; 13.79 5.231; 14.29 5.231; 14.79 5.231
```

The crystal in HSE06:

```
       N       E                     dE             d eps       ncg     rms          rms(c)
DAV:   1    -0.465879489096E+03   -0.46588E+03   -0.11301E+01  3360   0.114E+01    0.227E+01
DAV:   2    -0.466038450194E+03   -0.15896E+00   -0.10593E+00  3870   0.309E+00    0.234E+01
DAV:   3    -0.466213128592E+03   -0.17468E+00   -0.21235E-01  3690   0.127E+00    0.384E+01
DAV:   4    -0.465940697038E+03    0.27243E+00   -0.49062E-01  3330   0.244E+00    0.646E+00
DAV:   5    -0.465963023300E+03   -0.22326E-01   -0.11788E-01  3450   0.933E-01    0.383E+00
DAV:   6    -0.465964318142E+03   -0.12948E-02   -0.55297E-03  3720   0.224E-01    0.349E+00
DAV:   7    -0.465964104441E+03    0.21370E-03   -0.48102E-04  3450   0.930E-02    0.310E+00
DAV:   8    -0.466001261099E+03   -0.37157E-01   -0.24887E-01  3390   0.153E+00    0.327E+00
DAV:   9    -0.465956956223E+03    0.44305E-01   -0.87090E-02  3480   0.115E+00    0.187E+00
DAV:  10    -0.465960924925E+03   -0.39687E-02   -0.23905E-02  3210   0.298E-01    0.185E+00
DAV:  11    -0.465962678677E+03   -0.17538E-02   -0.25372E-03  3420   0.225E-01    0.132E+00
DAV:  12    -0.465964164816E+03   -0.14861E-02   -0.26704E-03  3360   0.134E-01    0.703E-01
DAV:  13    -0.465962124580E+03    0.20402E-02   -0.16684E-03  3360   0.144E-01    0.319E-01
DAV:  14    -0.465961622921E+03    0.50166E-03   -0.18254E-03  3390   0.106E-01    0.137E-01
DAV:  15    -0.465961616802E+03    0.61197E-05   -0.42294E-04  3540   0.522E-02    0.913E-02
DAV:  16    -0.465961612673E+03    0.41291E-05   -0.46289E-05  3270   0.185E-02
   1 F= -.46596161E+03 E0= -.46596161E+03  d E =-.433773E-35

 k-point     3 :       0.0000    0.5000    0.0000
  band No.  band energies     occupation 
    190       2.6179      2.00000
    191       2.8183      2.00000
    192       2.8433      2.00000
    193       7.5169      0.00000
    194       7.5599      0.00000
    195       7.6601      0.00000

 k-point     1 :       0.0000    0.0000    0.0000
  band No.  band energies     occupation 
    190       2.6666      2.00000
    191       2.8197      2.00000
    192       2.8307      2.00000
    193       7.0235      0.00000
    194       7.7240      0.00000
    195       7.7538      0.00000
```

| eV | r²SCAN+rVV10 | HSE06 |
| --- | --- | --- |
| Slab (2×1×1): vacuum level | 4.963 | 4.967 |
| Slab: highest filled level | −1.544 | −1.986 |
| Slab: their difference | 6.507 | 6.953 |
| Crystal (2×2×1): highest filled level | 3.275 | 2.843 |
| Crystal: lowest empty level | 6.822 | 7.024 |
| Crystal: gap on that mesh | 3.547 | 4.181 |

HSE06 changes the ionisation energy by 6.953 − 6.507 = +0.446 eV, and the gap by +0.634 eV, to 4.18. The electron affinity therefore changes by −0.188 eV. These changes are applied to every face, which assumes that the thin slab's levels respond as the crystal's do. As a test, the thin slab's own gap goes from 3.501 to 4.117 eV, a change that differs from the crystal's by 0.018 eV. That is taken as the error of the shift, though it tests the gap and not the valence top alone.

### The alignment

| Face | Ionisation energy, r²SCAN+rVV10 (eV) | Electron affinity (eV) | Ionisation energy, shifted by HSE06 (eV) | Electron affinity (eV) |
| --- | --- | --- | --- | --- |
| (001) | 6.56 | 3.01 | 7.00 | 2.82 |

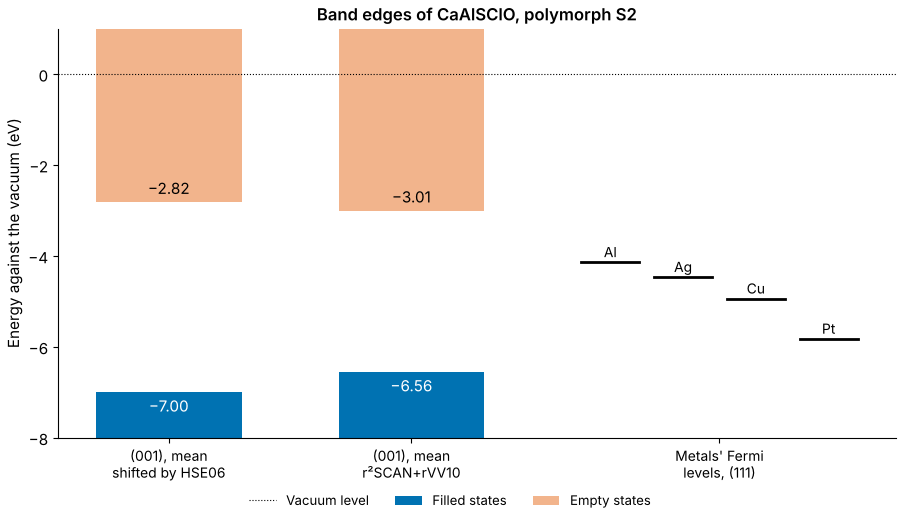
The band edges against the vacuum, face by face, beside the Fermi levels of metals as calculated in r²SCAN+rVV10. A mean is that of a slab's two unlike sides.

In r²SCAN+rVV10 the (001) slab has no state as much as 0.15 eV inside the crystal's gap, on its k-mesh.

By the Schottky–Mott rule a metal of work function Φ has a barrier of Φ less the affinity for electrons, and of the ionisation energy less Φ for holes. A negative barrier means that carriers spill in. Real interfaces have states of their own, which draw the barriers toward a common value. The metals' work functions come from (111) slabs, calculated in r²SCAN+rVV10 by the same method. For each, the Fermi level and the planar average were:

```
Al, 9 layers, 20×20×1 mesh

 E-fermi :   4.0038     XC(G=0):  -7.6679     alpha+bet : -9.9940

−14.64 8.146; −13.14 8.146; −11.64 8.032; −10.14 3.371; −8.64 −3.695; −7.14 −11.490; −5.64 3.044; −4.14 −6.661; −2.64 −9.401; −1.14 3.188; 0.36 −9.142; 1.86 −6.858; 3.36 3.047; 4.86 −11.383; 6.36 −4.547; 7.86 2.814; 9.36 −13.411; 10.86 7.278; 12.36 8.130; 13.86 8.147; 15.36 8.145
```

So Al has 8.146 − (4.004) = 4.14 eV.

```
Ag, 9 layers, 20×20×1 mesh

 E-fermi :   3.0705     XC(G=0):  -8.9833     alpha+bet : -6.3007

−15.12 7.538; −13.62 7.537; −12.12 7.489; −10.62 5.384; −9.12 −10.134; −7.62 −4.396; −6.12 2.654; −4.62 −13.264; −3.12 0.235; −1.62 −0.237; −0.12 −13.071; 1.38 2.918; 2.88 −5.026; 4.38 −9.917; 5.88 3.656; 7.38 −9.875; 8.88 −4.741; 10.38 3.585; 11.88 7.450; 13.38 7.536; 14.88 7.538
```

So Ag has 7.538 − (3.070) = 4.47 eV.

```
Cu, 10 layers, 22×22×1 mesh

 E-fermi :   1.7365     XC(G=0):  -9.4817     alpha+bet : -7.3724

−14.81 6.679; −13.31 6.674; −11.81 6.627; −10.31 4.255; −8.81 −5.879; −7.31 −8.695; −5.81 −1.137; −4.31 0.255; −2.81 −7.567; −1.31 −7.301; 0.19 0.661; 1.69 −1.623; 3.19 −9.003; 4.69 −5.147; 6.19 1.355; 7.69 −3.765; 9.19 −9.046; 10.69 5.743; 12.19 6.656; 13.69 6.675; 15.19 6.680
```

So Cu has 6.679 − (1.736) = 4.94 eV.

```
Pt, 9 layers, 20×20×1 mesh

 E-fermi :   4.3449     XC(G=0): -10.1580     alpha+bet : -9.2344

−14.69 10.172; −13.19 10.170; −11.69 10.127; −10.19 6.765; −8.69 −10.223; −7.19 −10.721; −5.69 3.965; −4.19 −12.144; −2.69 −10.215; −1.19 3.995; 0.31 −12.902; 1.81 −9.117; 3.31 3.831; 4.81 −13.684; 6.31 −8.427; 7.81 4.113; 9.31 −14.334; 10.81 9.616; 12.31 10.164; 13.81 10.171; 15.31 10.172
```

So Pt has 10.172 − (4.345) = 5.83 eV.

The barriers are those on (001), as the mean of its two sides, in the HSE06-shifted levels, whose ionisation energy is 7.00 eV and affinity 2.82 eV.

| Metal | Φ on (111) (eV) | Barrier for electrons (eV) | Barrier for holes (eV) |
| --- | --- | --- | --- |
| Al | 4.14 | 1.32 | 2.86 |
| Ag | 4.47 | 1.65 | 2.53 |
| Cu | 4.94 | 2.12 | 2.06 |
| Pt | 5.83 | 3.01 | 1.17 |

### Wall times

VASP, r²SCAN+rVV10: the crystal of 60 atoms on a 3×2×2 mesh took 9 minutes on a machine with 60 CPU cores. VASP, HSE06 and r²SCAN+rVV10 together: the crystal of 60 atoms on a 2×2×1 mesh took 54 minutes on a machine with 60 CPU cores. VASP, HSE06 and r²SCAN+rVV10 together: the thin slab of 60 atoms on a 2×1×1 mesh took 71 minutes on half of a machine with 60 CPU cores.

### Result

On (001), the lowest of the faces that give band edges in DFT, the ionisation energy is 7.00 ± 0.08 eV and the electron affinity 2.82 ± 0.08 eV in the HSE06-shifted levels, with a gap of 4.18 eV. These are the means of its two unlike sides. The error in eV is 0.079 for the inner cores' scatter, 0.013 for the field inside, 0.007 for the last step of the relaxation, 0.001 for the mesh and 0.018 for the hybrid's shift, which combine as √(0.079² + 0.013² + 0.007² + 0.001² + 0.018²) = 0.082, and leaves out the functional's own. In r²SCAN+rVV10 they are 6.56 and 3.01 eV, which shows how much the functional matters.

By the Schottky–Mott rule, which ignores the interface's own states, the barrier for electrons from Al is 1.32 eV, and that for holes from Pt is 1.17 eV. Water's redox levels weren't simulated, so nothing is claimed about splitting it.

### Limits

The faces are clean and in vacuum. Water, adsorbates or another termination add dipoles, which would move these levels. Spin–orbit coupling is left out, and would move an edge that lies on a heavy element. (0 1 −1) gives no band edges, since its two sides differ, and its middle holds a field of about 0.4 V/Å, in a slab 9 Å thick. (010) gives no band edges, since its two sides differ, and its middle holds a field of about 0.3 V/Å, in a slab 11 Å thick.

## Adsorption of small molecules on CaAlSClO, polymorph S2

### Set-up

The slabs are cut from polymorph S2, as DFT relaxed it. Its indices are those of the surface energies.

The adsorption energy is E = E_both − E_slab − E_molecule, which is negative where the molecule binds. It bears on how the crystal takes to air, and on its use as a sensor or a catalyst.

The face is (001), on its best cut. It is the upper side of the (001) slab, whose other side differs and isn't searched. It is in a slab of 60 atoms whose surface cell is 7.38 by 11.37 Å at 102.2°, with one molecule in it. The sites are searched in PET-MAD, an open machine-learned potential trained on r²SCAN, with the D3 dispersion correction added. In each try the molecule is turned at random, lowered at a random place until it touches, and relaxed together with 15 of the slab's atoms. Those over 4 Å under the top are held. Water is also started split, as OH and H. A molecule counts as split if its own bonds have changed. After each try the molecule is taken away and the face relaxed again. If that lies over 0.05 eV under the clean face, the molecule has also set off a change of the face, and E_slab is the changed face's energy. A try doesn't count if it gains over 6 eV, if it only swaps an H with the slab, or if the molecule or a piece of it ends over 4.5 Å from the slab.

### The search

PET-MAD returned −374.7876 eV for the clean slab, and the following for the molecules alone.

| Molecule | Energy (eV) | Bonds (Å) |
| --- | --- | --- |
| H₂O | −15.3019 | O–H 0.96, O–H 0.96 |
| CO₂ | −24.7570 | C–O 1.16, C–O 1.16 |
| CO | −16.0395 | O–C 1.13 |
| NH₃ | −20.7768 | N–H 1.01, N–H 1.01, N–H 1.01 |

#### H₂O

The contacts are the shortest distance from each of the molecule's elements to the slab, and name the molecule's atom first. The height is its mean above the face's outermost atom.

| Started | Ended | Energy (eV) | E_slab (eV) | Adsorption energy (eV) | Its bonds (Å) | Closest contacts (Å) | Height (Å) | Face's largest move (Å) | Counts |
| --- | --- | --- | --- | --- | --- | --- | --- | --- | --- |
| whole | whole | −391.5410 | −374.7876 | −1.451 | O–H 0.97, O–H 0.99 | H–Cl 2.14, O–Ca 2.48 | 0.03 | 1.94 | yes |
| split | whole | −391.5406 | −374.7876 | −1.451 | O–H 0.97, O–H 0.99 | H–Cl 2.14, O–Ca 2.48 | 0.03 | 1.96 | yes |
| whole | whole | −391.3162 | −374.7876 | −1.227 | O–H 0.97, O–H 0.98 | H–S 2.31, O–Ca 2.36 | −0.91 | 1.16 | yes |
| whole | whole | −391.3153 | −374.7876 | −1.226 | O–H 0.97, O–H 0.98 | H–S 2.31, O–Ca 2.36 | −0.91 | 1.13 | yes |
| whole | whole | −391.3073 | −374.7876 | −1.218 | O–H 0.96, O–H 0.98 | H–Cl 2.08, O–Ca 2.34 | 0.21 | 0.48 | yes |
| split | whole | −391.2995 | −374.7876 | −1.210 | O–H 0.96, O–H 0.99 | H–Cl 2.05, O–Ca 2.34 | 0.14 | 0.62 | yes |
| split | whole | −391.2443 | −374.7876 | −1.155 | O–H 0.96, O–H 0.98 | H–Cl 2.30, O–Ca 2.40 | 0.11 | 0.42 | yes |
| whole | whole | −391.2441 | −374.7876 | −1.155 | O–H 0.96, O–H 0.98 | H–Cl 2.30, O–Ca 2.40 | 0.11 | 0.43 | yes |
| whole | whole | −391.2428 | −374.7876 | −1.153 | O–H 0.96, O–H 0.98 | H–Cl 2.29, O–Ca 2.40 | 0.11 | 0.41 | yes |
| whole | whole | −391.2172 | −374.7876 | −1.128 | O–H 0.96, O–H 0.97 | O–Ca 2.38, H–Cl 2.51 | −0.11 | 1.20 | yes |
| whole | whole | −391.2088 | −374.7876 | −1.119 | O–H 0.96, O–H 0.98 | H–Cl 2.13, O–Ca 2.30 | 0.31 | 1.73 | yes |
| whole | whole | −391.2058 | −374.7876 | −1.116 | O–H 0.96, O–H 0.98 | H–Cl 2.35, O–Ca 2.49 | 0.04 | 1.27 | yes |
| whole | whole | −391.1797 | −374.7876 | −1.090 | O–H 0.97, O–H 0.98 | H–Cl 2.13, O–Ca 2.44 | −0.11 | 0.59 | yes |
| split | whole | −391.1124 | −374.7876 | −1.023 | O–H 0.96, O–H 0.97 | O–Ca 2.39, H–Cl 2.64 | −0.30 | 0.35 | yes |
| whole | whole | −391.0903 | −374.7876 | −1.001 | O–H 0.96, O–H 0.96 | O–Ca 2.38, H–Cl 2.92 | 0.53 | 0.96 | yes |
| split | split | −390.7818 | −374.7876 | −0.692 | O–H 0.96 | H–S 1.35, O–Ca 2.21 | −1.45 | 1.29 | yes |
| whole | whole | −390.6048 | −374.7876 | −0.515 | O–H 0.97, O–H 0.97 | H–Cl 2.48, O–Ca 2.57 | 0.65 | 0.70 | yes, though still falling |
| whole | whole | −390.2961 | −374.7876 | −0.207 | O–H 0.96, O–H 0.96 | H–Cl 2.93, O–Cl 3.67 | 2.74 | 0.06 | yes |
| whole | whole | −390.2902 | −374.7876 | −0.201 | O–H 0.96, O–H 0.96 | H–Cl 2.87, O–Cl 3.71 | 3.27 | 0.11 | yes |
| split | split | −390.2144 | −374.7876 | −0.125 | O–H 0.96 | H–S 1.49, O–Ca 2.20 | −1.34 | 1.27 | yes |
| split | split | −390.0872 | −374.7876 | 0.002 | O–H 0.96 | H–S 1.36, O–Ca 2.22 | −1.32 | 1.00 | yes |
| split | split | −390.0790 | −374.7876 | 0.011 | O–H 0.96 | H–Cl 1.43, O–Ca 2.22 | −0.26 | 1.34 | yes |
| split | split | −390.0595 | −374.7876 | 0.030 | O–H 0.96 | H–S 1.39, O–Ca 2.24 | −1.17 | 1.47 | yes |
| split | split | −389.8941 | −374.7876 | 0.196 | O–H 0.96 | H–Cl 1.45, O–Ca 2.23 | −0.24 | 0.99 | yes |
| split | split | −389.5306 | −374.7876 | 0.559 | O–H 0.97 | H–Cl 1.36, O–Ca 2.26 | −0.83 | 1.24 | yes, though still falling |
| split | split | −389.1628 | −374.7876 | 0.927 | O–H 0.96 | H–Cl 1.45, O–Ca 2.10 | −0.13 | 2.69 | yes, though still falling |
| split | split | −388.8864 | −374.7876 | 1.203 | O–H 0.95 | H–S 1.35, O–Ca 1.97 | 0.22 | 2.51 | yes |
| split | split | −387.0650 | −374.7876 | 3.025 | O–H 1.00 | O–S 1.67, H–S 1.97 | −2.80 | 1.41 | yes |

#### CO₂

| Started | Ended | Energy (eV) | E_slab (eV) | Adsorption energy (eV) | Its bonds (Å) | Closest contacts (Å) | Height (Å) | Face's largest move (Å) | Counts |
| --- | --- | --- | --- | --- | --- | --- | --- | --- | --- |
| whole | whole | −400.5210 | −374.7876 | −0.976 | C–O 1.16, C–O 1.16 | O–Ca 2.54, C–Ca 3.36 | −0.03 | 0.19 | yes |
| whole | whole | −400.4522 | −374.7876 | −0.908 | C–O 1.15, C–O 1.17 | O–Ca 2.48, C–Ca 3.48 | 1.11 | 0.15 | yes |
| whole | whole | −400.4359 | −374.7876 | −0.891 | C–O 1.15, C–O 1.17 | O–Ca 2.48, C–Ca 3.49 | 1.04 | 0.15 | yes |
| whole | whole | −400.4187 | −374.7876 | −0.874 | C–O 1.15, C–O 1.17 | O–Ca 2.49, C–Ca 3.43 | 1.24 | 0.24 | yes |
| whole | whole | −400.4150 | −374.7876 | −0.870 | C–O 1.15, C–O 1.17 | O–Ca 2.49, C–Ca 3.46 | 1.18 | 0.26 | yes |
| whole | whole | −400.4032 | −374.7876 | −0.859 | C–O 1.15, C–O 1.17 | O–Ca 2.49, C–Ca 3.47 | 1.09 | 0.45 | yes |
| whole | whole | −400.0203 | −374.7876 | −0.476 | C–O 1.16, C–O 1.16 | C–Cl 3.54, O–Cl 3.66 | 2.95 | 0.10 | yes |
| whole | whole | −400.0164 | −374.7876 | −0.472 | C–O 1.16, C–O 1.16 | O–Cl 3.30, C–Cl 3.31 | 2.39 | 0.19 | yes |
| whole | whole | −399.9979 | −374.7876 | −0.453 | C–O 1.16, C–O 1.16 | O–Cl 3.61, C–Cl 3.78 | 2.90 | 0.07 | yes |
| whole | whole | −399.9646 | −374.7876 | −0.420 | C–O 1.16, C–O 1.16 | O–Cl 3.59, C–Cl 3.64 | 2.91 | 0.13 | yes |
| whole | whole | −399.9639 | −374.7876 | −0.419 | C–O 1.16, C–O 1.16 | O–Cl 3.57, C–Cl 4.21 | 3.28 | 0.16 | yes |
| whole | whole | −399.9536 | −374.7876 | −0.409 | C–O 1.16, C–O 1.16 | C–Cl 3.51, O–Cl 3.62 | 3.39 | 0.07 | yes |
| whole | whole | −399.9365 | −374.7876 | −0.392 | C–O 1.16, C–O 1.16 | O–Cl 3.65, C–Cl 3.75 | 3.44 | 0.10 | yes |
| whole | whole | −399.9355 | −374.7876 | −0.391 | C–O 1.16, C–O 1.16 | C–Cl 3.57, O–Cl 3.62 | 3.16 | 0.05 | yes |

#### CO

| Started | Ended | Energy (eV) | E_slab (eV) | Adsorption energy (eV) | Its bonds (Å) | Closest contacts (Å) | Height (Å) | Face's largest move (Å) | Counts |
| --- | --- | --- | --- | --- | --- | --- | --- | --- | --- |
| whole | whole | −391.4351 | −374.7876 | −0.608 | O–C 1.12 | C–Ca 2.73, O–Ca 3.85 | 0.79 | 0.13 | yes |
| whole | whole | −391.4063 | −374.7876 | −0.579 | O–C 1.12 | C–Ca 2.73, O–Ca 3.82 | 0.42 | 0.48 | yes |
| whole | whole | −391.2580 | −374.7876 | −0.431 | O–C 1.13 | C–Ca 2.80, O–Ca 3.61 | −0.46 | 0.21 | yes |
| whole | whole | −391.2571 | −374.7876 | −0.430 | O–C 1.13 | C–Ca 2.81, O–Ca 3.60 | −0.43 | 0.33 | yes |
| whole | whole | −391.0746 | −374.7876 | −0.247 | O–C 1.13 | O–Cl 3.50, C–Cl 3.51 | 1.88 | 0.10 | yes |
| whole | whole | −391.0652 | −374.7876 | −0.238 | O–C 1.13 | C–Cl 3.61, O–Cl 3.69 | 2.90 | 0.06 | yes |
| whole | whole | −391.0589 | −374.7876 | −0.232 | O–C 1.13 | C–Cl 3.52, O–Cl 3.68 | 2.83 | 0.07 | yes |
| whole | whole | −391.0443 | −374.7876 | −0.217 | O–C 1.13 | C–Cl 3.68, O–Cl 4.06 | 2.98 | 0.02 | yes |
| whole | whole | −391.0378 | −374.7876 | −0.211 | O–C 1.13 | O–Cl 3.58, C–Cl 3.69 | 2.50 | 0.18 | yes |
| whole | whole | −391.0355 | −374.7876 | −0.208 | O–C 1.13 | C–Cl 3.46, O–Cl 3.75 | 2.88 | 0.07 | yes |
| whole | whole | −391.0327 | −374.7876 | −0.206 | O–C 1.13 | O–Cl 3.62, C–Cl 3.79 | 2.72 | 0.16 | yes |
| whole | whole | −391.0296 | −374.7876 | −0.202 | O–C 1.13 | C–Cl 3.62, O–Cl 3.62 | 3.04 | 0.17 | yes |
| whole | whole | −391.0257 | −374.7876 | −0.199 | O–C 1.13 | O–Cl 3.86, C–Cl 4.05 | 3.73 | 0.06 | yes |
| whole | whole | −391.0207 | −374.7876 | −0.194 | O–C 1.12 | C–Cl 3.56, O–Cl 3.67 | 3.20 | 0.07 | yes |

#### NH₃

| Started | Ended | Energy (eV) | E_slab (eV) | Adsorption energy (eV) | Its bonds (Å) | Closest contacts (Å) | Height (Å) | Face's largest move (Å) | Counts |
| --- | --- | --- | --- | --- | --- | --- | --- | --- | --- |
| whole | whole | −396.7394 | −374.7876 | −1.175 | N–H 1.02, N–H 1.02, N–H 1.02 | N–Ca 2.49, H–S 2.76 | −0.47 | 1.12 | yes |
| whole | whole | −396.7382 | −374.7876 | −1.174 | N–H 1.01, N–H 1.01, N–H 1.01 | N–Ca 2.51, H–Cl 2.86 | 0.44 | 0.23 | yes |
| whole | whole | −396.7382 | −374.7876 | −1.174 | N–H 1.01, N–H 1.02, N–H 1.02 | N–Ca 2.49, H–S 2.71 | −0.53 | 1.10 | yes |
| whole | whole | −396.7242 | −374.7876 | −1.160 | N–H 1.01, N–H 1.01, N–H 1.02 | N–Ca 2.50, H–Cl 2.63 | 0.21 | 0.27 | yes |
| whole | whole | −396.7237 | −374.7876 | −1.159 | N–H 1.01, N–H 1.01, N–H 1.02 | N–Ca 2.51, H–Cl 2.79 | 0.31 | 0.28 | yes |
| whole | whole | −396.7161 | −374.7876 | −1.152 | N–H 1.01, N–H 1.01, N–H 1.02 | N–Ca 2.51, H–Ca 3.00 | 0.43 | 1.08 | yes |
| whole | whole | −396.7155 | −374.7876 | −1.151 | N–H 1.01, N–H 1.02, N–H 1.02 | N–Ca 2.50, H–Ca 2.98 | 0.44 | 1.10 | yes |
| whole | whole | −396.6684 | −374.7876 | −1.104 | N–H 1.01, N–H 1.01, N–H 1.01 | N–Ca 2.49, H–Ca 2.96 | 0.56 | 1.17 | yes |
| whole | whole | −396.5158 | −374.7876 | −0.951 | N–H 1.01, N–H 1.01, N–H 1.01 | N–Ca 2.51, H–Cl 2.66 | 0.46 | 1.18 | yes |
| whole | whole | −395.8075 | −374.7876 | −0.243 | N–H 1.01, N–H 1.01, N–H 1.01 | H–Cl 2.96, N–Cl 3.64 | 2.85 | 0.05 | yes |
| whole | whole | −395.7974 | −374.7876 | −0.233 | N–H 1.01, N–H 1.01, N–H 1.01 | H–Cl 2.70, N–Cl 3.59 | 2.41 | 0.11 | yes |
| whole | whole | −395.7929 | −374.7876 | −0.228 | N–H 1.01, N–H 1.01, N–H 1.01 | H–Cl 2.90, N–Cl 3.87 | 3.23 | 0.09 | yes |
| whole | whole | −395.7547 | −374.7876 | −0.190 | N–H 1.01, N–H 1.01, N–H 1.01 | H–Cl 3.32, N–Cl 3.90 | 3.03 | 0.19 | yes |
| whole | whole | −395.7264 | −374.7876 | −0.162 | N–H 1.01, N–H 1.01, N–H 1.01 | H–Cl 3.33, N–Cl 4.33 | 4.05 | 0.04 | yes |

For the most strongly bound try, H₂O, E = −391.5410 − (−374.7876) − (−15.3019) = −1.451 eV. The whole search took 7 minutes on a machine with 60 CPU cores.

### The check in DFT

These lowest tries are run as they are in r²SCAN+rVV10, with a dipole correction, a 600 eV cutoff and a 2×1×1 mesh. Forces remain, since DFT relaxes nothing here and the held atoms never moved. For the clean slab VASP printed:

```
       N       E                     dE             d eps       ncg     rms          rms(c)
DAV:   1    -0.604360581514E+03   -0.60436E+03   -0.13341E+01  1425   0.115E+01    0.704E+00
DAV:   2    -0.604349352325E+03    0.11229E-01   -0.85954E-01  1635   0.429E+00    0.527E+00
DAV:   3    -0.604321676190E+03    0.27676E-01   -0.15451E-01  1680   0.147E+00    0.300E+00
DAV:   4    -0.604317313615E+03    0.43626E-02   -0.53730E-02  1620   0.796E-01    0.426E-01
DAV:   5    -0.604318347567E+03   -0.10340E-02   -0.10543E-02  1605   0.320E-01    0.283E-01
DAV:   6    -0.604318360854E+03   -0.13287E-04   -0.20695E-03  1500   0.133E-01    0.155E-01
DAV:   7    -0.604319307884E+03   -0.94703E-03   -0.53757E-04  1245   0.797E-02    0.626E-02
DAV:   8    -0.604320174964E+03   -0.86708E-03   -0.33039E-04  1185   0.592E-02    0.251E-02
DAV:   9    -0.604320686380E+03   -0.51142E-03   -0.19024E-04  1095   0.444E-02    0.170E-02
DAV:  10    -0.604321003992E+03   -0.31761E-03   -0.73431E-05  1005   0.262E-02    0.108E-02
DAV:  11    -0.604321318490E+03   -0.31450E-03   -0.39270E-05   930   0.263E-02    0.757E-03
DAV:  12    -0.604321570464E+03   -0.25197E-03   -0.90383E-05  1050   0.273E-02    0.548E-03
DAV:  13    -0.604321714421E+03   -0.14396E-03   -0.29511E-05   960   0.194E-02    0.405E-03
DAV:  14    -0.604321755549E+03   -0.41129E-04   -0.96370E-06   900   0.174E-02
   1 F= -.60432176E+03 E0= -.60432176E+03  d E =-.910161E-27

  FREE ENERGIE OF THE ION-ELECTRON SYSTEM (eV)
  ---------------------------------------------------
  free  energy   TOTEN  =      -604.32175555 eV

  energy  without entropy=     -604.32175555  energy(sigma->0) =     -604.32175555

 dipolmoment           0.000000      0.000000      0.224122 electrons x Angstroem
```

With H₂O:

```
       N       E                     dE             d eps       ncg     rms          rms(c)
DAV:   1    -0.620750136349E+03   -0.62075E+03   -0.13411E+01  1350   0.120E+01    0.693E+00
DAV:   2    -0.620759510453E+03   -0.93741E-02   -0.83914E-01  1665   0.422E+00    0.537E+00
DAV:   3    -0.620737667669E+03    0.21843E-01   -0.15707E-01  1770   0.150E+00    0.276E+00
DAV:   4    -0.620736116901E+03    0.15508E-02   -0.46876E-02  1635   0.809E-01    0.530E-01
DAV:   5    -0.620736145654E+03   -0.28753E-04   -0.57010E-03  1605   0.243E-01    0.246E-01
DAV:   6    -0.620736471054E+03   -0.32540E-03   -0.33829E-03  1440   0.171E-01    0.130E-01
DAV:   7    -0.620736853044E+03   -0.38199E-03   -0.78610E-04  1320   0.106E-01    0.585E-02
DAV:   8    -0.620737306236E+03   -0.45319E-03   -0.16339E-04  1050   0.398E-02    0.224E-02
DAV:   9    -0.620737661664E+03   -0.35543E-03   -0.12179E-04   960   0.392E-02    0.144E-02
DAV:  10    -0.620737934876E+03   -0.27321E-03   -0.57198E-05   915   0.263E-02    0.764E-03
DAV:  11    -0.620738110217E+03   -0.17534E-03   -0.31646E-05   840   0.268E-02    0.626E-03
DAV:  12    -0.620738257358E+03   -0.14714E-03   -0.47343E-05   915   0.244E-02    0.460E-03
DAV:  13    -0.620738368590E+03   -0.11123E-03   -0.39833E-05   900   0.231E-02    0.367E-03
DAV:  14    -0.620738434481E+03   -0.65891E-04   -0.30025E-05   900   0.210E-02    0.225E-03
DAV:  15    -0.620738470099E+03   -0.35618E-04   -0.18388E-05   870   0.182E-02
   1 F= -.62073847E+03 E0= -.62073847E+03  d E =-.327040E-24

  FREE ENERGIE OF THE ION-ELECTRON SYSTEM (eV)
  ---------------------------------------------------
  free  energy   TOTEN  =      -620.73847010 eV

  energy  without entropy=     -620.73847010  energy(sigma->0) =     -620.73847010

 dipolmoment           0.000000      0.000000      0.018880 electrons x Angstroem

 POSITION                                       TOTAL-FORCE (eV/Angst)
 -----------------------------------------------------------------------------------
      0.18686      3.69981     23.49947        -0.015668     -0.071494     -0.031879
      0.57821      5.15884     23.02173         0.039197     -0.003163      0.010044
     -2.03292     10.30208     16.37396        -0.017350      0.020506     -0.068649
     -0.27510      1.97052     16.68864        -0.022963     -0.039563     -0.082477
      0.60617      9.36142     16.68866         0.003651     -0.028344     -0.062516
      4.51227      2.87592     16.72221        -0.003331     -0.003098      0.021661
      3.81636      5.57944     16.75340        -0.001954      0.066944      0.094729
      1.20795      6.59269     16.78881        -0.046296      0.028927     -0.045003
     -1.48589      7.49657     17.07019        -0.040410     -0.061451     -0.051146
      3.30688      8.46168     17.18310        -0.079063     -0.047675      0.049198
      5.06488      0.07550     17.27934         0.019345      0.002940     -0.032529
      2.40837      1.05297     17.28201        -0.020448     -0.030305     -0.075868
     -0.82408      4.74537     17.31162         0.156728      0.076400      0.034104
      1.82169      3.78250     17.57723         0.036506     -0.032429      0.197247
      0.47143      4.21983     22.73238        -0.043485      0.052658      0.003941
     -0.32820     10.81691     16.10327        -0.000139      0.028650      0.113874
     -0.00566      7.75112     16.11519         0.019185      0.022754      0.105676
      6.44783      0.37715     16.12417         0.029239      0.052797      0.111710
      6.15469      3.40976     16.14246         0.051830      0.015308     -0.018494
      2.87964      6.99824     16.25367        -0.018210     -0.010636     -0.035080
      3.13906      3.96182     16.34863         0.025388     -0.044185     -0.162547
      4.99014      8.97490     17.54342         0.096279      0.053550      0.031006
      5.28021      5.93037     17.69908         0.031086     -0.070521      0.172096
      4.09087      1.50026     17.79143        -0.014199      0.048025      0.143344
      2.02442      9.55693     17.80505        -0.030951      0.081388      0.018877
      1.09224      2.14750     17.88290        -0.020922     -0.157696     -0.362293
      0.81947      5.21114     17.91825        -0.070252      0.013851     -0.256419
     -0.40194      7.81699     13.97942         0.006905      0.069462     -0.152933
      2.37439      0.23562     14.01195         0.163523     -0.041661      0.181948
      5.82826      0.40667     14.06030        -0.073011     -0.015927     -0.107327
      5.90532      4.22495     14.12187         0.074029     -0.046864      0.100631
      2.99392      7.35526     14.14735        -0.043604      0.060374      0.010391
      2.06599      3.53583     14.56508         0.031316      0.018456      0.227019
     -1.90814      9.92017     19.37046         0.008341     -0.030840     -0.052081
      4.77753      6.11547     19.79200         0.005838      0.014619      0.011845
      4.18649      2.06761     19.88329        -0.049057      0.053143      0.013866
      1.66682      9.36956     19.94256         0.016025      0.012811      0.011011
      0.34547      2.11659     19.91350         0.011319      0.076059      0.064349
      0.88464      5.76763     20.00972         0.003599     -0.042277      0.088257
      4.40558      3.22163      8.05561        -0.003515     -0.030049      0.025266
      0.70215      1.84563      7.85981         0.002849      0.025960      0.028232
      0.14128     10.10563     10.64868         0.010560      0.024853     -0.001930
      1.21517      2.27448     11.28968         0.019850      0.022789     -0.049510
      5.22140      1.24574     10.81415         0.011468      0.050938     -0.002408
     -0.35704      5.65977     10.83309        -0.019142     -0.020361     -0.020597
      3.94862      8.84637     11.28899        -0.012949     -0.000036     -0.001601
      3.42646      4.71827     11.46323        -0.016798      0.003470     -0.039639
      4.58275      9.00311     22.53610        -0.006461     -0.020948      0.067553
      3.85269      4.95904     22.75369        -0.020620     -0.016129     -0.011129
      0.71431      7.29728     23.05850        -0.015255      0.010865      0.041359
      5.89582      1.84372     22.94412         0.043585      0.055727      0.042164
      2.88060      1.43378      9.26597        -0.026429     -0.039997      0.006392
      6.59037      3.25624      9.52401         0.003635      0.022701      0.019042
     -2.00742     10.95266     12.21359        -0.008712     -0.034548     -0.038561
      5.01040      6.57051     12.54430        -0.092177     -0.214209     -0.080662
      1.73758      9.50038     12.98359        -0.079952      0.092039     -0.183313
      4.02701      2.39958     13.04242        -0.144928      0.332490      0.356971
      1.03097      5.52276     13.23002         0.156870     -0.318295     -0.356218
     -0.72283      8.05302     20.87590        -0.047661      0.012541     -0.003836
      6.02629      0.06649     20.95103        -0.008799      0.024034      0.021612
      5.98455      3.92611     21.12329        -0.007401     -0.036718     -0.022217
      2.86770      7.27947     21.42548         0.046368      0.007830     -0.023454
      2.24801      3.57023     21.11306        -0.002404     -0.046440      0.006896
 -----------------------------------------------------------------------------------
    total drift:                                0.017321      0.006538     -0.010916
```

For H₂O alone:

```
  FREE ENERGIE OF THE ION-ELECTRON SYSTEM (eV)
  ---------------------------------------------------
  free  energy   TOTEN  =       -15.06444121 eV

  energy  without entropy=      -15.06444121  energy(sigma->0) =      -15.06444121
```

So E = −620.7385 − (−604.3218) − (−15.0644) = −1.352 eV, against PET-MAD's −1.451. The largest force on the molecule's atoms is 0.08 eV/Å.

With NH₃:

```
       N       E                     dE             d eps       ncg     rms          rms(c)
DAV:   1    -0.625646903366E+03   -0.62565E+03   -0.13570E+01  1305   0.120E+01    0.691E+00
DAV:   2    -0.625660097819E+03   -0.13194E-01   -0.90809E-01  1725   0.412E+00    0.542E+00
DAV:   3    -0.625633759566E+03    0.26338E-01   -0.14881E-01  1725   0.140E+00    0.293E+00
DAV:   4    -0.625630239697E+03    0.35199E-02   -0.46316E-02  1695   0.763E-01    0.447E-01
DAV:   5    -0.625630690211E+03   -0.45051E-03   -0.70870E-03  1575   0.271E-01    0.254E-01
DAV:   6    -0.625630971931E+03   -0.28172E-03   -0.27257E-03  1500   0.151E-01    0.140E-01
DAV:   7    -0.625631495633E+03   -0.52370E-03   -0.48625E-04  1275   0.832E-02    0.653E-02
DAV:   8    -0.625632291674E+03   -0.79604E-03   -0.28723E-04  1020   0.523E-02    0.299E-02
DAV:   9    -0.625632632517E+03   -0.34084E-03   -0.16078E-04  1050   0.400E-02    0.150E-02
DAV:  10    -0.625632860763E+03   -0.22825E-03   -0.29121E-05   870   0.257E-02    0.960E-03
DAV:  11    -0.625633204598E+03   -0.34383E-03   -0.96663E-05   990   0.276E-02    0.707E-03
DAV:  12    -0.625633445079E+03   -0.24048E-03   -0.58346E-05   930   0.214E-02    0.563E-03
DAV:  13    -0.625633548115E+03   -0.10304E-03   -0.19891E-05   870   0.209E-02    0.491E-03
DAV:  14    -0.625633652021E+03   -0.10391E-03   -0.22004E-05   870   0.187E-02    0.292E-03
DAV:  15    -0.625633720697E+03   -0.68676E-04   -0.21296E-05   870   0.195E-02    0.259E-03
DAV:  16    -0.625633757102E+03   -0.36404E-04   -0.16372E-05   870   0.166E-02
   1 F= -.62563376E+03 E0= -.62563376E+03  d E =-.110572E-20

  FREE ENERGIE OF THE ION-ELECTRON SYSTEM (eV)
  ---------------------------------------------------
  free  energy   TOTEN  =      -625.63375710 eV

  energy  without entropy=     -625.63375710  energy(sigma->0) =     -625.63375710

 dipolmoment           0.000000      0.000000     -0.089235 electrons x Angstroem

 POSITION                                       TOTAL-FORCE (eV/Angst)
 -----------------------------------------------------------------------------------
      3.16395      0.28751     23.22811         0.035203     -0.032942      0.062254
     -0.76788     10.98771     22.90036        -0.066025     -0.049020      0.044725
      0.34914     10.97757     21.71032        -0.003366     -0.026356     -0.079667
      2.43501      0.38983     22.52793        -0.020919      0.162371     -0.022277
     -2.03292     10.30208     16.37396        -0.040609     -0.012668     -0.045146
     -0.27510      1.97052     16.68864        -0.121407     -0.070864     -0.402890
      0.60617      9.36142     16.68866         0.006609     -0.021956     -0.073410
      4.51227      2.87592     16.72221         0.010270     -0.081439      0.247779
      3.81636      5.57944     16.75340         0.004507      0.033666     -0.003034
      1.20795      6.59269     16.78881        -0.034609      0.009753      0.086194
     -1.48589      7.49657     17.07019        -0.002748     -0.031298     -0.053988
      3.30688      8.46168     17.18310        -0.040401      0.037526      0.059836
      5.06488      0.07550     17.27934         0.013322      0.038787      0.045704
      2.40837      1.05297     17.28201         0.010563     -0.032945     -0.086078
     -0.82408      4.74537     17.31162        -0.044408      0.097475     -0.011790
      1.82169      3.78250     17.57723         0.065641     -0.034532      0.065339
     -0.32820     10.81691     16.10327        -0.007153      0.040348      0.103375
     -0.00566      7.75112     16.11519         0.002992      0.038106      0.097514
      6.44783      0.37715     16.12417         0.096085      0.143957      0.090337
      6.15469      3.40976     16.14246         0.170804     -0.022683     -0.036136
      2.87964      6.99824     16.25367         0.033204     -0.040939     -0.022073
      3.13906      3.96182     16.34863        -0.107605      0.010657     -0.098601
      4.99014      8.97490     17.54342         0.103223      0.021981      0.066681
      5.28021      5.93037     17.69908         0.010538      0.003467      0.076665
      4.09087      1.50026     17.79143        -0.110589     -0.027851      0.229136
      2.02442      9.55693     17.80505        -0.087115      0.035928     -0.024239
      1.09224      2.14750     17.88290         0.143244      0.016996     -0.786519
      0.81947      5.21114     17.91825        -0.057923     -0.113410      0.368193
     -0.40194      7.81699     13.97942         0.009351      0.068107     -0.144260
      2.37439      0.23562     14.01195         0.163733     -0.045578      0.187081
      5.82826      0.40667     14.06030        -0.083646     -0.027667     -0.108178
      5.90532      4.22495     14.12187         0.064278     -0.047499      0.100206
      2.99392      7.35526     14.14735        -0.050246      0.064802      0.015840
      2.06599      3.53583     14.56508         0.046596      0.013538      0.200937
     -1.86447      9.93979     19.35975         0.042355     -0.043758      0.024402
      4.66594      6.19855     19.74965        -0.011933      0.048352      0.047195
      4.06134      2.00137     19.92416        -0.034976      0.006399      0.036227
      1.67205      9.32520     19.93873         0.040454     -0.007233      0.034932
      0.14818      2.12438     19.79117         0.005402      0.024217      0.072430
      0.74371      5.63962     20.07151        -0.023884     -0.004531      0.033934
      4.40558      3.22163      8.05561        -0.003493     -0.029842      0.024297
      0.70215      1.84563      7.85981         0.002924      0.025473      0.027365
      0.14128     10.10563     10.64868         0.010202      0.024727     -0.000122
      1.21517      2.27448     11.28968         0.019563      0.021677     -0.049480
      5.22140      1.24574     10.81415         0.011559      0.051236     -0.001101
     -0.35704      5.65977     10.83309        -0.019538     -0.020526     -0.018530
      3.94862      8.84637     11.28899        -0.012588     -0.000614      0.000189
      3.42646      4.71827     11.46323        -0.015859      0.005329     -0.041478
      4.45745      8.97262     22.49984         0.004666     -0.002428      0.064987
      3.58986      4.60164     22.62864         0.025893      0.028211      0.060791
      0.66316      7.65878     23.06072        -0.042340      0.024466      0.022557
      6.73271      2.21192     22.86536         0.001636     -0.019624      0.038139
      2.88060      1.43378      9.26597        -0.026945     -0.037751      0.007481
      6.59037      3.25624      9.52401         0.002771      0.021117      0.019833
     -2.00742     10.95266     12.21359        -0.009735     -0.032271     -0.039068
      5.01040      6.57051     12.54430        -0.093509     -0.219717     -0.081683
      1.73758      9.50038     12.98359        -0.078369      0.094598     -0.185365
      4.02701      2.39958     13.04242        -0.149185      0.337574      0.353160
      1.03097      5.52276     13.23002         0.160968     -0.328244     -0.355927
     -0.78048      7.98167     20.85027         0.011063     -0.009237     -0.058065
      6.04240      0.02737     20.89611         0.031101      0.039880     -0.069256
      5.77732      3.96596     20.92274         0.014670     -0.039670     -0.028278
      2.70600      7.08117     21.48028         0.015003     -0.004616     -0.058755
      1.94019      2.68256     21.68477         0.010730     -0.071014     -0.030323
 -----------------------------------------------------------------------------------
    total drift:                                0.020613      0.010688     -0.008619
```

For NH₃ alone:

```
  FREE ENERGIE OF THE ION-ELECTRON SYSTEM (eV)
  ---------------------------------------------------
  free  energy   TOTEN  =       -20.19720939 eV

  energy  without entropy=      -20.19720939  energy(sigma->0) =      -20.19720939
```

So E = −625.6338 − (−604.3218) − (−20.1972) = −1.115 eV, against PET-MAD's −1.175. The largest force on the molecule's atoms is 0.17 eV/Å.

With CO₂:

```
       N       E                     dE             d eps       ncg     rms          rms(c)
DAV:   1    -0.630188083641E+03   -0.63019E+03   -0.13512E+01  1425   0.119E+01    0.677E+00
DAV:   2    -0.630184086056E+03    0.39976E-02   -0.87741E-01  1770   0.430E+00    0.540E+00
DAV:   3    -0.630161675986E+03    0.22410E-01   -0.13391E-01  1770   0.132E+00    0.314E+00
DAV:   4    -0.630157489817E+03    0.41862E-02   -0.43905E-02  1725   0.716E-01    0.383E-01
DAV:   5    -0.630158139123E+03   -0.64931E-03   -0.89586E-03  1680   0.288E-01    0.273E-01
DAV:   6    -0.630158193494E+03   -0.54371E-04   -0.15379E-03  1710   0.114E-01    0.154E-01
DAV:   7    -0.630158889574E+03   -0.69608E-03   -0.37238E-04  1290   0.605E-02    0.608E-02
DAV:   8    -0.630159544931E+03   -0.65536E-03   -0.22807E-04  1260   0.489E-02    0.204E-02
DAV:   9    -0.630159899916E+03   -0.35499E-03   -0.12797E-04  1095   0.375E-02    0.148E-02
DAV:  10    -0.630160130630E+03   -0.23071E-03   -0.52197E-05  1020   0.247E-02    0.943E-03
DAV:  11    -0.630160297090E+03   -0.16646E-03   -0.25981E-05   930   0.264E-02    0.719E-03
DAV:  12    -0.630160532196E+03   -0.23511E-03   -0.92227E-05  1200   0.235E-02    0.507E-03
DAV:  13    -0.630160637533E+03   -0.10534E-03   -0.22080E-05   990   0.178E-02    0.367E-03
DAV:  14    -0.630160697566E+03   -0.60033E-04   -0.13014E-05   960   0.161E-02
   1 F= -.63016070E+03 E0= -.63016070E+03  d E =-.558910E-20

  FREE ENERGIE OF THE ION-ELECTRON SYSTEM (eV)
  ---------------------------------------------------
  free  energy   TOTEN  =      -630.16069757 eV

  energy  without entropy=     -630.16069757  energy(sigma->0) =     -630.16069757

 dipolmoment           0.000000      0.000000      0.069562 electrons x Angstroem

 POSITION                                       TOTAL-FORCE (eV/Angst)
 -----------------------------------------------------------------------------------
      3.67360      0.79882     23.03657        -0.045041      0.029558     -0.262233
     -2.03292     10.30208     16.37396        -0.090893      0.042739     -0.119541
     -0.27510      1.97052     16.68864        -0.104130     -0.023487     -0.360064
      0.60617      9.36142     16.68866         0.035404     -0.012462     -0.107309
      4.51227      2.87592     16.72221         0.010118     -0.063320      0.229449
      3.81636      5.57944     16.75340        -0.008821     -0.015567      0.027946
      1.20795      6.59269     16.78881        -0.062103     -0.037732      0.116888
     -1.48589      7.49657     17.07019         0.056043     -0.095808     -0.204635
      3.30688      8.46168     17.18310        -0.004449      0.039318     -0.001151
      5.06488      0.07550     17.27934         0.020981      0.072473      0.078274
      2.40837      1.05297     17.28201         0.044664      0.021607     -0.086942
     -0.82408      4.74537     17.31162         0.043606      0.105640      0.116947
      1.82169      3.78250     17.57723         0.005111     -0.075517      0.147768
      4.67886      0.22876     22.95282         0.147981     -0.068746      0.136860
      2.66825      1.37336     23.09706        -0.098774      0.035569      0.085146
     -0.32820     10.81691     16.10327        -0.026771     -0.003924      0.142794
     -0.00566      7.75112     16.11519        -0.050336      0.078910      0.124828
      6.44783      0.37715     16.12417         0.120186      0.102778      0.078422
      6.15469      3.40976     16.14246         0.149492     -0.057389     -0.074010
      2.87964      6.99824     16.25367         0.057664      0.011560     -0.002851
      3.13906      3.96182     16.34863        -0.065966      0.010502     -0.148076
      4.99014      8.97490     17.54342         0.151961     -0.073582      0.063300
      5.28021      5.93037     17.69908        -0.024577      0.140365     -0.035170
      4.09087      1.50026     17.79143        -0.112175      0.005007      0.335751
      2.02442      9.55693     17.80505        -0.083426     -0.035023     -0.197239
      1.09224      2.14750     17.88290         0.000734     -0.151117     -0.545064
      0.81947      5.21114     17.91825         0.028916     -0.049721      0.197367
     -0.40194      7.81699     13.97942         0.014148      0.062453     -0.161438
      2.37439      0.23562     14.01195         0.165589     -0.038538      0.178920
      5.82826      0.40667     14.06030        -0.086835     -0.018557     -0.108632
      5.90532      4.22495     14.12187         0.067717     -0.048112      0.116610
      2.99392      7.35526     14.14735        -0.052743      0.055785      0.011526
      2.06599      3.53583     14.56508         0.043329      0.015208      0.220933
     -1.78760      9.92838     19.33532        -0.028171      0.035103      0.024158
      4.71190      6.24906     19.74403         0.008372      0.005135      0.023363
      4.07078      2.03217     19.92655        -0.053478     -0.005612      0.130248
      1.70446      9.30030     19.92431         0.026756      0.022311      0.044259
      0.15776      2.08798     19.81649         0.017502      0.027339      0.073518
      0.83258      5.64138     20.07558        -0.024700     -0.039190      0.020394
      4.40558      3.22163      8.05561        -0.003337     -0.030288      0.025822
      0.70215      1.84563      7.85981         0.003106      0.025844      0.028943
      0.14128     10.10563     10.64868         0.010186      0.025721     -0.002215
      1.21517      2.27448     11.28968         0.019422      0.023167     -0.050369
      5.22140      1.24574     10.81415         0.011763      0.051680     -0.002824
     -0.35704      5.65977     10.83309        -0.019479     -0.022097     -0.019448
      3.94862      8.84637     11.28899        -0.012696     -0.000478     -0.000822
      3.42646      4.71827     11.46323        -0.015786      0.002995     -0.040226
      4.57542      8.94475     22.48559        -0.024645      0.030248      0.067083
      3.75234      4.76861     22.65359         0.016971      0.007663      0.092052
      0.75414      7.77385     23.05967        -0.016482     -0.005379      0.029630
     -0.23551      3.13430     23.00817         0.006433     -0.024294      0.027834
      2.88060      1.43378      9.26597        -0.026667     -0.039294      0.009108
      6.59037      3.25624      9.52401         0.003426      0.021041      0.020099
     -2.00742     10.95266     12.21359        -0.008098     -0.034564     -0.036775
      5.01040      6.57051     12.54430        -0.092182     -0.211540     -0.080285
      1.73758      9.50038     12.98359        -0.081216      0.092377     -0.181810
      4.02701      2.39958     13.04242        -0.148438      0.328623      0.349460
      1.03097      5.52276     13.23002         0.160406     -0.316003     -0.360670
     -0.71512      8.01510     20.87123         0.017567      0.010703      0.012057
      3.65802     11.02516     20.85029         0.057366      0.024739     -0.076721
      5.82755      4.02659     20.89251        -0.009395     -0.003935     -0.024840
      2.79162      7.15125     21.51952        -0.007879      0.016246     -0.039596
      1.93877      3.23893     21.44659        -0.033234      0.020866     -0.056800
 -----------------------------------------------------------------------------------
    total drift:                                0.017620      0.007066      0.014570
```

For CO₂ alone:

```
  FREE ENERGIE OF THE ION-ELECTRON SYSTEM (eV)
  ---------------------------------------------------
  free  energy   TOTEN  =       -25.19075556 eV

  energy  without entropy=      -25.19075556  energy(sigma->0) =      -25.19075556
```

So E = −630.1607 − (−604.3218) − (−25.1908) = −0.648 eV, against PET-MAD's −0.976. The largest force on the molecule's atoms is 0.27 eV/Å.

With H₂O, split:

```
       N       E                     dE             d eps       ncg     rms          rms(c)
DAV:   1    -0.619978655252E+03   -0.61998E+03   -0.13565E+01  1410   0.121E+01    0.699E+00
DAV:   2    -0.619980043343E+03   -0.13881E-02   -0.79898E-01  1680   0.439E+00    0.534E+00
DAV:   3    -0.619957090555E+03    0.22953E-01   -0.17512E-01  1830   0.159E+00    0.265E+00
DAV:   4    -0.619955184016E+03    0.19065E-02   -0.49233E-02  1665   0.846E-01    0.458E-01
DAV:   5    -0.619955422335E+03   -0.23832E-03   -0.57196E-03  1620   0.251E-01    0.260E-01
DAV:   6    -0.619955799172E+03   -0.37684E-03   -0.33063E-03  1515   0.176E-01    0.130E-01
DAV:   7    -0.619956214227E+03   -0.41506E-03   -0.68986E-04  1425   0.106E-01    0.612E-02
DAV:   8    -0.619956707589E+03   -0.49336E-03   -0.20895E-04  1185   0.424E-02    0.270E-02
DAV:   9    -0.619957058223E+03   -0.35063E-03   -0.11922E-04  1005   0.376E-02    0.164E-02
DAV:  10    -0.619957338249E+03   -0.28003E-03   -0.41549E-05   855   0.250E-02    0.851E-03
DAV:  11    -0.619957504434E+03   -0.16619E-03   -0.28547E-05   840   0.251E-02    0.651E-03
DAV:  12    -0.619957711627E+03   -0.20719E-03   -0.80512E-05  1005   0.238E-02    0.493E-03
DAV:  13    -0.619957893386E+03   -0.18176E-03   -0.46225E-05   900   0.205E-02    0.507E-03
DAV:  14    -0.619957967064E+03   -0.73678E-04   -0.17634E-05   870   0.189E-02    0.351E-03
DAV:  15    -0.619958025719E+03   -0.58655E-04   -0.16732E-05   840   0.166E-02
   1 F= -.61995803E+03 E0= -.61995803E+03  d E =-.457787E-35

  FREE ENERGIE OF THE ION-ELECTRON SYSTEM (eV)
  ---------------------------------------------------
  free  energy   TOTEN  =      -619.95802572 eV

  energy  without entropy=     -619.95802572  energy(sigma->0) =     -619.95802572

 dipolmoment           0.000000      0.000000      0.183349 electrons x Angstroem

 POSITION                                       TOTAL-FORCE (eV/Angst)
 -----------------------------------------------------------------------------------
      3.38183      0.07969     23.38091        -0.024595     -0.034947      0.033387
     -1.19547     10.69203     19.15362        -0.034869      0.012014      0.064664
     -2.03292     10.30208     16.37396         0.159248     -0.224939      0.855020
     -0.27510      1.97052     16.68864        -0.087859     -0.156565     -0.365275
      0.60617      9.36142     16.68866        -0.290254      0.094129     -0.133091
      4.51227      2.87592     16.72221         0.016788     -0.043844     -0.091010
      3.81636      5.57944     16.75340         0.021258      0.121832     -0.036188
      1.20795      6.59269     16.78881        -0.015957      0.130592     -0.101007
     -1.48589      7.49657     17.07019        -0.026696      0.448872     -0.014741
      3.30688      8.46168     17.18310         0.262184      0.198020      0.120407
      5.06488      0.07550     17.27934         0.125551     -0.157439     -0.166699
      2.40837      1.05297     17.28201        -0.126016     -0.481606     -0.169625
     -0.82408      4.74537     17.31162        -0.071019      0.035398     -0.140929
      1.82169      3.78250     17.57723         0.011161     -0.003693     -0.113304
      3.51536      0.53763     22.54651         0.045567      0.035234     -0.002262
     -0.32820     10.81691     16.10327         0.382169      0.208829     -0.277707
     -0.00566      7.75112     16.11519         0.144072     -0.131901      0.089652
      6.44783      0.37715     16.12417        -0.272688      0.442592      0.083530
      6.15469      3.40976     16.14246         0.066364      0.022102      0.073055
      2.87964      6.99824     16.25367        -0.036849     -0.191950      0.031430
      3.13906      3.96182     16.34863        -0.081451     -0.033177      0.075743
      4.99014      8.97490     17.54342        -0.251489     -0.698108     -0.801390
      5.28021      5.93037     17.69908        -0.000803     -0.194563      0.405374
      4.09087      1.50026     17.79143         0.203228      0.097924      0.270484
      2.02442      9.55693     17.80505        -0.141282      0.074786      0.138467
      1.09224      2.14750     17.88290         0.070590      0.531052     -0.257552
      0.81947      5.21114     17.91825        -0.015986     -0.115090      0.379912
     -0.40194      7.81699     13.97942        -0.003905      0.098746     -0.129659
      2.37439      0.23562     14.01195         0.124701     -0.071162      0.239696
      5.82826      0.40667     14.06030        -0.031925     -0.072828     -0.083653
      5.90532      4.22495     14.12187         0.071069     -0.035279      0.044738
      2.99392      7.35526     14.14735        -0.043856      0.097250      0.009301
      2.06599      3.53583     14.56508         0.037385      0.005358      0.135466
      5.21975      9.83189     19.52150         0.069517      0.079450      0.044779
      4.71329      6.23361     19.75884         0.002887      0.054601      0.000151
      4.14130      2.13020     19.84877        -0.009882     -0.025748      0.031033
      1.58787      9.28226     19.89925        -0.008619      0.004064     -0.026918
      0.32460      1.96977     19.86469        -0.032798     -0.017617     -0.018454
      0.72259      5.66987     20.03997        -0.024872     -0.019234      0.012032
      4.40558      3.22163      8.05561        -0.003623     -0.032271      0.026444
      0.70215      1.84563      7.85981         0.003657      0.024904      0.029552
      0.14128     10.10563     10.64868         0.010285      0.024503      0.006254
      1.21517      2.27448     11.28968         0.020301      0.014134     -0.050653
      5.22140      1.24574     10.81415         0.011813      0.045309      0.001383
     -0.35704      5.65977     10.83309        -0.019035     -0.016989     -0.023932
      3.94862      8.84637     11.28899        -0.012620      0.006041      0.000639
      3.42646      4.71827     11.46323        -0.015843      0.007466     -0.048020
      4.36668      8.83298     22.50128         0.003913      0.003516      0.044197
      3.65513      4.44759     22.56534         0.010416     -0.006365      0.061207
      0.68351      7.46580     23.13880        -0.004479      0.008205      0.010539
      6.89069      2.18412     22.93754         0.000295      0.005033      0.011536
      2.88060      1.43378      9.26597        -0.028106     -0.034316      0.004325
      6.59037      3.25624      9.52401         0.003837      0.027247      0.022229
     -2.00742     10.95266     12.21359        -0.014059     -0.029415     -0.063347
      5.01040      6.57051     12.54430        -0.093774     -0.241724     -0.078575
      1.73758      9.50038     12.98359        -0.070805      0.075749     -0.196144
      4.02701      2.39958     13.04242        -0.152318      0.385530      0.373951
      1.03097      5.52276     13.23002         0.160562     -0.357783     -0.336709
     -0.73275      7.93580     20.99475         0.040299     -0.047063      0.008165
      5.42087      0.11692     21.46291        -0.071965      0.054074      0.010674
      5.96057      3.91408     20.93842         0.008545     -0.012973     -0.000656
      2.71971      6.86727     21.54357        -0.007658      0.025635     -0.020521
      2.20149      2.18720     21.88432         0.040292     -0.011603     -0.001395
 -----------------------------------------------------------------------------------
    total drift:                                0.018545      0.004795     -0.001165
```

So E = −619.9580 − (−604.3218) − (−15.0644) = −0.572 eV, against PET-MAD's −0.692. The largest force on the molecule's atoms is 0.07 eV/Å.

### Result

| Molecule | PET-MAD (eV) | DFT at that geometry, where checked (eV) | Closest contacts (Å) |
| --- | --- | --- | --- |
| H₂O | −1.45 | −1.35 | H–Cl 2.14, O–Ca 2.48 |
| NH₃ | −1.17 | −1.11 | N–Ca 2.49, H–S 2.76 |
| CO₂ | −0.98 | −0.65 | O–Ca 2.54, C–Ca 3.36 |
| H₂O, split | −0.69 | −0.57 | H–S 1.35, O–Ca 2.21 |
| CO | −0.61 |  | C–Ca 2.73, O–Ca 3.85 |

DFT differs from PET-MAD by +0.10, +0.06, +0.33 and +0.12 eV. The largest in size, 0.33 eV, is taken as PET-MAD's error bar for the molecules that were checked.

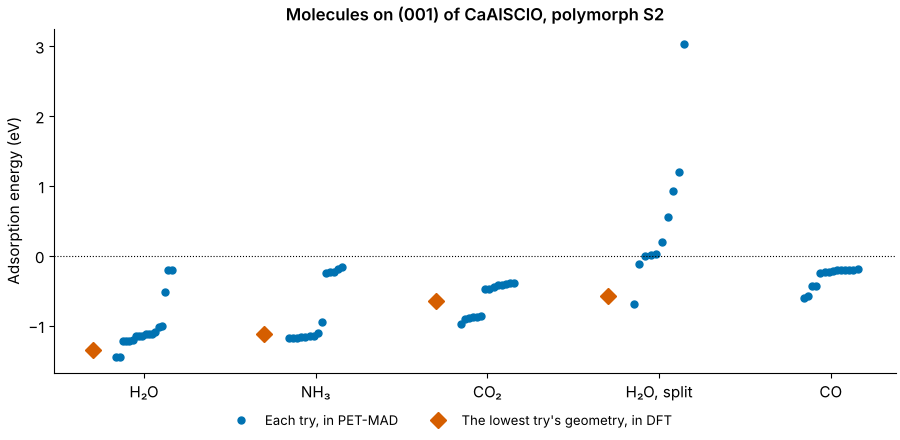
The adsorption energy at the end of each try that counts. Below zero the molecule is bound.

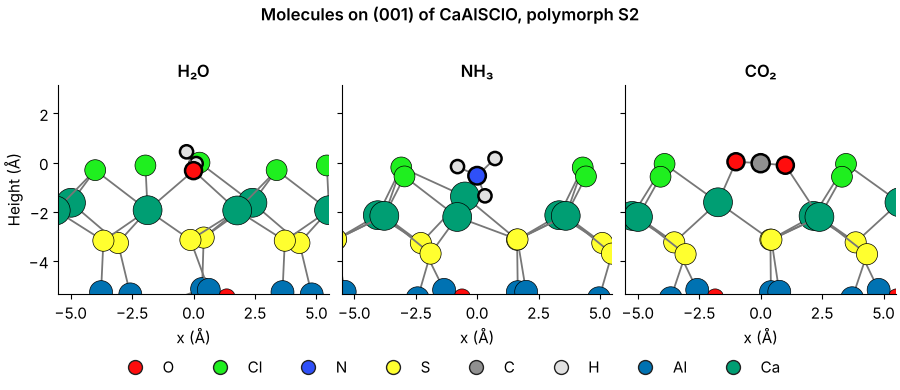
The geometries of the most strongly bound molecules in PET-MAD, seen along y, with a slice of the slab 7.2 Å deep. The molecule's atoms have heavy outlines and are drawn in front, and heights are from the face's outermost atom, which can lie outside the slice.

### Limits

These are static energies at 0 K for one molecule in each cell, with no zero-point energy or entropy. No barrier to splitting was calculated, and a search from random starts can miss the lowest site. Molecules with a spin, such as O₂, were left out, as PET-MAD has none. CO₂ was only started straight, and its lowest try stayed nearly so. Bent and bonded to the face, it might bind far more strongly. Under H₂O an atom of the face moves 1.9 Å. Under NH₃ an atom of the face moves 1.1 Å. Under H₂O, split, an atom of the face moves 1.3 Å.
